# Simulated properties of Ba3Sr2PbSe6O18, polymorph F1 (part 6 of 7)

The nominal charges in Ba3Sr2PbSe6O18 are Ba +2, Sr +2, Pb +2, Se +4 and O -2. A structure search gave the polymorphs and their orderings their names. “The learned potential” is the interatomic potential of that search. PET-MAD and PET-OMat are open learned potentials, and are named wherever they're used. Our DFT code, like VASP, is a plane-wave DFT code. These logs supplement a report on the compound, whose other calculations supply the inputs that aren't derived here.

S18, one ordering of polymorph F1, as relaxed in r²SCAN+rVV10 with no U, in fractional coordinates:
P-1; a 10.656, b 10.668, c 11.114, α 102.0, β 108.2, γ 117.2
Ba 2i 0.773 0.799 0.821
Ba 2i 0.270 0.960 0.481
Ba 2i 0.228 0.539 0.517
Sr 2i 0.274 0.625 0.150
Sr 2i 0.225 0.871 0.849
Pb 2i 0.723 0.714 0.181
Se 2i 0.949 0.534 0.234
Se 2i 0.046 0.790 0.088
Se 2i 0.457 0.708 0.916
Se 2i 0.547 0.967 0.765
Se 2i 0.959 0.876 0.580
Se 2i 0.545 0.628 0.418
O 2i 0.344 0.504 0.327
O 2i 0.943 0.758 0.439
O 2i 0.156 0.339 0.005
O 2i 0.575 0.400 0.990
O 2i 0.915 0.421 0.324
O 2i 0.573 0.084 0.912
O 2i 0.340 0.161 0.985
O 2i 0.920 0.412 0.087
O 2i 0.161 0.006 0.677
O 2i 0.583 0.082 0.677
O 2i 0.916 0.104 0.007
O 2i 0.569 0.753 0.559
O 2i 0.344 0.842 0.675
O 2i 0.446 0.593 0.776
O 2i 0.153 0.656 0.322
O 2i 0.579 0.734 0.322
O 2i 0.927 0.765 0.672
O 2i 0.064 0.917 0.225
Ba has 9 O at 2.74–3.09 Å; Sr has 7 or 9 O at 2.57–3.06 Å (uncounted ones from 3.11); Pb has 7 O at 2.53–2.88 Å; Se has 3 O at 1.69–1.72 Å.
By those neighbours, the Ba polyhedra share corners and edges with one another and form a three-dimensional network; the Sr polyhedra share corners and edges with one another and form isolated groups; the Pb polyhedra share edges with one another and form isolated groups; no two Se share an anion. All the bonds between cations and anions together form a three-dimensional network.

A calculation below may use another cell or other axes, or relax the structure again.

## NMR shieldings of Ba3Sr2PbSe6O18, polymorph F1

A magnetic field drives currents in the electrons, whose own field at a nucleus is −σB. The shielding tensor σ has principal values σ₁₁ ≤ σ₂₂ ≤ σ₃₃. Their mean is the isotropic shielding, which places a line under fast spinning. The span σ₃₃ − σ₁₁ and the skew, 3(mean − σ₂₂)/span, give the shape of a powder's line at rest. A spectrum shows shifts and not shieldings, δ = σ(reference) − σ, so each reference here is calculated too.

VASP finds the currents by linear response with gauge-including projectors (GIPAW), at a cutoff of 600 eV and with scalar relativity. It has that response neither for hybrids nor with the kinetic-energy density, so the functional is r²SCAN-L, the form of r²SCAN that takes the density's Laplacian in its place, on the structures as r²SCAN+rVV10 relaxed them. Its gaps are too narrow, which tends to stretch the differences between sites. The k-meshes are moved off Γ, which makes them converge faster, and each crystal is run on two. Their difference is the error bar, which leaves out the functional's error, vibrations and spin–orbit coupling. That last omission matters at and beside Se, Pb.

VASP lists each atom's tensor without and with the field of the sample's own magnetisation. The first is used here, and that field is added for a sphere from the valence electrons' susceptibility, since spherical cores add nothing to another nucleus's isotropic shielding. VASP has two approximations to that susceptibility, and this is the one called vGv, whereas its own second column takes pGv. The tensors are then averaged over the crystal's symmetry, of which VASP may use only a part.

Orderings of polymorph F1: F1-1, P1, 60 atoms, standing for orderings with 42% of the polymorph's weight at 300 K; F1-24, P1, 60 atoms, standing for orderings with 29% of the polymorph's weight at 300 K. Sr has a softer PAW file than is usual for shieldings, and ± leaves out any error from that.

For reference, BaSeO3, SrSeO3 and PbSeO3 are relaxed in the same way and put through the same calculation. They made up the lowest mixture of competing phases at 0 K in the learned potential of the structure search. DFT may favour another mixture, so a sample that split could hold other phases, with other spectra.

### Ba3Sr2PbSe6O18, polymorph F1, ordering F1-1

Within 0.02 Å its space group is P1, and its cell of 60 atoms has these vectors in Å, which fix x, y and z: a₁ = (8.6704, 0.0000, 0.0000); a₂ = (-1.5281, 10.5815, 0.0000); a₃ = (-0.4649, -3.3697, 10.5758). Each atom's number in VASP's tables for this cell (a supercell has its own), its site and its fractional coordinates are:

```
  1 O1    0.31644 0.45311 0.34880
  2 O2    0.35320 0.88919 0.97056
  3 O3    0.63138 0.60233 0.26854
  4 O4    0.86682 0.39541 0.22832
  5 O5    0.19101 0.04702 0.12639
  6 O6    0.48160 0.77178 0.19758
  7 O7    0.02364 0.70419 0.30458
  8 O8    0.47594 0.29574 0.19390
  9 O9    0.63867 0.61445 0.03525
 10 O10   0.77814 0.94019 0.08929
 11 O11   0.18248 0.54896 0.14717
 12 O12   0.05087 0.72624 0.07519
 13 O13   0.64957 0.11891 0.01693
 14 O14   0.68312 0.55845 0.63604
 15 O15   0.95019 0.27389 0.93762
 16 O16   0.21502 0.05559 0.88999
 17 O17   0.52122 0.71999 0.78920
 18 O18   0.81109 0.44307 0.86167
 19 O19   0.35915 0.37319 0.97296
 20 O20   0.80498 0.96012 0.85984
 21 O21   0.97039 0.28552 0.70241
 22 O22   0.10894 0.60866 0.75749
 23 O23   0.51169 0.21476 0.81268
 24 O24   0.38191 0.39465 0.74347
 25 O25   0.97768 0.78331 0.68042
 26 O26   0.01351 0.22555 0.30487
 27 O27   0.30206 0.93231 0.59811
 28 O28   0.53920 0.72081 0.55153
 29 O29   0.85516 0.38569 0.46182
 30 O30   0.15047 0.10494 0.52857
 31 O31   0.68893 0.03540 0.63855
 32 O32   0.14121 0.62787 0.52787
 33 O33   0.30604 0.94731 0.36655
 34 O34   0.44259 0.27357 0.42266
 35 O35   0.84352 0.87865 0.47809
 36 O36   0.71706 0.06128 0.41041
 37 Se1   0.00931 0.60906 0.15075
 38 Se2   0.65583 0.71470 0.18792
 39 Se3   0.17931 0.94727 0.97444
 40 Se4   0.48724 0.39107 0.34778
 41 Se5   0.34066 0.27630 0.81809
 42 Se6   0.98435 0.38418 0.85513
 43 Se7   0.50882 0.61508 0.63880
 44 Se8   0.82085 0.05798 0.01426
 45 Se9   0.67360 0.94206 0.48348
 46 Se10  0.32394 0.04694 0.51961
 47 Se11  0.84024 0.28384 0.30986
 48 Se12  0.15160 0.72475 0.68080
 49 Sr1   0.32264 0.70349 0.37423
 50 Sr2   0.50275 0.96720 0.79386
 51 Sr3   0.65907 0.36806 0.03914
 52 Sr4   0.83768 0.62961 0.45671
 53 Ba1   0.33384 0.62735 0.95504
 54 Ba2   0.49715 0.03861 0.20821
 55 Ba3   0.66520 0.29382 0.62273
 56 Ba4   0.82816 0.70568 0.87467
 57 Ba5   0.00010 0.96130 0.28958
 58 Ba6   0.16216 0.37104 0.54127
 59 Pb1   0.17762 0.30517 0.12466
 60 Pb2   0.98284 0.02876 0.70716
```

| Site | Atoms in the cell | Neighbours (within 1.2 times either atom's nearest, as they are or scaled by covalent radii, with no atom but hydrogen between; a cation among anions lists only those) |
| --- | --- | --- |
| O1 | 1 | 1 Se at 1.71 Å; 1 Sr at 2.60 Å; 1 Pb at 2.65 Å; 1 Ba at 2.85 Å |
| O2 | 1 | 1 Se at 1.71 Å; 1 Sr at 2.66 Å; 2 Ba at 2.73–2.78 Å |
| O3 | 1 | 1 Se at 1.69 Å; 1 Sr at 2.61 Å; 1 Sr at 3.05 Å |
| O4 | 1 | 1 Se at 1.69 Å; 1 Sr at 2.63 Å; 1 Sr at 3.04 Å |
| O5 | 1 | 1 Se at 1.70 Å; 2 Ba at 2.77–2.79 Å; 1 Pb at 2.78 Å |
| O6 | 1 | 1 Se at 1.70 Å; 1 Sr at 2.66 Å; 2 Ba at 2.80–2.83 Å |
| O7 | 1 | 1 Se at 1.70 Å; 2 Sr at 2.60–2.68 Å; 1 Ba at 2.84 Å |
| O8 | 1 | 1 Se at 1.70 Å; 1 Sr at 2.60 Å; 1 Pb at 2.69 Å; 1 Ba at 2.83 Å |
| O9 | 1 | 1 Se at 1.71 Å; 1 Sr at 2.68 Å; 2 Ba at 2.76–2.79 Å |
| O10 | 1 | 1 Se at 1.71 Å; 3 Ba at 2.82–3.01 Å |
| O11 | 1 | 1 Se at 1.71 Å; 1 Pb at 2.54 Å; 1 Sr at 2.70 Å; 1 Ba at 2.82 Å |
| O12 | 1 | 1 Se at 1.71 Å; 3 Ba at 2.82–3.02 Å |
| O13 | 1 | 1 Se at 1.70 Å; 2 Sr at 2.59–2.68 Å; 1 Ba at 2.83 Å |
| O14 | 1 | 1 Se at 1.70 Å; 1 Sr at 2.68 Å; 2 Ba at 2.77–2.79 Å |
| O15 | 1 | 1 Se at 1.70 Å; 1 Pb at 2.72 Å; 1 Sr at 2.99 Å |
| O16 | 1 | 1 Se at 1.70 Å; 1 Pb at 2.72 Å; 1 Sr at 2.93 Å |
| O17 | 1 | 1 Se at 1.71 Å; 1 Sr at 2.66 Å; 2 Ba at 2.81–2.83 Å |
| O18 | 1 | 1 Se at 1.71 Å; 1 Sr at 2.67 Å; 2 Ba at 2.75–2.80 Å |
| O19 | 1 | 1 Se at 1.71 Å; 1 Pb at 2.54 Å; 1 Sr at 2.69 Å; 1 Ba at 2.82 Å |
| O20 | 1 | 1 Se at 1.71 Å; 1 Pb at 2.53 Å; 1 Sr at 2.71 Å; 1 Ba at 2.81 Å |
| O21 | 1 | 1 Se at 1.70 Å; 2 Ba at 2.75–2.78 Å; 1 Pb at 2.78 Å |
| O22 | 1 | 1 Se at 1.71 Å; 3 Ba at 2.82–3.05 Å |
| O23 | 1 | 1 Se at 1.70 Å; 2 Sr at 2.58–2.71 Å; 1 Ba at 2.81 Å |
| O24 | 1 | 1 Se at 1.71 Å; 3 Ba at 2.81–3.03 Å |
| O25 | 1 | 1 Se at 1.71 Å; 1 Pb at 2.55 Å; 1 Sr at 2.67 Å; 1 Ba at 2.83 Å |
| O26 | 1 | 1 Se at 1.70 Å; 2 Ba at 2.77–2.78 Å; 1 Pb at 2.77 Å |
| O27 | 1 | 1 Se at 1.70 Å; 2 Sr at 2.63–2.96 Å |
| O28 | 1 | 1 Se at 1.69 Å; 1 Sr at 2.61 Å; 1 Sr at 3.02 Å |
| O29 | 1 | 1 Se at 1.71 Å; 1 Sr at 2.65 Å; 2 Ba at 2.77–2.81 Å |
| O30 | 1 | 1 Se at 1.70 Å; 1 Pb at 2.75 Å; 2 Ba at 2.79–2.80 Å |
| O31 | 1 | 1 Se at 1.71 Å; 1 Sr at 2.60 Å; 1 Pb at 2.65 Å; 1 Ba at 2.86 Å |
| O32 | 1 | 1 Se at 1.70 Å; 2 Sr at 2.59–2.72 Å; 1 Ba at 2.82 Å |
| O33 | 1 | 1 Se at 1.71 Å; 1 Sr at 2.66 Å; 2 Ba at 2.75–2.79 Å |
| O34 | 1 | 1 Se at 1.71 Å; 3 Ba at 2.82–3.02 Å |
| O35 | 1 | 1 Se at 1.70 Å; 1 Sr at 2.60 Å; 1 Pb at 2.70 Å; 1 Ba at 2.83 Å |
| O36 | 1 | 1 Se at 1.71 Å; 3 Ba at 2.82–3.02 Å |
| Se1 | 1 | 3 O at 1.70–1.71 Å |
| Se2 | 1 | 3 O at 1.69–1.71 Å |
| Se3 | 1 | 3 O at 1.70–1.71 Å |
| Se4 | 1 | 3 O at 1.70–1.71 Å |
| Se5 | 1 | 3 O at 1.70–1.71 Å |
| Se6 | 1 | 3 O at 1.70–1.71 Å |
| Se7 | 1 | 3 O at 1.69–1.71 Å |
| Se8 | 1 | 3 O at 1.70–1.71 Å |
| Se9 | 1 | 3 O at 1.70–1.71 Å |
| Se10 | 1 | 3 O at 1.70–1.71 Å |
| Se11 | 1 | 3 O at 1.69–1.71 Å |
| Se12 | 1 | 3 O at 1.70–1.71 Å |
| Sr1 | 1 | 8 O at 2.59–2.96 Å |
| Sr2 | 1 | 8 O at 2.58–2.93 Å |
| Sr3 | 1 | 9 O at 2.59–3.05 Å |
| Sr4 | 1 | 9 O at 2.60–3.04 Å |
| Ba1 | 1 | 9 O at 2.73–3.02 Å |
| Ba2 | 1 | 9 O at 2.75–3.02 Å |
| Ba3 | 1 | 9 O at 2.77–3.03 Å |
| Ba4 | 1 | 9 O at 2.75–3.01 Å |
| Ba5 | 1 | 9 O at 2.77–3.02 Å |
| Ba6 | 1 | 9 O at 2.75–3.05 Å |
| Pb1 | 1 | 7 O at 2.54–2.78 Å |
| Pb2 | 1 | 7 O at 2.53–2.78 Å |

The main mesh makes the crystal repeat after at least 17.3 Å, with 8 k-points. On it r²SCAN-L's least direct gap is 3.92 eV. VASP's susceptibility, in 10⁻⁶ cm³ per mole of cells, and its tensors, in ppm, are:

```
Approximate magnetic susceptibility, vGv (10^-6 cm^3/mole)
     1       -507.980199         16.306519          6.614800
     2         16.302127       -501.308536          0.920676
     3          7.453698          1.885468       -518.798887

CSA tensor (J. Mason, Solid State Nucl. Magn. Reson. 2, 285 (1993))
  for chemical shielding  (including the isotropic core contribution)
  BDIR labels direction of applied magnetic field (i.e. B0)
  For BDIR==1, B0 along x-axis, etc.
  Induced field listed along cartesian directions for each BDIR
 ------------------------------------------------------------------------------------------
                 EXCLUDING G=0 CONTRIBUTION              INCLUDING G=0 CONTRIBUTION
 ------------------------------------------------------------------------------------------
  ion  BDIR            X           Y           Z                X           Y           Z
          (   iso_shield        span        skew ) (   iso_shield        span        skew )
 ------------------------------------------------------------------------------------------
    1     1      13.0562    -14.2688      3.8574          23.5932    -14.4639      3.8477
          2     -10.9445    -52.2723    -21.1110         -10.9359    -41.8983    -21.0976
          3     -10.5622      3.7613     21.4819         -10.6986      3.7906     32.0880
          (      -5.9114     78.6498     -0.7986 ) (       4.5943     78.9277     -0.7970 )
    2     1     -21.1257     10.3119      8.0055         -10.5886     10.1168      7.9957
          2      -2.1548    -12.6841    -38.5068          -2.1462     -2.3101    -38.4934
          3      -2.0456    -33.0373      1.1376          -2.1820    -33.0080     11.7437
          (     -10.8907     74.0128      0.3686 ) (      -0.3850     73.9625      0.3697 )
    3     1      -2.9097     -8.0478    -37.9084           7.6274     -8.2429    -37.9181
          2      -1.3406     35.5924      2.3561          -1.3320     45.9665      2.3695
          3     -42.0669     -6.9972      0.1336         -42.2032     -6.9680     10.7397
          (      10.9388     81.0817     -0.8972 ) (      21.4445     81.2513     -0.8903 )
    4     1      -2.2897     -8.2888    -40.7806           8.2474     -8.4839    -40.7903
          2      -5.0146     31.8321     -3.9348          -5.0060     42.2061     -3.9214
          3     -45.3174    -10.5217    -14.1691         -45.4537    -10.4924     -3.5630
          (       5.1244     88.0831     -0.9474 ) (      15.6302     88.2461     -0.9410 )
    5     1     -59.9457    -24.2110     20.6174         -49.4086    -24.4061     20.6077
          2     -14.9249     19.4272    -26.4933         -14.9163     29.8012    -26.4798
          3      28.6098    -23.0302     -5.5847          28.4734    -23.0010      5.0214
          (     -15.3677    113.8370      0.0911 ) (      -4.8620    113.7315      0.0913 )
    6     1      -7.4322      7.9530      4.8381           3.1048      7.7579      4.8284
          2      -0.3182    -20.0553    -39.8168          -0.3096     -9.6812    -39.8034
          3      -0.3556    -41.5699      3.9588          -0.4920    -41.5406     14.5649
          (      -7.8429     85.3064     -0.0299 ) (       2.6628     85.3075     -0.0302 )
    7     1     -12.3276    -23.6932     10.6906          -1.7906    -23.8883     10.6808
          2     -31.2701     24.2899      6.3542         -31.2615     34.6639      6.3677
          3      31.2398     -0.7675      4.5332          31.1035     -0.7383     15.1393
          (       5.4985     77.5316     -0.2670 ) (      16.0042     77.5038     -0.2677 )
    8     1     -17.0013    -28.7063      8.2095          -6.4642    -28.9014      8.1998
          2     -42.7580     -8.2539     24.8487         -42.7494      2.1201     24.8621
          3      28.0264      7.2186      3.5242          27.8901      7.2478     14.1303
          (      -7.2437     81.4928     -0.7459 ) (       3.2620     81.6000     -0.7465 )
    9     1     -32.5201    -16.7050     15.8597         -21.9831    -16.9001     15.8500
          2      -9.9487     11.1453    -22.3311          -9.9401     21.5194    -22.3176
          3      25.1724    -13.0722    -12.9595          25.0361    -13.0429     -2.3534
          (     -11.4448     73.9110      0.2322 ) (      -0.9391     73.7603      0.2352 )
   10     1      -5.3504    -13.0345    -12.1029           5.1866    -13.2296    -12.1127
          2      10.5694    -20.2449     48.6936          10.5779     -9.8709     48.7070
          3     -36.7744     26.2821     -9.9858         -36.9108     26.3113      0.6203
          (     -11.8604     90.8076     -0.0319 ) (      -1.3547     90.9634     -0.0281 )
   11     1      29.6338     -0.0016     -7.3167          40.1708     -0.1967     -7.3265
          2      18.3845    -25.0646    -39.3469          18.3930    -14.6905    -39.3335
          3     -10.5888    -16.2099     14.3576         -10.7252    -16.1807     24.9637
          (       6.3089     81.1182     -0.4001 ) (      16.8146     81.2153     -0.4000 )
   12     1      14.3293    -18.6840    -23.1724          24.8663    -18.8791    -23.1821
          2       6.2054    -17.9734     39.5296           6.2140     -7.5993     39.5430
          3     -31.5828     13.1606    -21.6599         -31.7191     13.1898    -11.0538
          (      -8.4347     86.5235      0.0693 ) (       2.0711     86.6736      0.0742 )
   13     1      12.4781      4.8784      4.8399          23.0152      4.6833      4.8302
          2      -2.3132    -29.0578    -34.9944          -2.3046    -18.6837    -34.9810
          3      -9.1283    -16.9452     27.0710          -9.2647    -16.9159     37.6771
          (       3.4971     76.7194     -0.3418 ) (      14.0028     76.8658     -0.3421 )
   14     1     -14.4106     12.2757      5.5054          -3.8735     12.0806      5.4957
          2      -1.6963    -19.6819    -32.8952          -1.6878     -9.3079    -32.8818
          3       1.0023    -33.4867      6.6421           0.8660    -33.4574     17.2481
          (      -9.1501     72.7337      0.1626 ) (       1.3556     72.7294      0.1634 )
   15     1     -23.2713      3.2575    -39.7957         -12.7342      3.0624    -39.8055
          2       6.8487     31.6934     -1.5437           6.8572     42.0675     -1.5303
          3     -39.8486      1.9402     -9.4342         -39.9850      1.9694      1.1719
          (      -0.3373     89.9051     -0.7783 ) (      10.1684     89.7582     -0.7849 )
   16     1     -21.0312      3.3713    -40.2458         -10.4941      3.1762    -40.2555
          2       7.5636     30.5325     -0.1804           7.5722     40.9066     -0.1670
          3     -40.6329      2.7253     -9.3949         -40.7692      2.7546      1.2112
          (       0.0355     88.2601     -0.8333 ) (      10.5412     88.1141     -0.8400 )
   17     1     -41.6610    -18.1074     19.6206         -31.1240    -18.3025     19.6108
          2     -11.2829     18.2202    -17.3736         -11.2743     28.5942    -17.3601
          3      25.1456    -13.4884     -3.7171          25.0092    -13.4592      6.8889
          (      -9.0527     86.5396     -0.0305 ) (       1.4531     86.4192     -0.0298 )
   18     1     -16.5387      7.7187      7.2749          -6.0016      7.5236      7.2651
          2      -1.7828    -14.6569    -41.9559          -1.7742     -4.2829    -41.9425
          3      -1.9983    -37.1257      1.8032          -2.1347    -37.0965     12.4093
          (      -9.7975     81.2883      0.2299 ) (       0.7083     81.2638      0.2300 )
   19     1     -19.4626     -6.1782     18.3148          -8.9256     -6.3733     18.3051
          2     -26.2954     32.3204     26.6504         -26.2868     42.6945     26.6639
          3      25.9754      7.5135      5.9037          25.8391      7.5428     16.5097
          (       6.2538     80.7289     -0.4003 ) (      16.7595     80.6303     -0.4013 )
   20     1     -23.3002     -6.9264     18.7862         -12.7632     -7.1215     18.7765
          2     -25.9071     35.2354     26.8711         -25.8985     45.6095     26.8845
          3      24.9135      6.3012      6.8027          24.7772      6.3304     17.4088
          (       6.2460     84.8413     -0.3637 ) (      16.7517     84.7381     -0.3648 )
   21     1     -59.9287    -23.0155     19.6721         -49.3917    -23.2106     19.6624
          2     -13.9522     18.0017    -27.7061         -13.9436     28.3757    -27.6927
          3      27.9785    -22.5323     -7.6431          27.8422    -22.5030      2.9630
          (     -16.5234    111.4148      0.1179 ) (      -6.0177    111.3045      0.1183 )
   22     1      15.6449    -19.9134    -21.7260          26.1820    -20.1085    -21.7358
          2       4.8856    -18.6564     40.0881           4.8942     -8.2823     40.1015
          3     -30.2917     12.4777    -22.7996         -30.4281     12.5070    -12.1935
          (      -8.6037     86.3587      0.0855 ) (       1.9020     86.5083      0.0903 )
   23     1      11.6807      3.8382      3.4745          22.2178      3.6431      3.4648
          2      -2.2890    -29.0246    -37.2856          -2.2804    -18.6506    -37.2721
          3     -11.1586    -19.9230     25.2429         -11.2950    -19.8938     35.8489
          (       2.6330     79.4224     -0.3212 ) (      13.1387     79.5636     -0.3216 )
   24     1      -5.6207    -13.1589    -11.9400           4.9163    -13.3540    -11.9497
          2      10.7902    -20.2031     48.9550          10.7988     -9.8291     48.9685
          3     -36.6892     26.3932     -8.6909         -36.8255     26.4224      1.9152
          (     -11.5049     91.0120     -0.0189 ) (      -0.9992     91.1680     -0.0152 )
   25     1      28.6800      1.8903     -5.9770          39.2170      1.6951     -5.9868
          2      18.6621    -25.8957    -37.0249          18.6706    -15.5217    -37.0115
          3      -7.5473    -12.2313     15.1995          -7.6837    -12.2020     25.8056
          (       5.9946     76.5909     -0.4512 ) (      16.5003     76.6874     -0.4510 )
   26     1     -22.1970      6.0614      8.4938         -11.6600      5.8663      8.4841
          2      -8.4687    -25.2539    -48.9300          -8.4601    -14.8799    -48.9166
          3       3.8528    -53.3587     -4.4350           3.7164    -53.3295      6.1711
          (     -17.2953    105.0956      0.1489 ) (      -6.7896    105.0854      0.1485 )
   27     1      -2.3086     -8.3906    -40.9103           8.2284     -8.5857    -40.9200
          2      -5.9740     31.6389     -1.6016          -5.9654     42.0130     -1.5882
          3     -45.2855     -9.9171    -14.2615         -45.4218     -9.8879     -3.6554
          (       5.0229     88.7717     -0.9061 ) (      15.5287     88.9332     -0.8998 )
   28     1      -6.9218     -8.7383    -37.8179           3.6152     -8.9334    -37.8276
          2       0.3819     35.1156      1.4403           0.3905     45.4897      1.4537
          3     -42.2154     -5.2442      2.3052         -42.3518     -5.2150     12.9112
          (      10.1663     81.3885     -0.9074 ) (      20.6720     81.5627     -0.9003 )
   29     1     -35.7561    -15.2455     14.2859         -25.2191    -15.4406     14.2761
          2     -10.6714     15.1561    -19.8546         -10.6628     25.5301    -19.8412
          3      25.2927    -14.9730     -7.8729          25.1564    -14.9437      2.7332
          (      -9.4910     77.4858      0.1532 ) (       1.0147     77.3484      0.1549 )
   30     1     -16.7081      4.1318      8.4998          -6.1711      3.9367      8.4900
          2      -8.6616    -24.9453    -50.6269          -8.6530    -14.5712    -50.6135
          3       3.3793    -55.9947     -3.3553           3.2429    -55.9655      7.2508
          (     -15.0029    109.4958      0.0619 ) (      -4.4972    109.4922      0.0613 )
   31     1     -12.8731    -27.0173      6.7185          -2.3360    -27.2124      6.7088
          2     -41.5475    -10.8696     26.0828         -41.5389     -0.4956     26.0962
          3      27.9542     10.0535      6.8529          27.8178     10.0828     17.4590
          (      -5.6299     78.6593     -0.8509 ) (       4.8758     78.7933     -0.8507 )
   32     1     -16.4245    -24.8352      9.9809          -5.8875    -25.0303      9.9711
          2     -32.2309     25.7463      6.7382         -32.2224     36.1203      6.7516
          3      30.2517     -2.1492      5.6806          30.1153     -2.1200     16.2867
          (       5.0008     80.7268     -0.2707 ) (      15.5065     80.6989     -0.2718 )
   33     1     -30.5382    -14.3747     10.9642         -20.0011    -14.5698     10.9545
          2      -9.8744     11.0066    -21.1552          -9.8658     21.3806    -21.1417
          3      24.3711    -13.4294    -11.8334          24.2348    -13.4002     -1.2273
          (     -10.4550     68.0881      0.2882 ) (       0.0507     67.9359      0.2914 )
   34     1       9.0597    -15.4459    -17.9841          19.5967    -15.6410    -17.9938
          2       7.9386    -20.7555     46.3462           7.9472    -10.3814     46.3597
          3     -33.7632     22.1774    -15.6197         -33.8996     22.2067     -5.0136
          (      -9.1052     91.7941     -0.0838 ) (       1.4005     91.9664     -0.0794 )
   35     1      10.0800    -13.9681      2.7660          20.6171    -14.1632      2.7562
          2      -8.4028    -54.8936    -23.7188          -8.3942    -44.5196    -23.7054
          3     -11.8501      0.3308     21.0404         -11.9864      0.3601     31.6465
          (      -7.9244     82.1448     -0.7059 ) (       2.5813     82.4124     -0.7047 )
   36     1       5.2183    -14.1221    -18.3391          15.7554    -14.3172    -18.3489
          2      10.0364    -22.5609     47.5363          10.0450    -12.1868     47.5497
          3     -32.9750     22.9184    -10.6809         -33.1113     22.9477     -0.0748
          (      -9.3411     91.4915     -0.0848 ) (       1.1646     91.6705     -0.0806 )
   37     1     351.2455     70.3356    -22.1656         361.7825     70.1405    -22.1754
          2      37.7285    389.2106     24.6832          37.7371    399.5846     24.6966
          3     -10.2316     60.1776    315.5028         -10.3679     60.2068    326.1088
          (     351.9863    159.1136      0.0740 ) (     362.4920    158.9433      0.0710 )
   38     1     368.9534     31.1131    -35.2760         379.4904     30.9180    -35.2858
          2      30.3314    405.5935      6.2505          30.3400    415.9675      6.2639
          3     -38.1237      8.5619    336.0925         -38.2600      8.5911    346.6986
          (     370.2131    118.2615     -0.2229 ) (     380.7188    118.0929     -0.2267 )
   39     1     359.9953     21.3150    -29.0026         370.5323     21.1199    -29.0123
          2      26.9165    414.7094     32.5693          26.9251    425.0834     32.5827
          3     -18.3022     25.8460    339.1963         -18.4386     25.8753    349.8024
          (     371.3003    118.3941     -0.0980 ) (     381.8060    118.2276     -0.1015 )
   40     1     366.4069     65.7289    -29.2453         376.9440     65.5338    -29.2550
          2      47.4225    374.7434     35.0553          47.4311    385.1175     35.0687
          3     -13.5015     52.3046    297.6196         -13.6378     52.3338    308.2256
          (     346.2566    171.4075     -0.0699 ) (     356.7624    171.2387     -0.0727 )
   41     1     378.3203     75.1615    -28.6208         388.8573     74.9664    -28.6305
          2      45.4350    361.4668     14.1611          45.4436    371.8409     14.1745
          3      -3.0453     44.2149    290.0430          -3.1816     44.2441    300.6490
          (     343.2767    165.6178      0.1842 ) (     353.7824    165.4680      0.1821 )
   42     1     368.4080     23.1344    -29.6283         378.9450     22.9393    -29.6380
          2      29.6690    410.5794     26.4924          29.6776    420.9534     26.5058
          3     -21.6007     22.1031    337.5801         -21.7371     22.1323    348.1862
          (     372.1892    113.7533     -0.2186 ) (     382.6949    113.5658     -0.2229 )
   43     1     363.0334     26.7091    -33.5058         373.5704     26.5140    -33.5156
          2      27.4563    411.4622     12.9382          27.4649    421.8362     12.9516
          3     -31.8473     11.9644    336.8142         -31.9836     11.9937    347.4202
          (     370.4366    115.4043     -0.2343 ) (     380.9423    115.2157     -0.2388 )
   44     1     380.8823     75.4030    -31.6252         391.4193     75.2079    -31.6350
          2      45.1879    362.6659     16.2117          45.1965    373.0399     16.2252
          3       0.2089     42.5089    288.1358           0.0726     42.5382    298.7419
          (     343.8947    168.3002      0.1816 ) (     354.4004    168.1488      0.1796 )
   45     1     369.6604     68.4592    -28.3318         380.1975     68.2641    -28.3415
          2      50.5911    369.6902     29.7297          50.5997    380.0643     29.7431
          3     -18.1362     52.1711    300.2020         -18.2726     52.2003    310.8081
          (     346.5176    171.5805     -0.0602 ) (     357.0233    171.4208     -0.0628 )
   46     1     377.2499     37.0422    -35.3181         387.7869     36.8471    -35.3278
          2      36.5793    391.9717      6.0030          36.5879    402.3457      6.0164
          3     -47.0423      7.1862    339.9722         -47.1787      7.2154    350.5783
          (     369.7313    123.0552     -0.1465 ) (     380.2370    122.9416     -0.1487 )
   47     1     373.4230     37.0390    -33.2405         383.9601     36.8439    -33.2503
          2      35.3533    399.4441     10.6633          35.3619    409.8182     10.6767
          3     -42.5653      9.8144    340.2659         -42.7017      9.8436    350.8720
          (     371.0444    121.2920     -0.2088 ) (     381.5501    121.1428     -0.2121 )
   48     1     351.5511     68.2172    -22.8194         362.0881     68.0221    -22.8291
          2      35.8150    388.2764     26.7679          35.8236    398.6504     26.7813
          3      -5.8798     58.9882    313.7379          -6.0161     59.0174    324.3440
          (     351.1885    156.4982      0.0893 ) (     361.6942    156.3282      0.0864 )
   49     1    2987.9637    -23.8939     21.0333        2998.5007    -24.0890     21.0235
          2     -13.8952   2985.0646    -13.8569         -13.8866   2995.4387    -13.8434
          3      21.5966    -13.7216   3019.5128          21.4603    -13.6924   3030.1188
          (    2997.5137     71.5978      0.4460 ) (    3008.0194     71.7401      0.4407 )
   50     1    3000.5116    -16.8848     19.6555        3011.0486    -17.0799     19.6458
          2     -20.7682   2982.8772    -14.8557         -20.7596   2993.2512    -14.8423
          3      12.4593    -21.0560   3015.4630          12.3230    -21.0268   3026.0691
          (    2999.6173     67.9264      0.3506 ) (    3010.1230     68.1061      0.3427 )
   51     1    3007.0382    -18.1363     17.3781        3017.5753    -18.3314     17.3684
          2     -18.3137   2984.1543    -15.0062         -18.3052   2994.5283    -14.9928
          3      13.5578    -21.2713   3021.4876          13.4215    -21.2421   3032.0937
          (    3004.2267     70.0609      0.2601 ) (    3014.7324     70.2385      0.2529 )
   52     1    2987.8092    -23.6254     23.2871        2998.3462    -23.8205     23.2774
          2     -15.8109   2990.9173    -10.3544         -15.8023   3001.2913    -10.3409
          3      19.5177    -11.0344   3023.1064          19.3813    -11.0052   3033.7125
          (    3000.6110     72.3094      0.2875 ) (    3011.1167     72.4202      0.2841 )
   53     1    5148.7803    -70.8325     21.7525        5159.3173    -71.0276     21.7428
          2     -55.7338   5137.9584    -10.8253         -55.7252   5148.3324    -10.8119
          3      17.2814    -25.5666   5196.7601          17.1450    -25.5373   5207.3662
          (    5161.1663    149.1254     -0.2715 ) (    5171.6720    149.2789     -0.2742 )
   54     1    5177.6168    -56.0981     39.2937        5188.1539    -56.2932     39.2840
          2     -39.6121   5109.0249     -8.9421         -39.6035   5119.3989     -8.9287
          3      25.5884    -16.1759   5208.5075          25.4521    -16.1466   5219.1136
          (    5165.0497    155.8090     -0.1085 ) (    5175.5555    155.9944     -0.1114 )
   55     1    5181.2629    -54.8735     35.9119        5191.8000    -55.0686     35.9022
          2     -39.0785   5109.8556     -8.5221         -39.0700   5120.2296     -8.5086
          3      25.9108    -16.6298   5203.7828          25.7745    -16.6006   5214.3889
          (    5164.9671    150.9771     -0.1184 ) (    5175.4728    151.1617     -0.1215 )
   56     1    5139.6919    -65.3556     18.4278        5150.2289    -65.5507     18.4181
          2     -50.9342   5139.8043    -10.3130         -50.9256   5150.1783    -10.2996
          3      11.7841    -23.3120   5201.7261          11.6477    -23.2828   5212.3322
          (    5160.4074    140.8758     -0.3569 ) (    5170.9131    141.0276     -0.3594 )
   57     1    5171.4727    -47.1657     34.4101        5182.0097    -47.3608     34.4004
          2     -40.1677   5109.0771     -7.7210         -40.1591   5119.4511     -7.7076
          3      26.5507    -28.9306   5220.9955          26.4143    -28.9014   5231.6016
          (    5167.1818    158.9068     -0.0440 ) (    5177.6875    159.1027     -0.0468 )
   58     1    5167.9357    -47.1020     38.7402        5178.4727    -47.2971     38.7305
          2     -40.1161   5109.5430     -4.5240         -40.1075   5119.9170     -4.5106
          3      27.3921    -22.7961   5224.8453          27.2557    -22.7669   5235.4514
          (    5167.4413    161.2993     -0.0235 ) (    5177.9470    161.4958     -0.0262 )
   59     1    8860.2636     14.4110     78.7159        8870.8007     14.2159     78.7062
          2       6.6321   8742.5515     42.4221           6.6407   8752.9255     42.4355
          3      81.9805     43.8148   8854.2675          81.8441     43.8440   8864.8736
          (    8819.0275    219.6891      0.4334 ) (    8829.5332    219.7827      0.4311 )
   60     1    8889.3370     12.3944     63.4019        8899.8740     12.1993     63.3922
          2       4.0813   8724.1758     24.7070           4.0899   8734.5498     24.7204
          3      75.0793     21.9469   8823.4166          74.9430     21.9761   8834.0227
          (    8812.3098    216.2904      0.3997 ) (    8822.8155    216.3971      0.3973 )
```

The susceptibility's mean is -509.4. For a cell of 970.3 Å³ that is -0.872×10⁻⁶ by volume, so the sample's own field adds −(8π/3) × (-0.872) = 7.30 ppm. Atom 1's tensor without that term has the diagonal 13.06, -52.27, 21.48, whose mean is -5.91. With the term, and averaged over like atoms, O1 has 1.39 ppm. Like atoms differ by at most 0.00 ppm before they are averaged.

| Site | σ₁₁ | σ₂₂ | σ₃₃ | Isotropic |
| --- | --- | --- | --- | --- |
| O1 | -48.6 | 22.4 | 30.4 | 1.4 |
| O2 | -36.0 | -12.8 | 38.0 | -3.6 |
| O3 | -34.5 | 42.3 | 46.9 | 18.2 |
| O4 | -45.6 | 40.1 | 42.7 | 12.4 |
| O5 | -63.3 | -11.6 | 50.6 | -8.1 |
| O6 | -43.6 | 0.2 | 41.8 | -0.5 |
| O7 | -29.5 | 19.7 | 48.2 | 12.8 |
| O8 | -51.0 | 20.3 | 30.8 | 0.1 |
| O9 | -38.1 | -10.0 | 35.7 | -4.1 |
| O10 | -50.4 | -3.9 | 40.6 | -4.6 |
| O11 | -32.4 | 24.5 | 48.8 | 13.6 |
| O12 | -43.3 | -3.4 | 43.3 | -1.1 |
| O13 | -32.0 | 19.5 | 44.9 | 10.8 |
| O14 | -36.2 | -5.9 | 36.6 | -1.8 |
| O15 | -49.7 | 30.5 | 40.1 | 7.0 |
| O16 | -49.1 | 32.1 | 39.0 | 7.3 |
| O17 | -45.4 | -1.0 | 41.1 | -1.7 |
| O18 | -40.0 | -8.8 | 41.3 | -2.5 |
| O19 | -32.2 | 24.4 | 48.5 | 13.6 |
| O20 | -34.0 | 23.9 | 50.8 | 13.5 |
| O21 | -62.7 | -13.7 | 48.7 | -9.2 |
| O22 | -43.2 | -4.1 | 43.3 | -1.3 |
| O23 | -34.1 | 18.4 | 45.5 | 9.9 |
| O24 | -49.9 | -3.9 | 41.2 | -4.2 |
| O25 | -30.8 | 24.9 | 45.8 | 13.3 |
| O26 | -59.9 | -15.3 | 45.2 | -10.0 |
| O27 | -45.5 | 39.0 | 43.5 | 12.3 |
| O28 | -35.6 | 41.9 | 46.1 | 17.5 |
| O29 | -38.9 | -6.3 | 38.6 | -2.2 |
| O30 | -61.3 | -10.0 | 48.2 | -7.7 |
| O31 | -49.0 | 24.0 | 30.0 | 1.7 |
| O32 | -31.8 | 19.6 | 49.1 | 12.3 |
| O33 | -33.8 | -9.8 | 34.2 | -3.2 |
| O34 | -48.9 | 0.5 | 43.0 | -1.8 |
| O35 | -51.6 | 18.7 | 30.9 | -0.6 |
| O36 | -49.0 | 0.3 | 42.6 | -2.0 |
| Se1 | 281.8 | 355.6 | 440.5 | 359.3 |
| Se2 | 314.0 | 386.5 | 432.0 | 377.5 |
| Se3 | 317.5 | 382.6 | 435.6 | 378.6 |
| Se4 | 266.0 | 357.8 | 436.9 | 353.6 |
| Se5 | 273.0 | 340.6 | 438.2 | 350.6 |
| Se6 | 318.5 | 388.0 | 432.0 | 379.5 |
| Se7 | 315.6 | 387.0 | 430.7 | 377.7 |
| Se8 | 272.2 | 341.2 | 440.1 | 351.2 |
| Se9 | 266.4 | 357.5 | 437.6 | 353.8 |
| Se10 | 312.6 | 383.2 | 435.3 | 377.0 |
| Se11 | 313.5 | 387.0 | 434.5 | 378.3 |
| Se12 | 282.7 | 354.0 | 438.8 | 358.5 |
| Sr1 | 2974.1 | 2994.4 | 3046.0 | 3004.8 |
| Sr2 | 2976.6 | 2999.2 | 3044.9 | 3006.9 |
| Sr3 | 2979.3 | 3005.6 | 3049.7 | 3011.5 |
| Sr4 | 2975.0 | 3001.1 | 3047.6 | 3007.9 |
| Ba1 | 5086.9 | 5182.2 | 5236.4 | 5168.5 |
| Ba2 | 5091.3 | 5178.2 | 5247.5 | 5172.4 |
| Ba3 | 5093.5 | 5178.5 | 5244.8 | 5172.3 |
| Ba4 | 5088.6 | 5184.7 | 5229.9 | 5167.7 |
| Ba5 | 5093.6 | 5177.0 | 5252.8 | 5174.5 |
| Ba6 | 5093.2 | 5176.2 | 5254.8 | 5174.7 |
| Pb1 | 8732.2 | 8794.8 | 8951.9 | 8826.3 |
| Pb2 | 8725.8 | 8791.0 | 8942.1 | 8819.6 |

The coarser mesh makes the crystal repeat after at least 11.1 Å, with 4 k-points. On it r²SCAN-L's least direct gap is 3.96 eV. VASP's susceptibility, in 10⁻⁶ cm³ per mole of cells, and its tensors, in ppm, are:

```
Approximate magnetic susceptibility, vGv (10^-6 cm^3/mole)
     1       -489.910193         11.264679         11.638066
     2         10.402606       -496.619189          0.739938
     3          7.837242          2.897513       -518.617000

CSA tensor (J. Mason, Solid State Nucl. Magn. Reson. 2, 285 (1993))
  for chemical shielding  (including the isotropic core contribution)
  BDIR labels direction of applied magnetic field (i.e. B0)
  For BDIR==1, B0 along x-axis, etc.
  Induced field listed along cartesian directions for each BDIR
 ------------------------------------------------------------------------------------------
                 EXCLUDING G=0 CONTRIBUTION              INCLUDING G=0 CONTRIBUTION
 ------------------------------------------------------------------------------------------
  ion  BDIR            X           Y           Z                X           Y           Z
          (   iso_shield        span        skew ) (   iso_shield        span        skew )
 ------------------------------------------------------------------------------------------
    1     1      -4.3826      6.7086      5.8049           5.9216      6.6255      5.6776
          2      13.6706    -78.5405    -24.0666          13.7439    -68.1303    -24.0269
          3       0.0666     -9.4949     18.9329          -0.0745     -9.4770     29.6327
          (     -21.3300    104.5642     -0.5252 ) (     -10.8587    104.8021     -0.5194 )
    2     1     -20.0431      1.9263      8.7937          -9.7390      1.8432      8.6664
          2     -12.5304     -6.1638    -37.3354         -12.4570      4.2464    -37.2957
          3      -6.3171    -30.2143      1.9034          -6.4582    -30.1963     12.6032
          (      -8.1012     69.0105      0.5094 ) (       2.3702     69.0169      0.5138 )
    3     1      17.5540    -13.3366    -27.2541          27.8581    -13.4197    -27.3815
          2      -1.0939     42.7586      3.0260          -1.0205     53.1687      3.0657
          3     -41.2633     -4.6110      0.0059         -41.4044     -4.5931     10.7057
          (      20.1062     75.8130     -0.7243 ) (      30.5775     75.9037     -0.7239 )
    4     1       9.7367    -11.9352    -30.3852          20.0409    -12.0183    -30.5126
          2      -0.7981     36.7493      1.0392          -0.7247     47.1595      1.0789
          3     -43.4337     -9.5124    -12.4877         -43.5749     -9.4944     -1.7879
          (      11.3328     80.4617     -0.8720 ) (      21.8041     80.5181     -0.8722 )
    5     1     -57.3363    -19.4387     14.2601         -47.0322    -19.5218     14.1327
          2      -3.8931     18.9050    -31.5786          -3.8197     29.3152    -31.5389
          3      31.8109    -23.1748     -7.7698          31.6698    -23.1569      2.9300
          (     -15.4003    107.5207      0.1541 ) (      -4.9290    107.5128      0.1524 )
    6     1      -8.3282      1.9185      4.7801           1.9759      1.8354      4.6528
          2      -2.9177    -11.9226    -37.8415          -2.8443     -1.5125    -37.8018
          3      -1.8524    -37.9191      5.3668          -1.9935    -37.9011     16.0666
          (      -4.9614     77.7647      0.1314 ) (       5.5100     77.7643      0.1377 )
    7     1      -7.9256    -21.6183      8.0147           2.3785    -21.7014      7.8874
          2     -27.8408     29.0165      3.4233         -27.7674     39.4266      3.4630
          3      31.9577      1.0895      2.9219          31.8165      1.1074     13.6217
          (       8.0043     73.8455     -0.1714 ) (      18.4756     73.7049     -0.1747 )
    8     1     -13.2964    -28.4675      8.3851          -2.9922    -28.5505      8.2577
          2     -44.7915    -15.8969     39.9045         -44.7181     -5.4867     39.9442
          3      26.4694      3.6786      9.7400          26.3283      3.6966     20.4398
          (      -6.4844     85.8421     -0.8815 ) (       3.9869     85.9674     -0.8775 )
    9     1     -31.3871    -10.3812     13.4469         -21.0830    -10.4643     13.3196
          2      -1.7121     11.2604    -27.9091          -1.6387     21.6705    -27.8694
          3      28.3557    -13.5938    -15.6843          28.2146    -13.5759     -4.9845
          (     -11.9370     73.6947      0.1598 ) (      -1.4656     73.5287      0.1629 )
   10     1      10.8622    -14.3883     -1.8925          21.1663    -14.4713     -2.0198
          2       9.9336    -30.6412     44.7974          10.0070    -20.2310     44.8371
          3     -37.1682     25.1246    -10.4655         -37.3094     25.1426      0.2343
          (     -10.0815     89.4238     -0.2458 ) (       0.3899     89.5695     -0.2407 )
   11     1      34.7272     -5.7200     -7.9337          45.0313     -5.8031     -8.0610
          2      16.4316    -18.6983    -38.8964          16.5050     -8.2881    -38.8567
          3     -11.4900    -12.8474     14.7628         -11.6311    -12.8295     25.4626
          (      10.2639     76.0371     -0.3964 ) (      20.7352     76.0676     -0.3927 )
   12     1      25.5744    -25.2516    -14.1049          35.8785    -25.3347    -14.2322
          2       8.1261    -15.4715     40.4412           8.1995     -5.0613     40.4809
          3     -30.4452     14.3315    -21.6191         -30.5864     14.3495    -10.9193
          (      -3.8387     88.9348      0.0264 ) (       6.6326     88.9197      0.0292 )
   13     1      15.7172     -2.3024      6.3593          26.0213     -2.3855      6.2319
          2     -13.7792    -20.6764    -34.9137         -13.7058    -10.2662    -34.8740
          3     -12.8907    -12.8011     27.2743         -13.0318    -12.7832     37.9741
          (       7.4384     69.2212     -0.4271 ) (      17.9097     69.4116     -0.4197 )
   14     1     -13.6495      5.9485      5.4378          -3.3454      5.8654      5.3105
          2      -5.8073    -11.1358    -31.3776          -5.7340     -0.7256    -31.3379
          3      -0.9891    -29.8375      7.9010          -1.1303    -29.8195     18.6008
          (      -5.6281     64.2704      0.3733 ) (       4.8433     64.2833      0.3811 )
   15     1     -17.0866      4.9457    -30.4346          -6.7825      4.8626    -30.5620
          2       9.9891     18.6275     -4.1040          10.0625     29.0377     -4.0643
          3     -38.7149      0.0647     -9.9863         -38.8561      0.0826      0.7135
          (      -2.8151     75.2063     -0.6493 ) (       7.6562     75.3849     -0.6508 )
   16     1     -14.7375      3.5310    -29.6592          -4.4334      3.4479    -29.7865
          2      10.3759     16.7992     -3.2285          10.4493     27.2093     -3.1888
          3     -39.6847      0.6491    -10.1125         -39.8259      0.6671      0.5873
          (      -2.6836     73.4076     -0.6590 ) (       7.7878     73.6070     -0.6589 )
   17     1     -38.1417    -11.8236     17.0641         -27.8375    -11.9067     16.9367
          2      -2.6341     17.6968    -22.2297          -2.5607     28.1070    -22.1900
          3      28.6611    -14.0760     -5.9337          28.5200    -14.0580      4.7661
          (      -8.7928     82.2196     -0.0118 ) (       1.6785     82.1437     -0.0123 )
   18     1     -17.2899     -0.2974      7.8665          -6.9858     -0.3804      7.7391
          2     -12.0859     -9.1937    -41.0578         -12.0125      1.2165    -41.0181
          3      -6.2454    -34.5289      2.5203          -6.3866    -34.5109     13.2201
          (      -7.9878     77.6057      0.3483 ) (       2.4836     77.6135      0.3523 )
   19     1     -14.5953     -7.2027     14.9663          -4.2912     -7.2858     14.8389
          2     -22.5886     39.3817     26.5290         -22.5152     49.7919     26.5687
          3      26.9740      8.4938      4.1006          26.8328      8.5118     14.8004
          (       9.6290     82.0943     -0.2486 ) (      20.1004     82.0257     -0.2465 )
   20     1     -17.1213     -8.1399     14.8718          -6.8172     -8.2230     14.7445
          2     -22.6092     43.3222     27.3714         -22.5359     53.7323     27.4111
          3      26.0769      7.5180      5.4862          25.9358      7.5360     16.1860
          (      10.5623     86.4581     -0.1956 ) (      21.0337     86.4012     -0.1942 )
   21     1     -58.9950    -17.5555     14.0617         -48.6909    -17.6385     13.9344
          2      -2.6367     16.3207    -34.1589          -2.5633     26.7308    -34.1192
          3      30.9515    -22.9754    -10.4315          30.8103    -22.9575      0.2683
          (     -17.7019    106.7805      0.1829 ) (      -7.2306    106.7703      0.1815 )
   22     1      26.9155    -27.8693    -12.1579          37.2197    -27.9524    -12.2853
          2       6.6775    -16.3977     41.1638           6.7509     -5.9875     41.2035
          3     -29.3364     13.5193    -22.7780         -29.4775     13.5373    -12.0782
          (      -4.0867     89.8713      0.0558 ) (       6.3847     89.8359      0.0585 )
   23     1      12.7343     -2.5301      4.7652          23.0384     -2.6132      4.6378
          2     -12.1017    -22.6501    -37.2280         -12.0284    -12.2400    -37.1883
          3     -14.4005    -16.2277     25.4703         -14.5416    -16.2098     36.1701
          (       5.1848     73.5410     -0.3669 ) (      15.6562     73.7331     -0.3595 )
   24     1       9.8055    -13.4332     -2.6921          20.1096    -13.5163     -2.8194
          2      11.0623    -29.2787     45.4047          11.1356    -18.8685     45.4444
          3     -36.6324     25.7908     -9.0337         -36.7735     25.8088      1.6661
          (      -9.5023     89.2661     -0.2608 ) (       0.9691     89.4274     -0.2553 )
   25     1      36.0232     -5.2809     -6.3321          46.3274     -5.3640     -6.4594
          2      14.5685    -17.2741    -37.2570          14.6419     -6.8639    -37.2173
          3      -9.4253     -8.0667     15.3734          -9.5665     -8.0488     26.0732
          (      11.3742     70.5759     -0.4225 ) (      21.8456     70.5781     -0.4205 )
   26     1     -46.0628     26.0755     10.7866         -35.7586     25.9924     10.6593
          2      17.1880    -49.9628    -49.3312          17.2614    -39.5526    -49.2915
          3      13.9513    -64.4469     -6.4355          13.8102    -64.4290      4.2643
          (     -34.1537    133.2219      0.0140 ) (     -23.6823    133.2570      0.0183 )
   27     1       9.9283    -11.0409    -30.8192          20.2325    -11.1240    -30.9465
          2      -1.7478     37.0498      3.5868          -1.6744     47.4600      3.6265
          3     -43.2973     -8.6616    -12.5294         -43.4385     -8.6436     -1.8296
          (      11.4829     81.5350     -0.8227 ) (      21.9543     81.5988     -0.8227 )
   28     1      12.8696    -16.4281    -26.7167          23.1737    -16.5112    -26.8441
          2       0.3288     41.6416      1.9237           0.4022     52.0518      1.9634
          3     -41.7629     -3.1388      2.0759         -41.9041     -3.1209     12.7757
          (      18.8624     75.4893     -0.6977 ) (      29.3337     75.6026     -0.6979 )
   29     1     -35.0852    -13.3887     14.6821         -24.7811    -13.4718     14.5547
          2      -8.6590      1.1023    -12.6263          -8.5856     11.5124    -12.5866
          3      25.3520    -20.5380     -4.6135          25.2108    -20.5201      6.0863
          (     -12.8655     68.2794      0.1613 ) (      -2.3941     68.2432      0.1600 )
   30     1     -39.3478     23.1525     11.7609         -29.0436     23.0694     11.6335
          2      16.2661    -49.2546    -51.5677          16.3395    -38.8445    -51.5280
          3      13.1869    -67.0834     -5.6992          13.0458    -67.0654      5.0005
          (     -31.4339    135.4098     -0.0237 ) (     -20.9625    135.4346     -0.0195 )
   31     1     -10.7625    -27.2437      7.2476          -0.4584    -27.3268      7.1203
          2     -43.9004    -19.5902     42.0907         -43.8270     -9.1800     42.1304
          3      26.0398      5.7850     13.4891          25.8986      5.8030     24.1889
          (      -5.6212     88.4722     -0.8324 ) (       4.8502     88.6888     -0.8247 )
   32     1     -10.7873    -22.2966      7.5494          -0.4832    -22.3797      7.4221
          2     -28.3502     31.0184      4.4055         -28.2768     41.4286      4.4452
          3      31.1610      0.0837      4.3663          31.0199      0.1016     15.0661
          (       8.1991     76.2527     -0.1775 ) (      18.6705     76.1359     -0.1812 )
   33     1     -30.7225    -12.9128     11.8536         -20.4184    -12.9958     11.7263
          2      -8.7498     -2.9915    -12.1593          -8.6764      7.4186    -12.1196
          3      24.0994    -19.2382     -7.8178          23.9583    -19.2203      2.8820
          (     -13.8439     59.4077      0.2862 ) (      -3.3726     59.3461      0.2853 )
   34     1      19.2180    -22.8490     -8.1974          29.5221    -22.9321     -8.3248
          2      12.3387    -25.9784     51.1617          12.4121    -15.5682     51.2014
          3     -32.1817     20.5163    -13.8612         -32.3228     20.5343     -3.1614
          (      -6.8739     94.5589     -0.2060 ) (       3.5975     94.6413     -0.2022 )
   35     1      -6.2373      6.4539      5.6003           4.0669      6.3708      5.4730
          2      15.1261    -80.7947    -27.3579          15.1995    -70.3846    -27.3182
          3      -1.6670    -12.7947     17.9863          -1.8081    -12.7768     28.6861
          (     -23.0152    108.1343     -0.5072 ) (     -12.5439    108.3770     -0.5012 )
   36     1      14.9746    -19.5998     -9.0158          25.2787    -19.6829     -9.1431
          2      15.3429    -28.3593     52.5375          15.4163    -17.9491     52.5772
          3     -30.9087     21.1524     -8.7857         -31.0498     21.1704      1.9141
          (      -7.3901     93.3420     -0.2710 ) (       3.0812     93.4814     -0.2662 )
   37     1     348.9151     72.4746    -16.6762         359.2192     72.3915    -16.8035
          2      40.8838    387.2536     20.8982          40.9572    397.6637     20.9379
          3     -10.3121     59.6306    315.4428         -10.4532     59.6485    326.1426
          (     350.5372    158.2465      0.1493 ) (     361.0085    158.2138      0.1462 )
   38     1     373.2024     32.0041    -34.0274         383.5065     31.9210    -34.1548
          2      31.4081    403.7770      6.7852          31.4815    414.1872      6.8249
          3     -38.1772      8.3115    337.1927         -38.3183      8.3294    347.8925
          (     371.3907    117.1108     -0.2043 ) (     381.8621    117.0824     -0.2075 )
   39     1     358.3198     23.7827    -21.3682         368.6240     23.6996    -21.4955
          2      24.3662    410.6373     30.8710          24.4395    421.0475     30.9107
          3     -20.3359     24.7955    339.4131         -20.4771     24.8135    350.1129
          (     369.4568    112.2064     -0.0512 ) (     379.9281    112.1923     -0.0540 )
   40     1     361.5874     65.4538    -30.8441         371.8916     65.3707    -30.9714
          2      44.0303    377.7194     37.3437          44.1037    388.1295     37.3834
          3     -16.2429     52.1064    300.2840         -16.3840     52.1244    310.9838
          (     346.5303    169.5862     -0.1129 ) (     357.0016    169.4935     -0.1153 )
   41     1     374.6462     78.6160    -23.2957         384.9504     78.5330    -23.4230
          2      40.4333    361.3849      7.4812          40.5067    371.7950      7.5209
          3      -5.6464     44.6648    290.6790          -5.7875     44.6827    301.3788
          (     342.2367    159.3776      0.2378 ) (     352.7081    159.2367      0.2357 )
   42     1     366.7408     24.7818    -21.5899         377.0449     24.6988    -21.7172
          2      26.3013    406.6616     24.7676          26.3747    417.0718     24.8073
          3     -23.7646     21.2319    337.7183         -23.9057     21.2498    348.4181
          (     370.3736    107.0465     -0.1745 ) (     380.8449    106.9935     -0.1775 )
   43     1     369.1104     27.7808    -33.6149         379.4146     27.6977    -33.7422
          2      27.1608    409.7655     13.7910          27.2342    420.1756     13.8307
          3     -32.2165     11.5650    338.1626         -32.3577     11.5830    348.8624
          (     372.3462    113.2716     -0.2749 ) (     382.8175    113.2324     -0.2784 )
   44     1     377.6715     79.5579    -27.3679         387.9756     79.4748    -27.4952
          2      40.9615    362.1092     10.3160          41.0349    372.5194     10.3557
          3      -2.5564     42.8505    288.6653          -2.6975     42.8685    299.3651
          (     342.8153    163.7591      0.2290 ) (     353.2867    163.6095      0.2272 )
   45     1     365.1313     68.7072    -29.5528         375.4355     68.6241    -29.6802
          2      46.7182    370.3464     32.9896          46.7915    380.7566     33.0293
          3     -21.1908     51.2014    303.4669         -21.3320     51.2193    314.1667
          (     346.3149    168.4606     -0.1226 ) (     356.7863    168.3737     -0.1254 )
   46     1     372.8825     40.5215    -36.2799         383.1867     40.4384    -36.4073
          2      34.8126    385.1314     16.5439          34.8859    395.5415     16.5836
          3     -49.9312      4.6359    346.1846         -50.0723      4.6538    356.8844
          (     368.0662    121.7921     -0.2501 ) (     378.5375    121.8415     -0.2532 )
   47     1     369.6794     40.2919    -34.7578         379.9836     40.2088    -34.8851
          2      33.3361    393.9726     19.3582          33.4095    404.3828     19.3979
          3     -45.3222      7.8817    345.4658         -45.4633      7.8996    356.1656
          (     369.7060    120.1046     -0.3237 ) (     380.1773    120.1232     -0.3276 )
   48     1     349.3182     71.3341    -17.9925         359.6224     71.2510    -18.1198
          2      38.6638    385.9137     23.3460          38.7372    396.3238     23.3857
          3      -5.9000     58.0523    313.6642          -6.0411     58.0703    324.3640
          (     349.6320    155.8948      0.1622 ) (     360.1034    155.8516      0.1593 )
   49     1    2989.8371    -16.0541     15.3628        3000.1412    -16.1372     15.2355
          2      -4.0598   2984.9928    -12.1519          -3.9864   2995.4029    -12.1122
          3      26.2426    -14.6241   3018.8753          26.1015    -14.6062   3029.5751
          (    2997.9017     58.5193      0.8219 ) (    3008.3731     58.6145      0.8162 )
   50     1    2999.9687    -10.7520     18.1168        3010.2728    -10.8351     17.9895
          2     -12.9581   2983.7619    -11.3150         -12.8847   2994.1721    -11.2753
          3      15.8205    -21.6159   3015.8689          15.6793    -21.5979   3026.5687
          (    2999.8665     59.0927      0.5383 ) (    3010.3379     59.1160      0.5336 )
   51     1    3007.0914    -11.8283     15.8311        3017.3955    -11.9114     15.7037
          2     -10.5801   2984.8149    -11.1974         -10.5067   2995.2250    -11.1577
          3      16.8899    -21.7816   3022.0498          16.7487    -21.7637   3032.7496
          (    3004.6520     62.2083      0.3886 ) (    3015.1234     62.2253      0.3848 )
   52     1    2989.3613    -15.7585     17.4756        2999.6655    -15.8416     17.3483
          2      -5.4646   2991.5942     -8.4211          -5.3912   3002.0043     -8.3814
          3      24.4290    -11.6554   3022.6059          24.2879    -11.6375   3033.3057
          (    3001.1871     60.0143      0.5693 ) (    3011.6585     60.0840      0.5666 )
   53     1    5150.2145    -70.0604     13.7995        5160.5186    -70.1435     13.6722
          2     -47.5694   5161.8651      5.6231         -47.4960   5172.2752      5.6628
          3      23.1324    -18.4711   5199.5594          22.9913    -18.4532   5210.2592
          (    5170.5463    130.3295     -0.4288 ) (    5181.0177    130.3243     -0.4339 )
   54     1    5176.9448    -46.8651     29.8479        5187.2490    -46.9482     29.7205
          2     -27.4663   5125.4857      0.3105         -27.3929   5135.8958      0.3502
          3      32.8476    -11.5220   5209.4648          32.7065    -11.5040   5220.1646
          (    5170.6318    129.3988     -0.0414 ) (    5181.1031    129.4282     -0.0444 )
   55     1    5182.1573    -47.2371     27.4869        5192.4614    -47.3202     27.3596
          2     -28.5247   5126.7304      1.6326         -28.4513   5137.1406      1.6723
          3      32.9506    -12.1371   5205.1815          32.8095    -12.1192   5215.8813
          (    5171.3564    126.4068     -0.0735 ) (    5181.8278    126.4053     -0.0773 )
   56     1    5136.6160    -59.5576      9.1454        5146.9202    -59.6406      9.0181
          2     -37.7262   5159.7599      6.9901         -37.6528   5170.1700      7.0298
          3      19.1153    -17.6870   5204.5461          18.9742    -17.6691   5215.2459
          (    5166.9740    117.4152     -0.5443 ) (    5177.4454    117.5281     -0.5469 )
   57     1    5157.5966    -43.5481     39.8079        5167.9007    -43.6311     39.6806
          2     -28.7204   5137.4711      9.4894         -28.6470   5147.8813      9.5291
          3      30.2281    -19.4925   5226.8412          30.0869    -19.4745   5237.5410
          (    5173.9696    137.7080      0.0938 ) (    5184.4410    137.8253      0.0927 )
   58     1    5150.9708    -38.1261     43.6789        5161.2750    -38.2092     43.5515
          2     -24.9854   5140.0406     14.4459         -24.9120   5150.4508     14.4856
          3      32.3418    -12.3609   5231.0264          32.2007    -12.3429   5241.7262
          (    5174.0126    139.5952      0.1524 ) (    5184.4840    139.7280      0.1521 )
   59     1    8855.9548     16.0580     67.2232        8866.2590     15.9749     67.0958
          2      28.1051   8733.6626     52.0296          28.1785   8744.0727     52.0693
          3      92.9558     33.7804   8852.5091          92.8147     33.7983   8863.2089
          (    8814.0422    224.7116      0.4795 ) (    8824.5135    224.6655      0.4778 )
   60     1    8884.6631     14.2929     52.4355        8894.9672     14.2098     52.3082
          2      22.9289   8716.7078     33.8699          23.0023   8727.1180     33.9096
          3      85.3034     12.5873   8821.7563          85.1623     12.6052   8832.4561
          (    8807.7091    220.9407      0.3921 ) (    8818.1804    220.8370      0.3892 )
```

The susceptibility's mean is -501.7. For a cell of 970.3 Å³ that is -0.859×10⁻⁶ by volume, so the sample's own field adds −(8π/3) × (-0.859) = 7.19 ppm. Atom 1's tensor without that term has the diagonal -4.38, -78.54, 18.93, whose mean is -21.33. With the term, and averaged over like atoms, O1 has -14.14 ppm. Like atoms differ by at most 0.00 ppm before they are averaged.

| Site | σ₁₁ | σ₂₂ | σ₃₃ | Isotropic |
| --- | --- | --- | --- | --- |
| O1 | -75.6 | 4.0 | 29.2 | -14.1 |
| O2 | -29.6 | -12.7 | 39.6 | -0.9 |
| O3 | -19.8 | 45.5 | 56.2 | 27.3 |
| O4 | -33.5 | 41.9 | 47.2 | 18.5 |
| O5 | -59.2 | -13.8 | 48.4 | -8.2 |
| O6 | -34.9 | -1.3 | 43.0 | 2.2 |
| O7 | -23.9 | 19.4 | 50.0 | 15.2 |
| O8 | -55.0 | 25.9 | 31.2 | 0.7 |
| O9 | -39.5 | -8.9 | 34.1 | -4.7 |
| O10 | -51.2 | 4.2 | 38.4 | -2.9 |
| O11 | -25.6 | 27.5 | 50.5 | 17.5 |
| O12 | -40.6 | 2.3 | 48.3 | 3.4 |
| O13 | -25.0 | 24.4 | 44.5 | 14.6 |
| O14 | -26.5 | -6.6 | 37.9 | 1.6 |
| O15 | -41.5 | 20.8 | 33.8 | 4.4 |
| O16 | -40.4 | 20.7 | 33.2 | 4.5 |
| O17 | -42.8 | -1.4 | 39.4 | -1.6 |
| O18 | -35.1 | -9.9 | 42.6 | -0.8 |
| O19 | -27.6 | 23.6 | 54.5 | 16.8 |
| O20 | -28.3 | 23.4 | 58.2 | 17.8 |
| O21 | -60.7 | -17.1 | 46.2 | -10.5 |
| O22 | -40.9 | 1.2 | 49.0 | 3.1 |
| O23 | -29.0 | 21.3 | 44.9 | 12.4 |
| O24 | -50.7 | 5.2 | 38.7 | -2.3 |
| O25 | -21.7 | 28.6 | 48.9 | 18.6 |
| O26 | -93.1 | -27.9 | 40.1 | -27.0 |
| O27 | -33.3 | 41.0 | 48.4 | 18.7 |
| O28 | -20.6 | 43.6 | 55.2 | 26.1 |
| O29 | -38.0 | -9.4 | 30.4 | -5.7 |
| O30 | -92.4 | -23.5 | 43.1 | -24.2 |
| O31 | -55.1 | 26.1 | 33.7 | 1.6 |
| O32 | -25.0 | 19.9 | 51.3 | 15.4 |
| O33 | -33.5 | -12.4 | 26.0 | -6.7 |
| O34 | -50.1 | 6.6 | 44.5 | 0.3 |
| O35 | -79.1 | 2.2 | 29.3 | -15.8 |
| O36 | -51.0 | 8.0 | 42.5 | -0.2 |
| Se1 | 282.6 | 350.1 | 440.5 | 357.7 |
| Se2 | 316.1 | 386.7 | 432.9 | 378.6 |
| Se3 | 319.6 | 378.7 | 431.6 | 376.7 |
| Se4 | 265.8 | 360.3 | 435.0 | 353.7 |
| Se5 | 276.2 | 337.0 | 435.1 | 349.4 |
| Se6 | 321.0 | 383.9 | 427.8 | 377.6 |
| Se7 | 317.7 | 390.1 | 430.8 | 379.5 |
| Se8 | 274.5 | 337.7 | 437.8 | 350.0 |
| Se9 | 265.9 | 360.6 | 434.0 | 353.5 |
| Se10 | 309.3 | 385.6 | 430.9 | 375.3 |
| Se11 | 310.4 | 390.1 | 430.3 | 376.9 |
| Se12 | 283.2 | 348.6 | 438.7 | 356.8 |
| Sr1 | 2983.6 | 2989.2 | 3042.5 | 3005.1 |
| Sr2 | 2982.6 | 2996.6 | 3042.0 | 3007.1 |
| Sr3 | 2984.6 | 3003.9 | 3047.0 | 3011.8 |
| Sr4 | 2983.9 | 2997.1 | 3044.2 | 3008.4 |
| Ba1 | 5103.0 | 5196.6 | 5233.6 | 5177.7 |
| Ba2 | 5112.0 | 5179.8 | 5241.6 | 5177.8 |
| Ba3 | 5113.6 | 5181.9 | 5240.2 | 5178.5 |
| Ba4 | 5104.5 | 5195.6 | 5222.3 | 5174.2 |
| Ba5 | 5114.2 | 5177.0 | 5252.3 | 5181.2 |
| Ba6 | 5114.8 | 5174.2 | 5254.6 | 5181.2 |
| Pb1 | 8726.8 | 8785.5 | 8951.4 | 8821.2 |
| Pb2 | 8718.8 | 8786.3 | 8939.6 | 8814.9 |

| Site | Atoms | Isotropic shielding (ppm) | Span (ppm) | Skew |
| --- | --- | --- | --- | --- |
| O1 | 1 | 1.4 ± 15.5 | 79.0 ± 25.8 | -0.80 |
| O2 | 1 | -3.6 ± 2.7 | 74.0 ± 4.8 | +0.37 |
| O3 | 1 | 18.2 ± 9.1 | 81.4 ± 5.4 | -0.89 |
| O4 | 1 | 12.4 ± 6.1 | 88.3 ± 7.7 | -0.94 |
| O5 | 1 | -8.1 ± 0.1 | 113.9 ± 6.3 | +0.09 |
| O6 | 1 | -0.5 ± 2.8 | 85.4 ± 7.5 | -0.03 |
| O7 | 1 | 12.8 ± 2.4 | 77.7 ± 3.8 | -0.27 |
| O8 | 1 | 0.1 ± 0.6 | 81.8 ± 4.3 | -0.74 |
| O9 | 1 | -4.1 ± 0.6 | 73.9 ± 0.3 | +0.24 |
| O10 | 1 | -4.6 ± 1.7 | 90.9 ± 1.4 | -0.02 |
| O11 | 1 | 13.6 ± 3.8 | 81.2 ± 5.1 | -0.40 |
| O12 | 1 | -1.1 ± 4.5 | 86.6 ± 2.3 | +0.08 |
| O13 | 1 | 10.8 ± 3.8 | 76.9 ± 7.4 | -0.34 |
| O14 | 1 | -1.8 ± 3.4 | 72.8 ± 8.4 | +0.17 |
| O15 | 1 | 7.0 ± 2.6 | 89.8 ± 14.5 | -0.79 |
| O16 | 1 | 7.3 ± 2.8 | 88.1 ± 14.6 | -0.84 |
| O17 | 1 | -1.7 ± 0.2 | 86.6 ± 4.3 | -0.03 |
| O18 | 1 | -2.5 ± 1.7 | 81.3 ± 3.5 | +0.23 |
| O19 | 1 | 13.6 ± 3.3 | 80.7 ± 1.4 | -0.40 |
| O20 | 1 | 13.5 ± 4.2 | 84.8 ± 1.6 | -0.37 |
| O21 | 1 | -9.2 ± 1.3 | 111.5 ± 4.6 | +0.12 |
| O22 | 1 | -1.3 ± 4.4 | 86.5 ± 3.3 | +0.10 |
| O23 | 1 | 9.9 ± 2.4 | 79.6 ± 5.8 | -0.32 |
| O24 | 1 | -4.2 ± 1.9 | 91.1 ± 1.7 | -0.01 |
| O25 | 1 | 13.3 ± 5.3 | 76.6 ± 6.0 | -0.45 |
| O26 | 1 | -10.0 ± 17.0 | 105.2 ± 28.1 | +0.15 |
| O27 | 1 | 12.3 ± 6.4 | 89.1 ± 7.4 | -0.90 |
| O28 | 1 | 17.5 ± 8.6 | 81.7 ± 6.0 | -0.90 |
| O29 | 1 | -2.2 ± 3.5 | 77.5 ± 9.1 | +0.16 |
| O30 | 1 | -7.7 ± 16.5 | 109.6 ± 25.9 | +0.06 |
| O31 | 1 | 1.7 ± 0.1 | 79.0 ± 9.8 | -0.85 |
| O32 | 1 | 12.3 ± 3.1 | 80.9 ± 4.6 | -0.27 |
| O33 | 1 | -3.2 ± 3.5 | 68.1 ± 8.6 | +0.30 |
| O34 | 1 | -1.8 ± 2.1 | 91.9 ± 2.7 | -0.07 |
| O35 | 1 | -0.6 ± 15.2 | 82.5 ± 25.9 | -0.70 |
| O36 | 1 | -2.0 ± 1.8 | 91.6 ± 1.8 | -0.07 |
| Se1 | 1 | 359.3 ± 1.6 | 158.7 ± 0.8 | +0.07 |
| Se2 | 1 | 377.5 ± 1.1 | 117.9 ± 1.1 | -0.23 |
| Se3 | 1 | 378.6 ± 2.0 | 118.1 ± 6.1 | -0.10 |
| Se4 | 1 | 353.6 ± 0.2 | 171.0 ± 1.8 | -0.07 |
| Se5 | 1 | 350.6 ± 1.1 | 165.2 ± 6.2 | +0.18 |
| Se6 | 1 | 379.5 ± 1.9 | 113.4 ± 6.6 | -0.22 |
| Se7 | 1 | 377.7 ± 1.8 | 115.1 ± 2.0 | -0.24 |
| Se8 | 1 | 351.2 ± 1.2 | 167.9 ± 4.5 | +0.18 |
| Se9 | 1 | 353.8 ± 0.3 | 171.2 ± 3.1 | -0.06 |
| Se10 | 1 | 377.0 ± 1.8 | 122.8 ± 1.1 | -0.15 |
| Se11 | 1 | 378.3 ± 1.4 | 121.0 ± 1.1 | -0.21 |
| Se12 | 1 | 358.5 ± 1.7 | 156.1 ± 0.5 | +0.09 |
| Sr1 | 1 | 3004.8 ± 0.3 | 72.0 ± 13.1 | +0.44 |
| Sr2 | 1 | 3006.9 ± 0.1 | 68.3 ± 9.0 | +0.34 |
| Sr3 | 1 | 3011.5 ± 0.3 | 70.4 ± 8.0 | +0.25 |
| Sr4 | 1 | 3007.9 ± 0.5 | 72.6 ± 12.4 | +0.28 |
| Ba1 | 1 | 5168.5 ± 9.3 | 149.5 ± 18.9 | -0.27 |
| Ba2 | 1 | 5172.4 ± 5.5 | 156.1 ± 26.5 | -0.11 |
| Ba3 | 1 | 5172.3 ± 6.3 | 151.3 ± 24.7 | -0.12 |
| Ba4 | 1 | 5167.7 ± 6.5 | 141.3 ± 23.5 | -0.36 |
| Ba5 | 1 | 5174.5 ± 6.7 | 159.3 ± 21.2 | -0.05 |
| Ba6 | 1 | 5174.7 ± 6.5 | 161.7 ± 21.8 | -0.03 |
| Pb1 | 1 | 8826.3 ± 5.1 | 219.7 ± 4.9 | +0.43 |
| Pb2 | 1 | 8819.6 ± 4.7 | 216.3 ± 4.5 | +0.40 |

### Ba3Sr2PbSe6O18, polymorph F1, ordering F1-24

Within 0.02 Å its space group is P1, and its cell of 60 atoms has these vectors in Å, which fix x, y and z: a₁ = (8.6802, 0.0000, 0.0000); a₂ = (-1.5192, 10.5875, 0.0000); a₃ = (-0.4881, -3.3825, 10.5675). Each atom's number in VASP's tables for this cell (a supercell has its own), its site and its fractional coordinates are:

```
  1 O1    0.31755 0.45367 0.35089
  2 O2    0.34158 0.88649 0.97594
  3 O3    0.63520 0.60024 0.26260
  4 O4    0.86812 0.39976 0.23178
  5 O5    0.18876 0.05519 0.12819
  6 O6    0.48401 0.77091 0.19673
  7 O7    0.02364 0.70690 0.30474
  8 O8    0.47374 0.29563 0.19327
  9 O9    0.64303 0.61777 0.03095
 10 O10   0.77704 0.93807 0.08722
 11 O11   0.18042 0.55069 0.14852
 12 O12   0.04517 0.72593 0.07329
 13 O13   0.65805 0.12335 0.02120
 14 O14   0.68888 0.55842 0.63680
 15 O15   0.95111 0.28694 0.94815
 16 O16   0.20655 0.05510 0.89198
 17 O17   0.53238 0.70847 0.79880
 18 O18   0.81400 0.45163 0.86218
 19 O19   0.35444 0.37183 0.97167
 20 O20   0.81206 0.96084 0.85954
 21 O21   0.97234 0.28679 0.70877
 22 O22   0.10901 0.60305 0.75554
 23 O23   0.51898 0.22348 0.81490
 24 O24   0.38127 0.39709 0.74289
 25 O25   0.97536 0.78031 0.68299
 26 O26   0.01564 0.22770 0.29928
 27 O27   0.28316 0.92735 0.58802
 28 O28   0.53646 0.72517 0.56324
 29 O29   0.85766 0.38281 0.46260
 30 O30   0.14891 0.10822 0.52102
 31 O31   0.69472 0.03960 0.63278
 32 O32   0.13750 0.62629 0.52712
 33 O33   0.30670 0.94831 0.36121
 34 O34   0.44635 0.27404 0.42296
 35 O35   0.84304 0.87498 0.47532
 36 O36   0.72010 0.05692 0.40256
 37 Se1   0.00798 0.60989 0.15102
 38 Se2   0.65883 0.71598 0.18586
 39 Se3   0.17019 0.94803 0.97844
 40 Se4   0.48787 0.39124 0.34727
 41 Se5   0.34384 0.27819 0.81700
 42 Se6   0.98743 0.39033 0.85916
 43 Se7   0.51339 0.61249 0.64402
 44 Se8   0.82555 0.05640 0.01444
 45 Se9   0.67590 0.94159 0.47952
 46 Se10  0.31874 0.04571 0.51476
 47 Se11  0.84153 0.28463 0.30913
 48 Se12  0.14814 0.72076 0.68135
 49 Sr1   0.31950 0.70375 0.37546
 50 Sr2   0.66073 0.37062 0.04099
 51 Sr3   0.84027 0.62737 0.45481
 52 Sr4   0.17378 0.30143 0.12620
 53 Ba1   0.49892 0.96014 0.79000
 54 Ba2   0.33118 0.62592 0.95749
 55 Ba3   0.49792 0.03969 0.20626
 56 Ba4   0.66896 0.29403 0.62296
 57 Ba5   0.99839 0.96049 0.28654
 58 Ba6   0.16291 0.37126 0.54168
 59 Pb1   0.81942 0.69330 0.87763
 60 Pb2   0.98560 0.02225 0.70589
```

| Site | Atoms in the cell | Neighbours (within 1.2 times either atom's nearest, as they are or scaled by covalent radii, with no atom but hydrogen between; a cation among anions lists only those) |
| --- | --- | --- |
| O1 | 1 | 1 Se at 1.70 Å; 2 Sr at 2.60–2.68 Å; 1 Ba at 2.84 Å |
| O2 | 1 | 1 Se at 1.71 Å; 3 Ba at 2.72–2.77 Å |
| O3 | 1 | 1 Se at 1.69 Å; 2 Sr at 2.64–2.96 Å |
| O4 | 1 | 1 Se at 1.69 Å; 2 Sr at 2.64–2.96 Å |
| O5 | 1 | 1 Se at 1.70 Å; 1 Sr at 2.66 Å; 2 Ba at 2.77–2.83 Å |
| O6 | 1 | 1 Se at 1.70 Å; 1 Sr at 2.70 Å; 2 Ba at 2.81–2.83 Å |
| O7 | 1 | 1 Se at 1.70 Å; 2 Sr at 2.59–2.66 Å; 1 Ba at 2.82 Å |
| O8 | 1 | 1 Se at 1.70 Å; 2 Sr at 2.61–2.69 Å; 1 Ba at 2.82 Å |
| O9 | 1 | 1 Se at 1.72 Å; 1 Pb at 2.57 Å; 1 Sr at 2.70 Å; 1 Ba at 2.81 Å |
| O10 | 1 | 1 Se at 1.71 Å; 2 Ba at 2.80–3.00 Å; 1 Pb at 3.03 Å |
| O11 | 1 | 1 Se at 1.70 Å; 2 Sr at 2.60–2.69 Å; 1 Ba at 2.80 Å |
| O12 | 1 | 1 Se at 1.71 Å; 1 Pb at 2.77 Å; 2 Ba at 2.99–3.03 Å |
| O13 | 1 | 1 Se at 1.70 Å; 1 Sr at 2.59 Å; 2 Ba at 2.81–2.82 Å |
| O14 | 1 | 1 Se at 1.70 Å; 1 Sr at 2.68 Å; 1 Pb at 2.74 Å; 1 Ba at 2.77 Å |
| O15 | 1 | 1 Se at 1.69 Å; 2 Sr at 2.66–2.92 Å |
| O16 | 1 | 1 Se at 1.70 Å; 1 Pb at 2.67 Å; 1 Ba at 3.01 Å |
| O17 | 1 | 1 Se at 1.71 Å; 1 Pb at 2.65 Å; 2 Ba at 2.77 Å |
| O18 | 1 | 1 Se at 1.72 Å; 1 Pb at 2.53 Å; 1 Sr at 2.72 Å; 1 Ba at 2.82 Å |
| O19 | 1 | 1 Se at 1.70 Å; 2 Sr at 2.58–2.74 Å; 1 Ba at 2.80 Å |
| O20 | 1 | 1 Se at 1.71 Å; 1 Pb at 2.49 Å; 1 Ba at 2.79 Å; 1 Pb at 2.94 Å |
| O21 | 1 | 1 Se at 1.70 Å; 2 Ba at 2.78–2.80 Å; 1 Pb at 2.84 Å |
| O22 | 1 | 1 Se at 1.70 Å; 2 Ba at 2.82–2.99 Å |
| O23 | 1 | 1 Se at 1.70 Å; 1 Sr at 2.67 Å; 2 Ba at 2.73–2.78 Å |
| O24 | 1 | 1 Se at 1.71 Å; 3 Ba at 2.79–3.07 Å |
| O25 | 1 | 1 Se at 1.71 Å; 1 Pb at 2.51 Å; 1 Sr at 2.69 Å; 1 Pb at 2.91 Å |
| O26 | 1 | 1 Se at 1.70 Å; 1 Sr at 2.65 Å; 2 Ba at 2.80–2.82 Å |
| O27 | 1 | 1 Se at 1.70 Å; 1 Ba at 2.76 Å; 1 Sr at 2.89 Å |
| O28 | 1 | 1 Se at 1.70 Å; 1 Sr at 2.68 Å; 1 Ba at 3.05 Å |
| O29 | 1 | 1 Se at 1.71 Å; 1 Sr at 2.67 Å; 2 Ba at 2.75–2.79 Å |
| O30 | 1 | 1 Se at 1.70 Å; 2 Ba at 2.74–2.77 Å; 1 Pb at 2.84 Å |
| O31 | 1 | 1 Se at 1.70 Å; 1 Pb at 2.67 Å; 2 Ba at 2.72–2.80 Å |
| O32 | 1 | 1 Se at 1.70 Å; 2 Sr at 2.59–2.67 Å; 1 Ba at 2.82 Å |
| O33 | 1 | 1 Se at 1.71 Å; 1 Sr at 2.68 Å; 2 Ba at 2.73–2.80 Å |
| O34 | 1 | 1 Se at 1.71 Å; 3 Ba at 2.82–3.02 Å |
| O35 | 1 | 1 Se at 1.70 Å; 1 Sr at 2.59 Å; 1 Pb at 2.71 Å; 1 Ba at 2.84 Å |
| O36 | 1 | 1 Se at 1.71 Å; 3 Ba at 2.79–3.06 Å |
| Se1 | 1 | 3 O at 1.70–1.71 Å |
| Se2 | 1 | 3 O at 1.69–1.72 Å |
| Se3 | 1 | 3 O at 1.70 Å |
| Se4 | 1 | 3 O at 1.70–1.71 Å |
| Se5 | 1 | 3 O at 1.70–1.71 Å |
| Se6 | 1 | 3 O at 1.69–1.72 Å |
| Se7 | 1 | 3 O at 1.70–1.71 Å |
| Se8 | 1 | 3 O at 1.70–1.71 Å |
| Se9 | 1 | 3 O at 1.70–1.71 Å |
| Se10 | 1 | 3 O at 1.70–1.71 Å |
| Se11 | 1 | 3 O at 1.69–1.71 Å |
| Se12 | 1 | 3 O at 1.70–1.71 Å |
| Sr1 | 1 | 8 O at 2.59–2.89 Å |
| Sr2 | 1 | 9 O at 2.59–2.96 Å |
| Sr3 | 1 | 8 O at 2.59–2.96 Å |
| Sr4 | 1 | 7 O at 2.58–2.69 Å |
| Ba1 | 1 | 9 O at 2.72–3.05 Å |
| Ba2 | 1 | 9 O at 2.72–3.03 Å |
| Ba3 | 1 | 9 O at 2.73–3.02 Å |
| Ba4 | 1 | 9 O at 2.75–3.07 Å |
| Ba5 | 1 | 9 O at 2.77–2.99 Å |
| Ba6 | 1 | 9 O at 2.74–3.01 Å |
| Pb1 | 1 | 8 O at 2.53–3.03 Å |
| Pb2 | 1 | 7 O at 2.49–2.84 Å |

The main mesh makes the crystal repeat after at least 17.4 Å, with 8 k-points. On it r²SCAN-L's least direct gap is 3.94 eV. VASP's susceptibility, in 10⁻⁶ cm³ per mole of cells, and its tensors, in ppm, are:

```
Approximate magnetic susceptibility, vGv (10^-6 cm^3/mole)
     1       -505.303088         14.958966          8.676499
     2         16.430265       -501.460673          1.676212
     3          7.343698          2.535579       -517.260883

CSA tensor (J. Mason, Solid State Nucl. Magn. Reson. 2, 285 (1993))
  for chemical shielding  (including the isotropic core contribution)
  BDIR labels direction of applied magnetic field (i.e. B0)
  For BDIR==1, B0 along x-axis, etc.
  Induced field listed along cartesian directions for each BDIR
 ------------------------------------------------------------------------------------------
                 EXCLUDING G=0 CONTRIBUTION              INCLUDING G=0 CONTRIBUTION
 ------------------------------------------------------------------------------------------
  ion  BDIR            X           Y           Z                X           Y           Z
          (   iso_shield        span        skew ) (   iso_shield        span        skew )
 ------------------------------------------------------------------------------------------
    1     1      12.1043      2.1496     -2.6663          22.6070      1.9916     -2.7173
          2      -2.1575    -20.2319    -39.0940          -2.1734     -9.8589    -39.1055
          3     -15.2410    -19.1555     24.4356         -15.3638    -19.1381     35.0067
          (       5.4360     75.9876     -0.1882 ) (      15.9183     76.1432     -0.1884 )
    2     1     -42.0429     27.4416      7.8647         -31.5403     27.2836      7.8137
          2      10.5949    -25.4888    -36.8319          10.5791    -15.1158    -36.8434
          3      -8.0025    -23.7693     14.7709          -8.1253    -23.7520     25.3420
          (     -17.5870     91.2643      0.2719 ) (      -7.1047     91.2239      0.2763 )
    3     1      -9.5503     -5.7627    -36.7324           0.9524     -5.9206    -36.7834
          2       0.3845     31.0007      0.7131           0.3686     41.3737      0.7017
          3     -47.3719     -2.8460     -0.1215         -47.4947     -2.8286     10.4496
          (       7.1096     84.8775     -0.8424 ) (      17.5919     85.0743     -0.8363 )
    4     1       4.7154     -7.5138    -34.3569          15.2180     -7.6718    -34.4079
          2       1.2500     37.8733      4.1166           1.2341     48.2463      4.1051
          3     -40.8908     -5.8098      1.2162         -41.0135     -5.7924     11.7873
          (      14.6016     76.2492     -0.8878 ) (      25.0839     76.4282     -0.8814 )
    5     1     -49.5147    -14.2485     17.8395         -39.0120    -14.4065     17.7885
          2      -9.9816     23.8754    -20.5014          -9.9975     34.2485    -20.5128
          3      22.1757    -21.7569     -4.9955          22.0529    -21.7396      5.5756
          (     -10.2116     97.0550      0.0840 ) (       0.2707     96.9383      0.0850 )
    6     1      -3.8902      6.8770      4.6208           6.6125      6.7190      4.5699
          2       0.4817    -24.3991    -39.6324           0.4658    -14.0260    -39.6439
          3       3.4708    -42.6406      8.8286           3.3480    -42.6232     19.3997
          (      -6.4869     89.3495     -0.1052 ) (       3.9954     89.3905     -0.1050 )
    7     1     -12.0410    -23.2723      4.7354          -1.5383    -23.4303      4.6844
          2     -30.3298     27.8462      3.2466         -30.3457     38.2192      3.2352
          3      27.9534     -7.2045      1.1130          27.8306     -7.1872     11.6841
          (       5.6394     74.8907      0.0257 ) (      16.1217     74.8546      0.0256 )
    8     1     -21.4862    -20.9267      6.9222         -10.9835    -21.0846      6.8712
          2     -28.9646     27.9046      4.6676         -28.9805     38.2776      4.6561
          3      27.3480     -3.9850      2.4612          27.2253     -3.9677     13.0323
          (       2.9599     77.7131     -0.1796 ) (      13.4421     77.6629     -0.1801 )
    9     1     -31.8373    -12.9700     23.4739         -21.3346    -13.1280     23.4229
          2     -15.8087     33.7776     12.3844         -15.8245     44.1506     12.3730
          3      20.5761      6.2692     12.6268          20.4534      6.2866     23.1979
          (       4.8557     82.5229     -0.5911 ) (      15.3380     82.4041     -0.5926 )
   10     1     -25.3816     -6.7097    -22.7542         -14.8790     -6.8677    -22.8051
          2      11.2707     -8.3131     32.0514          11.2549      2.0599     32.0400
          3     -30.3397     18.1267      7.9673         -30.4625     18.1440     18.5385
          (      -8.5758     80.0566      0.1688 ) (       1.9065     80.1735      0.1730 )
   11     1       6.2540      4.1798     -1.4394          16.7567      4.0218     -1.4904
          2       1.5462    -19.5278    -40.3604           1.5303     -9.1548    -40.3718
          3     -17.8274    -19.7508     27.3018         -17.9501    -19.7335     37.8729
          (       4.6760     78.8371      0.0350 ) (      15.1583     78.9822      0.0345 )
   12     1      11.4185     -4.6117    -26.1407          21.9212     -4.7697    -26.1917
          2      12.4474      7.3802     35.6284          12.4315     17.7532     35.6169
          3     -36.0425     16.6858    -10.6819         -36.1653     16.7032     -0.1108
          (       2.7056     83.1450     -0.3643 ) (      13.1879     83.2808     -0.3583 )
   13     1      -3.8783     15.6247      6.9065           6.6244     15.4667      6.8556
          2       8.0829    -23.0822    -48.8329           8.0670    -12.7092    -48.8444
          3      -8.2318    -27.3602     27.3986          -8.3546    -27.3428     37.9697
          (       0.1460     94.6048      0.0733 ) (      10.6283     94.6596      0.0745 )
   14     1       5.1175    -23.0128      4.6134          15.6202    -23.1708      4.5624
          2     -15.3537    -62.7911    -14.8125         -15.3696    -52.4180    -14.8240
          3      -0.6026    -12.1366     -1.4586          -0.7253    -12.1192      9.1125
          (     -19.7107     82.6804     -0.6589 ) (      -9.2284     82.8250     -0.6628 )
   15     1     -17.3961     -7.9627    -48.2909          -6.8934     -8.1207    -48.3419
          2      -3.0174     28.1265      3.9352          -3.0333     38.4996      3.9238
          3     -43.5551     -1.6069    -13.4353         -43.6779     -1.5896     -2.8642
          (      -0.9016     95.6646     -0.8002 ) (       9.5807     95.8122     -0.7968 )
   16     1     -11.9290      1.0305    -30.1687          -1.4264      0.8725    -30.2197
          2      11.2699     23.7128     18.4843          11.2540     34.0858     18.4729
          3     -34.0651      3.2734     -1.5705         -34.1879      3.2907      9.0006
          (       3.4044     71.4414     -0.7634 ) (      13.8867     71.5290     -0.7601 )
   17     1     -15.5485    -30.1832      7.0484          -5.0458    -30.3412      6.9974
          2     -37.6711    -31.4322     22.6495         -37.6869    -21.0592     22.6381
          3      29.5426     10.5910    -16.9853          29.4198     10.6083     -6.4142
          (     -21.3220     81.8003     -0.5462 ) (     -10.8398     81.8945     -0.5466 )
   18     1      30.5243     -1.7771     -4.5515          41.0270     -1.9351     -4.6025
          2       3.1465    -16.7598    -33.0367           3.1307     -6.3868    -33.0481
          3      -6.1606    -30.0792      2.6578          -6.2834    -30.0618     13.2289
          (       5.4741     73.7171     -0.7148 ) (      15.9564     73.8076     -0.7140 )
   19     1     -17.6299    -23.6932      5.1936          -7.1272    -23.8512      5.1426
          2     -31.4128     20.0971      4.9802         -31.4286     30.4702      4.9688
          3      29.0462     -0.6247      3.1742          28.9235     -0.6074     13.7453
          (       1.8805     74.3963     -0.2567 ) (      12.3627     74.3815     -0.2573 )
   20     1     -57.3461    -13.3484     23.5788         -46.8434    -13.5064     23.5279
          2     -21.9857     48.8892      9.5515         -22.0016     59.2622      9.5401
          3      19.9544    -10.2109     15.8700          19.8317    -10.1935     26.4411
          (       2.4710    118.0375     -0.4723 ) (      12.9533    117.9221     -0.4736 )
   21     1     -51.8176    -24.0477     26.9440         -41.3149    -24.2057     26.8930
          2     -16.3178     11.7370    -27.8775         -16.3337     22.1100    -27.8889
          3      31.5391    -16.1149     -4.1564          31.4164    -16.0976      6.4147
          (     -14.7457    106.5109      0.0650 ) (      -4.2634    106.4252      0.0665 )
   22     1      16.3022    -12.2216    -32.6541          26.8049    -12.3796    -32.7051
          2      -6.5648     -0.2834     16.8291          -6.5806     10.0896     16.8177
          3     -40.9717      7.2954    -41.0223         -41.0945      7.3127    -30.4512
          (      -8.3345     98.9365     -0.1210 ) (       2.1478     99.0519     -0.1164 )
   23     1     -21.1941     12.2496      0.3354         -10.6914     12.0917      0.2844
          2       5.8626    -29.9018    -38.9740           5.8467    -19.5287    -38.9855
          3     -10.7923    -19.6882      1.5348         -10.9150    -19.6708     12.1059
          (     -16.5204     69.5406      0.2447 ) (      -6.0381     69.5952      0.2458 )
   24     1       9.1795    -17.0313    -11.7288          19.6822    -17.1893    -11.7797
          2      12.4226    -20.5128     42.1701          12.4067    -10.1398     42.1587
          3     -32.1053     15.8783    -16.5825         -32.2281     15.8956     -6.0114
          (      -9.3053     79.4567     -0.1369 ) (       1.1770     79.6103     -0.1313 )
   25     1      38.4778    -15.3365     -7.2509          48.9805    -15.4945     -7.3019
          2       7.2281    -31.8482    -50.1406           7.2122    -21.4751    -50.1520
          3      -8.2924    -44.6318     -1.7043          -8.4151    -44.6145      8.8668
          (       1.6418    108.0251     -0.8174 ) (      12.1240    108.1340     -0.8166 )
   26     1      -8.5288      8.0565      6.3260           1.9739      7.8985      6.2750
          2       1.9371    -16.4221    -42.2390           1.9213     -6.0491    -42.2505
          3       0.0329    -42.1496      4.8397          -0.0899    -42.1322     15.4108
          (      -6.7038     87.8682      0.0340 ) (       3.7785     87.8769      0.0345 )
   27     1      -5.7253    -12.2124    -27.2546           4.7774    -12.3703    -27.3055
          2      -4.6234      9.2198      9.6564          -4.6392     19.5928      9.6449
          3     -36.8837     -4.1163    -23.0584         -37.0065     -4.0990    -12.4873
          (      -6.5213     71.4662     -0.4625 ) (       3.9610     71.6228     -0.4572 )
   28     1       9.5731     -6.6677    -42.8508          20.0758     -6.8257    -42.9017
          2       3.7204     26.2113     12.3153           3.7046     36.5843     12.3039
          3     -52.1117      8.4900    -11.8082         -52.2345      8.5074     -1.2371
          (       7.9921    100.5294     -0.4892 ) (      18.4743    100.6936     -0.4843 )
   29     1     -28.2739    -16.4499     13.4431         -17.7712    -16.6079     13.3921
          2     -11.0277     14.6981    -22.0312         -11.0435     25.0711    -22.0426
          3      25.1633    -14.0494    -13.4175          25.0405    -14.0321     -2.8464
          (      -8.9978     72.6725      0.3118 ) (       1.4845     72.5237      0.3160 )
   30     1     -25.4630      5.6159      1.4627         -14.9603      5.4579      1.4117
          2      -3.0635    -22.2282    -57.2336          -3.0793    -11.8552    -57.2450
          3      -1.1135    -56.2870     -7.2812          -1.2363    -56.2697      3.2899
          (     -18.3241    114.5326      0.1865 ) (      -7.8419    114.5476      0.1861 )
   31     1     -29.7221    -22.5340      3.9582         -19.2195    -22.6919      3.9072
          2     -35.5865    -12.4848     15.1602         -35.6023     -2.1117     15.1488
          3      23.7039     -0.2723    -17.1278          23.5812     -0.2550     -6.5567
          (     -19.7782     66.8614     -0.3777 ) (      -9.2960     66.9117     -0.3784 )
   32     1     -11.6717    -21.4659     10.5973          -1.1690    -21.6239     10.5463
          2     -30.0727     23.1728      7.1271         -30.0885     33.5458      7.1157
          3      34.9808      1.8350      3.3919          34.8580      1.8523     13.9630
          (       4.9643     76.1043     -0.3552 ) (      15.4466     76.0622     -0.3546 )
   33     1     -38.4977    -10.5007      6.9229         -27.9950    -10.6587      6.8719
          2     -10.7050     20.0215    -23.3092         -10.7208     30.3945    -23.3207
          3      20.7199    -17.5795     -9.5006          20.5971    -17.5622      1.0705
          (      -9.3256     78.0723      0.3253 ) (       1.1567     77.9479      0.3270 )
   34     1       7.1674    -17.5749    -15.3557          17.6701    -17.7329    -15.4066
          2       7.9663    -17.3224     41.7357           7.9504     -6.9494     41.7242
          3     -31.7821     14.0929     -9.6544         -31.9049     14.1102      0.9167
          (      -6.6031     77.8023      0.0527 ) (       3.8791     77.9565      0.0579 )
   35     1      10.5734    -15.8159      6.3729          21.0761    -15.9739      6.3219
          2     -11.3093    -52.3979    -22.5447         -11.3251    -42.0249    -22.5561
          3      -8.6419      1.5596     27.3233          -8.7647      1.5769     37.8944
          (      -4.8337     85.2164     -0.6386 ) (       5.6485     85.4337     -0.6390 )
   36     1       4.9489    -16.0026    -14.5398          15.4515    -16.1606    -14.5907
          2       9.0828    -16.1635     46.4205           9.0670     -5.7905     46.4091
          3     -31.9269     22.4020     -9.7016         -32.0496     22.4193      0.8695
          (      -6.9721     86.0358     -0.0620 ) (       3.5102     86.1798     -0.0575 )
   37     1     370.2801     66.2186    -29.6065         380.7828     66.0606    -29.6575
          2      40.0381    385.1720     19.0513          40.0222    395.5450     19.0399
          3     -19.0286     47.4642    308.9637         -19.1514     47.4815    319.5348
          (     354.8052    156.8201     -0.0409 ) (     365.2875    156.6627     -0.0437 )
   38     1     364.3029     44.0590    -32.4040         374.8056     43.9010    -32.4550
          2      41.7312    385.5300      8.4909          41.7153    395.9031      8.4794
          3     -34.1130      4.5847    314.9093         -34.2358      4.6021    325.4804
          (     354.9141    131.1238      0.0489 ) (     365.3964    131.0022      0.0464 )
   39     1     363.0036     32.5968    -29.4508         373.5063     32.4388    -29.5018
          2      47.8357    393.9395     26.5437          47.8198    404.3125     26.5323
          3     -13.9112     29.4949    312.6691         -14.0340     29.5122    323.2403
          (     356.5374    134.9153     -0.0546 ) (     367.0197    134.7457     -0.0580 )
   40     1     372.8139     58.2061    -28.6552         383.3166     58.0481    -28.7062
          2      32.8890    379.3970     16.4890          32.8732    389.7700     16.4776
          3      -9.3447     40.0024    319.8254          -9.4675     40.0198    330.3965
          (     357.3454    131.1388     -0.0221 ) (     367.8277    130.9852     -0.0253 )
   41     1     361.7184     64.1855    -18.4870         372.2211     64.0275    -18.5380
          2      34.6394    383.2803     21.6928          34.6236    393.6533     21.6814
          3      -4.4199     47.6946    326.0851          -4.5427     47.7120    336.6562
          (     357.0279    135.5175      0.1129 ) (     367.5102    135.3592      0.1096 )
   42     1     334.0460     34.9767    -30.2450         344.5487     34.8187    -30.2960
          2      33.8521    414.4375     29.0599          33.8362    424.8105     29.0485
          3     -20.1823     36.6098    311.0115         -20.3051     36.6271    321.5826
          (     353.1650    152.7600      0.0808 ) (     363.6473    152.6113      0.0781 )
   43     1     347.6070     65.5697    -51.6371         358.1097     65.4117    -51.6881
          2      38.1829    411.5053     11.0867          38.1671    421.8783     11.0752
          3     -57.5285     25.4688    309.6642         -57.6512     25.4861    320.2353
          (     356.2588    184.4860     -0.2259 ) (     366.7411    184.3480     -0.2284 )
   44     1     383.8447     39.9085    -17.4524         394.3474     39.7505    -17.5034
          2      44.4895    365.3607     24.9457          44.4737    375.7338     24.9343
          3      17.2100     36.7730    307.9346          17.0873     36.7904    318.5057
          (     352.3800    130.5499      0.1662 ) (     362.8623    130.3874      0.1637 )
   45     1     386.1943     57.2728    -32.4462         396.6970     57.1148    -32.4972
          2      43.2129    376.7679     21.9694          43.1971    387.1409     21.9580
          3     -14.9291     36.1067    306.3128         -15.0519     36.1241    316.8839
          (     356.4250    152.7392     -0.0319 ) (     366.9073    152.5980     -0.0342 )
   46     1     399.0076     29.7354    -23.8620         409.5103     29.5774    -23.9130
          2      29.2921    380.8676     10.0332          29.2762    391.2406     10.0218
          3     -30.9468     11.8964    352.6848         -31.0696     11.9137    363.2559
          (     377.5200     95.6215     -0.0410 ) (     388.0022     95.5693     -0.0423 )
   47     1     370.9902     32.0425    -25.7941         381.4929     31.8845    -25.8451
          2      34.7340    401.2353      9.9819          34.7181    411.6083      9.9705
          3     -31.9331      8.4207    335.7002         -32.0559      8.4380    346.2713
          (     369.3086    111.3969     -0.0766 ) (     379.7908    111.2581     -0.0802 )
   48     1     359.0568     72.7188    -18.7932         369.5595     72.5608    -18.8441
          2      31.5346    387.3351     19.4874          31.5187    397.7081     19.4760
          3     -32.3433     44.0111    326.8310         -32.4661     44.0284    337.4021
          (     357.7409    145.3516     -0.0881 ) (     368.2232    145.1951     -0.0914 )
   49     1    3006.4812    -21.3356     13.1986        3016.9839    -21.4936     13.1476
          2     -13.1629   3003.4429     -4.2323         -13.1788   3013.8160     -4.2437
          3      17.0118     -6.1730   3034.9431          16.8890     -6.1557   3045.5142
          (    3014.9557     58.3832      0.0948 ) (    3025.4380     58.5024      0.0898 )
   50     1    3002.8875    -23.1876     13.5707        3013.3901    -23.3456     13.5197
          2     -17.9658   2992.8073     -6.0641         -17.9817   3003.1803     -6.0756
          3       9.8587     -9.1407   3028.8185           9.7360     -9.1234   3039.3896
          (    3008.1711     62.0575     -0.0496 ) (    3018.6533     62.2092     -0.0557 )
   51     1    2991.5835    -19.3947     22.1936        3002.0862    -19.5527     22.1427
          2     -10.2533   2987.9378     -9.7277         -10.2692   2998.3108     -9.7392
          3      23.8587    -13.0898   3030.3542          23.7359    -13.0725   3040.9253
          (    3003.2918     72.3094      0.5368 ) (    3013.7741     72.4160      0.5328 )
   52     1    3004.2803    -14.5247     19.8594        3014.7829    -14.6827     19.8085
          2     -14.4195   2996.8791    -17.9046         -14.4353   3007.2521    -17.9161
          3      16.6667    -19.5014   3023.7905          16.5439    -19.4841   3034.3616
          (    3008.3166     61.1089      0.7000 ) (    3018.7989     61.2731      0.6907 )
   53     1    5133.2569    -44.4054     36.5215        5143.7596    -44.5634     36.4705
          2     -33.1092   5061.0570    -17.3655         -33.1251   5071.4300    -17.3769
          3      20.8423    -36.3872   5137.5106          20.7196    -36.3699   5148.0817
          (    5110.6082    139.8193      0.0595 ) (    5121.0904    139.9696      0.0561 )
   54     1    5148.2243    -57.6718     26.1102        5158.7270    -57.8298     26.0593
          2     -49.0024   5120.1657     -9.5195         -49.0182   5130.5387     -9.5309
          3      25.1978    -22.1200   5198.4046          25.0751    -22.1027   5208.9757
          (    5155.5982    145.2753     -0.1654 ) (    5166.0804    145.4214     -0.1681 )
   55     1    5164.1439    -45.5045     35.2855        5174.6466    -45.6625     35.2346
          2     -37.9745   5100.3936     -9.3389         -37.9904   5110.7666     -9.3503
          3      15.0743    -19.7350   5211.9450          14.9516    -19.7177   5222.5161
          (    5158.8275    150.6958     -0.1496 ) (    5169.3098    150.8603     -0.1523 )
   56     1    5158.9921    -56.9042     41.5842        5169.4948    -57.0622     41.5332
          2     -33.3454   5124.3542    -23.1107         -33.3613   5134.7272    -23.1221
          3      32.2012    -28.8633   5196.8701          32.0784    -28.8460   5207.4412
          (    5160.0721    145.3578      0.2453 ) (    5170.5544    145.5099      0.2420 )
   57     1    5154.7772    -53.2065     44.4043        5165.2799    -53.3645     44.3533
          2     -45.7988   5076.7837      4.6572         -45.8146   5087.1567      4.6458
          3      29.7841    -16.2266   5204.7799          29.6613    -16.2093   5215.3510
          (    5145.4469    178.5062     -0.1438 ) (    5155.9292    178.6547     -0.1461 )
   58     1    5170.4611    -70.9371     34.1229        5180.9638    -71.0951     34.0720
          2     -54.6143   5123.6931     -3.1185         -54.6301   5134.0661     -3.1299
          3      33.1726    -18.3883   5208.4334          33.0499    -18.3709   5219.0045
          (    5167.5292    166.2382     -0.1881 ) (    5178.0114    166.3745     -0.1904 )
   59     1    8926.4574      2.4394     93.6487        8936.9600      2.2814     93.5977
          2      17.6569   8817.4041     40.0598          17.6411   8827.7771     40.0484
          3      98.8948     37.6691   8850.6683          98.7720     37.6864   8861.2394
          (    8864.8433    227.9684      0.4832 ) (    8875.3255    227.8659      0.4831 )
   60     1    8844.8305     11.8153     83.2019        8855.3332     11.6573     83.1510
          2      21.4177   8746.0151     35.2961          21.4018   8756.3881     35.2846
          3      63.9339     13.7776   8820.4841          63.8112     13.7949   8831.0552
          (    8803.7766    174.1060      0.7345 ) (    8814.2588    174.1386      0.7317 )
```

The susceptibility's mean is -508.0. For a cell of 971.2 Å³ that is -0.869×10⁻⁶ by volume, so the sample's own field adds −(8π/3) × (-0.869) = 7.28 ppm. Atom 1's tensor without that term has the diagonal 12.10, -20.23, 24.44, whose mean is 5.44. With the term, and averaged over like atoms, O1 has 12.71 ppm. Like atoms differ by at most 0.00 ppm before they are averaged.

| Site | σ₁₁ | σ₂₂ | σ₃₃ | Isotropic |
| --- | --- | --- | --- | --- |
| O1 | -27.8 | 17.5 | 48.4 | 12.7 |
| O2 | -51.6 | -18.9 | 39.6 | -10.3 |
| O3 | -40.1 | 38.1 | 45.1 | 14.4 |
| O4 | -27.6 | 44.3 | 48.9 | 21.9 |
| O5 | -50.1 | -5.7 | 47.0 | -2.9 |
| O6 | -45.4 | 3.8 | 44.0 | 0.8 |
| O7 | -24.3 | 12.2 | 50.8 | 12.9 |
| O8 | -31.0 | 14.9 | 46.8 | 10.2 |
| O9 | -37.3 | 28.4 | 45.2 | 12.1 |
| O10 | -39.0 | -6.0 | 41.2 | -1.3 |
| O11 | -27.1 | 11.0 | 51.9 | 12.0 |
| O12 | -36.6 | 19.8 | 46.7 | 10.0 |
| O13 | -38.7 | 5.0 | 56.0 | 7.4 |
| O14 | -63.1 | 5.9 | 19.9 | -12.4 |
| O15 | -54.3 | 31.8 | 41.6 | 6.4 |
| O16 | -34.1 | 28.7 | 37.5 | 10.7 |
| O17 | -62.5 | 0.9 | 19.5 | -14.0 |
| O18 | -33.0 | 30.4 | 40.8 | 12.8 |
| O19 | -31.3 | 15.5 | 43.3 | 9.2 |
| O20 | -58.6 | 28.4 | 59.5 | 9.7 |
| O21 | -59.6 | -9.9 | 47.0 | -7.5 |
| O22 | -52.5 | 2.7 | 46.6 | -1.1 |
| O23 | -41.1 | -15.0 | 28.4 | -9.2 |
| O24 | -43.5 | 1.3 | 36.1 | -2.0 |
| O25 | -59.9 | 38.4 | 48.2 | 8.9 |
| O26 | -42.8 | -0.5 | 45.1 | 0.6 |
| O27 | -40.5 | 11.6 | 31.2 | 0.8 |
| O28 | -43.2 | 31.5 | 57.5 | 15.3 |
| O29 | -34.2 | -9.5 | 38.5 | -1.7 |
| O30 | -64.8 | -18.2 | 49.8 | -11.0 |
| O31 | -50.3 | -4.1 | 16.9 | -12.5 |
| O32 | -30.4 | 21.2 | 45.9 | 12.2 |
| O33 | -36.8 | -10.6 | 41.3 | -2.0 |
| O34 | -37.5 | -1.0 | 40.5 | 0.7 |
| O35 | -49.4 | 20.6 | 36.1 | 2.4 |
| O36 | -43.5 | 1.8 | 42.6 | 0.3 |
| Se1 | 282.7 | 364.4 | 439.1 | 362.1 |
| Se2 | 297.8 | 360.3 | 428.6 | 362.2 |
| Se3 | 295.2 | 366.5 | 429.7 | 363.8 |
| Se4 | 298.7 | 365.8 | 429.4 | 364.6 |
| Se5 | 299.2 | 359.4 | 434.3 | 364.3 |
| Se6 | 286.2 | 356.5 | 438.7 | 360.4 |
| Se7 | 264.4 | 377.6 | 448.6 | 363.5 |
| Se8 | 298.1 | 352.6 | 428.2 | 359.7 |
| Se9 | 286.6 | 365.5 | 439.0 | 363.7 |
| Se10 | 336.4 | 386.2 | 431.8 | 384.8 |
| Se11 | 319.5 | 379.6 | 430.6 | 376.6 |
| Se12 | 290.3 | 369.5 | 435.3 | 365.0 |
| Sr1 | 2993.7 | 3020.6 | 3052.4 | 3022.2 |
| Sr2 | 2983.6 | 3016.7 | 3046.0 | 3015.4 |
| Sr3 | 2980.6 | 2997.8 | 3053.3 | 3010.6 |
| Sr4 | 2991.9 | 3001.5 | 3053.4 | 3015.6 |
| Ba1 | 5049.1 | 5115.3 | 5189.2 | 5117.9 |
| Ba2 | 5085.9 | 5171.1 | 5231.6 | 5162.9 |
| Ba3 | 5086.7 | 5173.8 | 5237.7 | 5166.1 |
| Ba4 | 5100.3 | 5155.7 | 5246.0 | 5167.3 |
| Ba5 | 5058.9 | 5161.5 | 5237.7 | 5152.7 |
| Ba6 | 5086.2 | 5185.4 | 5252.8 | 5174.8 |
| Pb1 | 8776.5 | 8835.5 | 9004.3 | 8872.1 |
| Pb2 | 8745.2 | 8768.6 | 8919.3 | 8811.1 |

The coarser mesh makes the crystal repeat after at least 11.1 Å, with 4 k-points. On it r²SCAN-L's least direct gap is 3.97 eV. VASP's susceptibility, in 10⁻⁶ cm³ per mole of cells, and its tensors, in ppm, are:

```
Approximate magnetic susceptibility, vGv (10^-6 cm^3/mole)
     1       -486.513745         10.244231          8.254826
     2         10.546725       -491.209324          2.073646
     3          9.811400          1.836849       -517.042734

CSA tensor (J. Mason, Solid State Nucl. Magn. Reson. 2, 285 (1993))
  for chemical shielding  (including the isotropic core contribution)
  BDIR labels direction of applied magnetic field (i.e. B0)
  For BDIR==1, B0 along x-axis, etc.
  Induced field listed along cartesian directions for each BDIR
 ------------------------------------------------------------------------------------------
                 EXCLUDING G=0 CONTRIBUTION              INCLUDING G=0 CONTRIBUTION
 ------------------------------------------------------------------------------------------
  ion  BDIR            X           Y           Z                X           Y           Z
          (   iso_shield        span        skew ) (   iso_shield        span        skew )
 ------------------------------------------------------------------------------------------
    1     1      13.3732     -2.5847     -2.5593          23.5517     -2.6485     -2.6255
          2      -4.9013    -13.4005    -38.3468          -4.8286     -3.1641    -38.3679
          3     -16.2805    -16.2061     25.4601         -16.4476    -16.1639     36.0353
          (       8.4776     70.0289     -0.1994 ) (      18.8077     70.2656     -0.1913 )
    2     1     -40.2888     19.4606      8.3873         -30.1103     19.3968      8.3211
          2      -1.3223    -15.8203    -34.0418          -1.2496     -5.5839    -34.0628
          3     -12.7727    -19.4245     15.8994         -12.9398    -19.3823     26.4746
          (     -13.4032     76.0084      0.5601 ) (      -3.0732     76.2752      0.5608 )
    3     1      14.2671     -8.6499    -26.4170          24.4457     -8.7138    -26.4832
          2      -1.5322     30.5216     -0.2384          -1.4595     40.7581     -0.2594
          3     -46.5719     -1.2241     -0.2555         -46.7390     -1.1820     10.3197
          (      14.8444     75.4968     -0.5990 ) (      25.1745     75.6342     -0.5948 )
    4     1      14.8773    -11.5208    -27.1642          25.0558    -11.5846    -27.2304
          2       2.9496     43.7297      4.6765           3.0223     53.9662      4.6554
          3     -39.9329     -3.5051      1.4424         -40.0999     -3.4630     12.0176
          (      20.0165     72.9694     -0.7943 ) (      30.3465     72.9906     -0.7956 )
    5     1     -48.4345     -9.7743     14.4238         -38.2559     -9.8382     14.3576
          2      -0.0263     23.5534    -26.7442           0.0464     33.7899    -26.7652
          3      25.0650    -22.2666     -8.2424          24.8979    -22.2245      2.3328
          (     -11.0412     95.9484      0.1364 ) (      -0.7111     95.9121      0.1353 )
    6     1      -5.3448     -0.4798      5.6919           4.8338     -0.5436      5.6257
          2      -6.4229    -16.5182    -38.9507          -6.3502     -6.2817    -38.9717
          3       0.4160    -38.8687      9.2030           0.2489    -38.8266     19.7782
          (      -4.2200     82.4549      0.0570 ) (       6.1101     82.5229      0.0615 )
    7     1      -9.1010    -19.0120      2.0668           1.0775    -19.0759      2.0006
          2     -24.0646     30.7593     -0.0429         -23.9919     40.9958     -0.0639
          3      29.7861     -5.9631     -1.2644          29.6190     -5.9210      9.3108
          (       6.7980     68.3454      0.1106 ) (      17.1280     68.1861      0.1075 )
    8     1     -19.7980    -16.2976      4.4652          -9.6195    -16.3615      4.3990
          2     -23.7859     30.0145      1.4353         -23.7132     40.2509      1.4143
          3      29.2936     -3.7869      0.5398          29.1265     -3.7448     11.1150
          (       3.5854     72.3761     -0.1140 ) (      13.9155     72.2596     -0.1187 )
    9     1     -14.8950    -20.4266     17.1079          -4.7165    -20.4904     17.0417
          2     -17.0347     43.8270     10.9656         -16.9620     54.0634     10.9445
          3      20.3607      8.9528     10.3646          20.1936      8.9949     20.9399
          (      13.0989     80.7334     -0.2687 ) (      23.4289     80.6282     -0.2713 )
   10     1     -16.6349     -7.1723    -18.1995          -6.4564     -7.2361    -18.2657
          2      10.4566    -18.1551     28.9987          10.5293     -7.9187     28.9776
          3     -30.1242     17.4435      8.0577         -30.2912     17.4857     18.6329
          (      -8.9108     72.3032      0.2846 ) (       1.4193     72.6107      0.2884 )
   11     1       7.0347     -3.2743     -0.5205          17.2132     -3.3382     -0.5867
          2      -8.5517    -13.6388    -39.1202          -8.4790     -3.4024    -39.1412
          3     -21.5289    -16.7681     27.6987         -21.6960    -16.7260     38.2740
          (       7.0315     73.8428     -0.0554 ) (      17.3616     74.0942     -0.0487 )
   12     1      21.9538     -3.4363    -15.1935          32.1323     -3.5002    -15.2597
          2      14.0678     -3.1177     31.5978          14.1405      7.1188     31.5767
          3     -35.8002     15.4512    -11.0792         -35.9673     15.4933     -0.5039
          (       2.5856     77.0182     -0.3050 ) (      12.9157     77.0655     -0.3014 )
   13     1       1.2927      5.4728      8.4010          11.4712      5.4089      8.3347
          2      -4.3035    -13.5153    -48.7944          -4.2308     -3.2789    -48.8154
          3     -12.6749    -22.4082     27.4396         -12.8420    -22.3661     38.0148
          (       5.0723     82.2478      0.1411 ) (      15.4024     82.4098      0.1466 )
   14     1      -9.2679     -6.7529      6.3797           0.9106     -6.8168      6.3135
          2       3.8789    -83.5916    -17.4865           3.9516    -73.3552    -17.5075
          3       8.5215    -22.8486     -4.1443           8.3544    -22.8065      6.4309
          (     -32.3346     93.1939     -0.6108 ) (     -22.0045     93.3091     -0.6109 )
   15     1      -8.7352    -13.6675    -38.9616           1.4433    -13.7314    -39.0278
          2      -0.9381     33.0439      4.5144          -0.8654     43.2804      4.4934
          3     -42.2803      0.7562    -13.6885         -42.4474      0.7983     -3.1133
          (       3.5401     90.6941     -0.6757 ) (      13.8701     90.7488     -0.6774 )
   16     1       1.3322      0.7920    -21.4412          11.5107      0.7282    -21.5074
          2       9.6460     12.0118     17.3311           9.7187     22.2482     17.3101
          3     -34.1773      1.2407     -1.8454         -34.3444      1.2829      8.7298
          (       3.8328     58.6919     -0.5224 ) (      14.1629     58.9130     -0.5154 )
   17     1     -10.9406    -28.5621      5.3970          -0.7621    -28.6259      5.3308
          2     -37.5409    -39.3728     37.8420         -37.4682    -29.1364     37.8209
          3      29.6453      6.5844    -11.6050          29.4782      6.6265     -1.0298
          (     -20.6395     85.2158     -0.7503 ) (     -10.3094     85.0531     -0.7579 )
   18     1      34.2832     -8.6870     -6.1394          44.4617     -8.7508     -6.2056
          2       1.0793     -9.4215    -32.8206           1.1520      0.8149    -32.8416
          3      -7.5255    -26.5509      3.3773          -7.6926    -26.5087     13.9525
          (       9.4130     70.1869     -0.7249 ) (      19.7431     70.1107     -0.7259 )
   19     1     -14.1644    -21.4940      2.4380          -3.9859    -21.5579      2.3718
          2     -28.6219     25.4675      3.0010         -28.5492     35.7040      2.9800
          3      29.5022      1.3193      2.0659          29.3351      1.3614     12.6411
          (       4.4563     71.4117     -0.1508 ) (      14.7864     71.2927     -0.1562 )
   20     1     -52.4171    -16.1391     16.7016         -42.2385    -16.2030     16.6354
          2     -17.0506     57.3950      8.2663         -16.9779     67.6315      8.2453
          3      21.4046     -8.5129     13.2558          21.2375     -8.4708     23.8311
          (       6.0779    119.7744     -0.2967 ) (      16.4080    119.7455     -0.3010 )
   21     1     -46.0837    -20.8465     22.8316         -35.9052    -20.9104     22.7654
          2      -9.5605     11.9509    -33.8871          -9.4878     22.1874    -33.9082
          3      33.9471    -15.7896     -5.5871          33.7801    -15.7475      4.9881
          (     -13.2400    100.3783      0.1583 ) (      -2.9099    100.3262      0.1579 )
   22     1      28.6613    -17.4387    -23.2190          38.8398    -17.5025    -23.2852
          2      -1.7209      3.9921     21.0860          -1.6482     14.2286     21.0650
          3     -38.2441      8.6458    -38.6870         -38.4112      8.6879    -28.1118
          (      -2.0112     98.2180     -0.0898 ) (       8.3189     98.0896     -0.0868 )
   23     1     -17.0930      6.0256      1.4822          -6.9144      5.9618      1.4160
          2      -0.6501    -20.3481    -39.8836          -0.5774    -10.1116    -39.9046
          3     -13.7163    -15.4827      2.0089         -13.8834    -15.4406     12.5842
          (     -11.8107     60.8887      0.3117 ) (      -1.4806     61.0285      0.3195 )
   24     1      20.9577    -21.1517     -1.4587          31.1362    -21.2155     -1.5249
          2      16.1225    -18.4422     41.1320          16.1952     -8.2058     41.1110
          3     -30.6802     16.8285    -16.4753         -30.8473     16.8706     -5.9001
          (      -4.6533     78.9098     -0.2798 ) (       5.6768     78.9033     -0.2769 )
   25     1      18.2660      0.2643     -9.2562          28.4445      0.2004     -9.3224
          2      18.2344    -44.5844    -51.6977          18.3071    -34.3480    -51.7187
          3      -1.5559    -51.5346     -2.8672          -1.7230    -51.4925      7.7080
          (      -9.7285    116.5961     -0.5966 ) (       0.6015    116.7150     -0.5916 )
   26     1      -4.0225      1.9795      6.6859           6.1561      1.9157      6.6197
          2      -3.4219     -7.4153    -41.4380          -3.3492      2.8211    -41.4590
          3      -2.4046    -37.7009      5.7308          -2.5717    -37.6588     16.3061
          (      -1.9023     80.3438      0.0823 ) (       8.4278     80.3669      0.0877 )
   27     1       7.4198    -15.2578    -17.7960          17.5984    -15.3216    -17.8622
          2       0.2086     14.7084     17.2510           0.2813     24.9449     17.2299
          3     -34.3916     -2.2839    -20.4241         -34.5587     -2.2418     -9.8488
          (       0.5681     66.2501     -0.3308 ) (      10.8981     66.2312     -0.3282 )
   28     1      26.6022    -12.3013    -31.2138          36.7807    -12.3652    -31.2800
          2       8.5317     27.0004     15.6738           8.6044     37.2368     15.6528
          3     -50.3390      9.3252    -11.5785         -50.5061      9.3674     -1.0033
          (      14.0080     93.9850     -0.3781 ) (      24.3381     94.0295     -0.3749 )
   29     1     -26.3516    -10.9398     12.3672         -16.1731    -11.0037     12.3010
          2      -4.2423     16.9108    -28.1197          -4.1696     27.1473    -28.1407
          3      27.1316    -13.0764    -16.0362          26.9645    -13.0342     -5.4609
          (      -8.4923     73.7053      0.2322 ) (       1.8378     73.5096      0.2358 )
   30     1     -47.3236     24.0909      3.0131         -37.1450     24.0270      2.9469
          2      20.2778    -44.7072    -56.9110          20.3505    -34.4707    -56.9320
          3       8.3524    -66.5890     -9.3877           8.1853    -66.5469      1.1875
          (     -33.8062    137.9934      0.1277 ) (     -23.4761    138.0678      0.1314 )
   31     1     -26.2461    -22.0422      6.3260         -16.0676    -22.1061      6.2598
          2     -38.0838    -18.7166     30.2470         -38.0111     -8.4802     30.2260
          3      21.9949     -3.6756    -10.1432          21.8278     -3.6335      0.4320
          (     -18.3687     68.1374     -0.6916 ) (      -8.0386     68.0457     -0.6984 )
   32     1      -7.8508    -22.2624     10.3206           2.3277    -22.3263     10.2544
          2     -28.7408     13.0021     14.3179         -28.6681     23.2385     14.2968
          3      34.3547     -2.4534      6.5679          34.1876     -2.4112     17.1432
          (       3.9064     69.5331     -0.4721 ) (      14.2365     69.3760     -0.4779 )
   33     1     -38.1375    -10.7738      8.4149         -27.9589    -10.8377      8.3487
          2      -9.5967      7.3965    -17.4595          -9.5240     17.6330    -17.4805
          3      20.4061    -23.0796     -6.8077          20.2390    -23.0374      3.7676
          (     -12.5162     70.0043      0.3125 ) (      -2.1861     70.0118      0.3099 )
   34     1      24.8300    -24.7582     -4.2064          35.0085    -24.8220     -4.2727
          2       8.3797    -16.2540     41.9723           8.4524     -6.0176     41.9513
          3     -31.5060     14.5855     -9.6704         -31.6730     14.6276      0.9048
          (      -0.3648     81.7531     -0.0541 ) (       9.9652     81.7609     -0.0510 )
   35     1      -5.8703      6.1654      9.4995           4.3082      6.1016      9.4333
          2      12.4640    -78.8303    -25.8064          12.5367    -68.5938    -25.8274
          3       1.5896    -11.7620     24.3350           1.4225    -11.7199     34.9102
          (     -20.1219    111.5659     -0.4069 ) (      -9.7918    111.8439     -0.4025 )
   36     1      15.9995    -26.3055     -7.2215          26.1780    -26.3694     -7.2877
          2      11.9659    -20.3158     50.3120          12.0386    -10.0794     50.2910
          3     -31.1036     21.5793     -8.4559         -31.2707     21.6214      2.1193
          (      -4.2574     90.3225     -0.1439 ) (       6.0727     90.3991     -0.1395 )
   37     1     366.3416     68.7955    -24.8201         376.5202     68.7316    -24.8863
          2      37.9706    382.4435     18.3502          38.0433    392.6799     18.3292
          3     -20.4839     46.4729    309.2174         -20.6510     46.5150    319.7926
          (     352.6675    153.5454     -0.0063 ) (     362.9976    153.4270     -0.0087 )
   38     1     368.3322     43.9549    -29.4671         378.5107     43.8911    -29.5333
          2      34.5722    385.7852      3.9521          34.6449    396.0216      3.9310
          3     -35.8133      4.3019    315.3857         -35.9804      4.3441    325.9610
          (     356.5010    125.9460      0.0430 ) (     366.8311    125.8451      0.0417 )
   39     1     359.5444     34.9928    -25.8273         369.7229     34.9289    -25.8935
          2      45.3931    392.2493     24.6089          45.4658    402.4858     24.5879
          3     -15.7928     29.7377    312.8949         -15.9599     29.7798    323.4701
          (     354.8962    132.3119     -0.0233 ) (     365.2263    132.1788     -0.0255 )
   40     1     374.2966     59.1780    -27.3752         384.4751     59.1141    -27.4414
          2      33.3617    379.9247     14.8956          33.4344    390.1611     14.8745
          3      -9.7129     40.2083    321.3004          -9.8800     40.2504    331.8757
          (     358.5072    130.9970      0.0024 ) (     368.8373    130.8728     -0.0005 )
   41     1     360.1161     67.2582    -15.3381         370.2946     67.1943    -15.4043
          2      37.5362    380.7831     15.9297          37.6089    391.0196     15.9087
          3      -4.4691     47.0048    326.6257          -4.6362     47.0469    337.2009
          (     355.8416    134.5829      0.1866 ) (     366.1717    134.5161      0.1828 )
   42     1     335.0701     37.5989    -22.8402         345.2486     37.5350    -22.9064
          2      36.5912    409.7092     26.5480          36.6639    419.9456     26.5270
          3     -20.3565     35.4677    311.5071         -20.5236     35.5098    322.0823
          (     352.0954    146.9671      0.1344 ) (     362.4255    146.8916      0.1321 )
   43     1     347.9489     62.8215    -53.3745         358.1274     62.7576    -53.4407
          2      32.8854    410.1912     17.4330          32.9581    420.4276     17.4120
          3     -60.9925     23.5899    314.4390         -61.1596     23.6320    325.0142
          (     357.5263    179.2924     -0.3375 ) (     367.8564    179.2479     -0.3399 )
   44     1     381.8086     42.4000     -7.1436         391.9871     42.3361     -7.2098
          2      39.9940    365.9448     17.8401          40.0667    376.1813     17.8191
          3      14.1886     37.7550    307.1390          14.0215     37.7972    317.7142
          (     351.6308    125.6727      0.2488 ) (     361.9609    125.4113      0.2490 )
   45     1     382.5486     58.1774    -37.0303         392.7271     58.1135    -37.0965
          2      37.9560    379.2684     22.0422          38.0287    389.5049     22.0212
          3     -19.3284     35.5508    306.8929         -19.4955     35.5929    317.4681
          (     356.2366    151.4735     -0.1176 ) (     366.5667    151.3235     -0.1195 )
   46     1     391.5633     32.5056    -21.4489         401.7418     32.4417    -21.5151
          2      30.7125    374.4836     16.9113          30.7852    384.7200     16.8902
          3     -31.8438     10.6453    357.7191         -32.0109     10.6874    368.2944
          (     374.5887     93.1885     -0.1408 ) (     384.9187     93.1752     -0.1445 )
   47     1     364.7759     38.7890    -21.8389         374.9545     38.7251    -21.9052
          2      39.5867    395.8802      7.9770          39.6594    406.1167      7.9560
          3     -31.5930      6.2892    334.7570         -31.7601      6.3313    345.3322
          (     365.1377    113.6137      0.0830 ) (     375.4678    113.5631      0.0795 )
   48     1     356.5935     75.9295    -16.1971         366.7720     75.8657    -16.2633
          2      28.0255    380.6804     24.7802          28.0982    390.9168     24.7592
          3     -34.9974     41.6496    331.2168         -35.1645     41.6917    341.7920
          (     356.1636    141.8356     -0.1594 ) (     366.4936    141.7871     -0.1634 )
   49     1    3007.2272    -13.3733      7.8672        3017.4057    -13.4372      7.8010
          2      -2.9461   3004.1159     -1.1824          -2.8734   3014.3523     -1.2034
          3      21.6445     -6.4204   3034.6476          21.4774     -6.3783   3045.2229
          (    3015.3302     46.4184      0.4859 ) (    3025.6603     46.5652      0.4847 )
   50     1    3002.0746    -18.1053     10.3676        3012.2531    -18.1691     10.3014
          2      -9.7335   2993.4827     -2.9231          -9.6608   3003.7192     -2.9442
          3      13.3849     -9.4106   3029.0294          13.2178     -9.3685   3039.6046
          (    3008.1955     53.2784      0.1741 ) (    3018.5256     53.4511      0.1716 )
   51     1    2987.5505    -12.9107     24.7289        2997.7291    -12.9746     24.6627
          2      -1.6315   2993.6134     -5.3750          -1.5588   3003.8499     -5.3961
          3      26.4569    -10.6027   3032.1363          26.2898    -10.5606   3042.7115
          (    3004.4334     70.5640      0.5187 ) (    3014.7635     70.6514      0.5207 )
   52     1    3001.0220     -9.4119     16.7304        3011.2006     -9.4758     16.6642
          2      -6.4324   2995.3867    -14.1815          -6.3597   3005.6231    -14.2025
          3      20.4238    -21.3158   3024.3144          20.2567    -21.2737   3034.8896
          (    3006.9077     55.7242      0.8381 ) (    3017.2378     55.7480      0.8397 )
   53     1    5133.6865    -30.4515     29.6670        5143.8650    -30.5153     29.6008
          2     -19.0129   5068.3949    -12.5723         -18.9402   5078.6313    -12.5934
          3      29.7332    -35.5237   5137.1959          29.5661    -35.4815   5147.7711
          (    5113.0924    118.8763      0.1858 ) (    5123.4225    118.8948      0.1818 )
   54     1    5148.8868    -53.8863     23.3956        5159.0654    -53.9502     23.3294
          2     -41.4516   5136.1012      1.3152         -41.3789   5146.3377      1.2942
          3      31.1313    -17.7482   5199.7548          30.9642    -17.7061   5210.3300
          (    5161.5809    129.1337     -0.1860 ) (    5171.9110    129.2191     -0.1883 )
   55     1    5160.0681    -27.5035     29.0144        5170.2466    -27.5674     28.9482
          2     -18.5550   5101.3439      2.3248         -18.4823   5111.5804      2.3038
          3      23.1054    -19.3314   5213.2511          22.9383    -19.2893   5223.8264
          (    5158.2211    132.7833      0.0704 ) (    5168.5511    132.9666      0.0701 )
   56     1    5158.4230    -45.2886     29.9851        5168.6015    -45.3525     29.9189
          2     -19.3083   5144.6587     -7.6713         -19.2356   5154.8951     -7.6923
          3      40.1913    -23.7602   5199.4137          40.0243    -23.7181   5209.9889
          (    5167.4984    113.4562      0.3268 ) (    5177.8285    113.5328      0.3241 )
   57     1    5136.4550    -45.8761     51.6598        5146.6335    -45.9399     51.5936
          2     -30.7164   5100.4810     14.4263         -30.6437   5110.7175     14.4053
          3      34.2410     -6.6786   5209.2569          34.0739     -6.6365   5219.8322
          (    5148.7310    159.8403      0.0692 ) (    5159.0610    159.9781      0.0691 )
   58     1    5180.9398    -66.2951     21.7474        5191.1183    -66.3590     21.6812
          2     -46.3190   5152.8914      5.7339         -46.2463   5163.1278      5.7129
          3      39.0901     -8.5372   5208.8450          38.9230     -8.4951   5219.4202
          (    5180.8920    138.0998     -0.2661 ) (    5191.2221    138.0796     -0.2700 )
   59     1    8923.7850     -4.7673     76.3395        8933.9636     -4.8312     76.2733
          2      34.2371   8836.9319     55.0094          34.3098   8847.1684     54.9884
          3     111.2660     39.7366   8850.5631         111.0989     39.7787   8861.1383
          (    8870.4267    227.0357      0.3597 ) (    8880.7568    226.7467      0.3609 )
   60     1    8838.7478      8.1977     67.7111        8848.9263      8.1339     67.6449
          2      45.3614   8743.5183     49.2824          45.4341   8753.7548     49.2614
          3      76.0306      4.0201   8818.9015          75.8636      4.0622   8829.4767
          (    8800.3892    175.2180      0.7507 ) (    8810.7193    175.2151      0.7477 )
```

The susceptibility's mean is -498.3. For a cell of 971.2 Å³ that is -0.852×10⁻⁶ by volume, so the sample's own field adds −(8π/3) × (-0.852) = 7.14 ppm. Atom 1's tensor without that term has the diagonal 13.37, -13.40, 25.46, whose mean is 8.48. With the term, and averaged over like atoms, O1 has 15.61 ppm. Like atoms differ by at most 0.00 ppm before they are averaged.

| Site | σ₁₁ | σ₂₂ | σ₃₃ | Isotropic |
| --- | --- | --- | --- | --- |
| O1 | -21.8 | 20.2 | 48.5 | 15.6 |
| O2 | -37.2 | -20.7 | 39.0 | -6.3 |
| O3 | -23.4 | 36.9 | 52.4 | 22.0 |
| O4 | -19.0 | 46.4 | 54.1 | 27.2 |
| O5 | -49.7 | -8.3 | 46.3 | -3.9 |
| O6 | -37.5 | 1.2 | 45.1 | 2.9 |
| O7 | -19.0 | 11.4 | 49.4 | 13.9 |
| O8 | -26.9 | 13.5 | 45.5 | 10.7 |
| O9 | -23.8 | 27.5 | 57.0 | 20.2 |
| O10 | -34.5 | -8.9 | 38.1 | -1.8 |
| O11 | -23.6 | 15.5 | 50.6 | 14.2 |
| O12 | -32.6 | 17.3 | 44.4 | 9.7 |
| O13 | -27.0 | 8.2 | 55.5 | 12.2 |
| O14 | -81.4 | -6.2 | 12.0 | -25.2 |
| O15 | -45.0 | 31.1 | 45.9 | 10.7 |
| O16 | -23.5 | 21.0 | 35.4 | 11.0 |
| O17 | -66.9 | 8.0 | 18.4 | -13.5 |
| O18 | -27.0 | 33.6 | 43.1 | 16.6 |
| O19 | -26.0 | 15.3 | 45.5 | 11.6 |
| O20 | -52.7 | 25.2 | 67.1 | 13.2 |
| O21 | -53.6 | -11.5 | 46.8 | -6.1 |
| O22 | -45.3 | 7.8 | 52.8 | 5.1 |
| O23 | -32.0 | -11.1 | 29.1 | -4.7 |
| O24 | -40.5 | 9.6 | 38.4 | 2.5 |
| O25 | -72.5 | 20.5 | 44.2 | -2.6 |
| O26 | -33.8 | 2.9 | 46.6 | 5.2 |
| O27 | -29.0 | 14.8 | 37.3 | 7.7 |
| O28 | -31.7 | 32.8 | 62.3 | 21.1 |
| O29 | -35.2 | -7.3 | 38.4 | -1.4 |
| O30 | -92.6 | -32.8 | 45.4 | -26.7 |
| O31 | -53.3 | 4.6 | 15.0 | -11.2 |
| O32 | -29.3 | 22.0 | 40.3 | 11.0 |
| O33 | -36.8 | -12.7 | 33.3 | -5.4 |
| O34 | -34.7 | 8.0 | 47.0 | 6.8 |
| O35 | -76.4 | 2.0 | 35.5 | -13.0 |
| O36 | -44.4 | 6.9 | 46.1 | 2.9 |
| Se1 | 283.0 | 360.3 | 436.1 | 359.8 |
| Se2 | 301.6 | 362.0 | 427.3 | 363.6 |
| Se3 | 295.5 | 363.2 | 427.4 | 362.0 |
| Se4 | 300.3 | 365.7 | 430.9 | 365.6 |
| Se5 | 299.9 | 354.8 | 434.2 | 363.0 |
| Se6 | 289.1 | 352.8 | 435.8 | 359.2 |
| Se7 | 265.0 | 385.0 | 444.0 | 364.7 |
| Se8 | 301.3 | 348.5 | 426.5 | 358.8 |
| Se9 | 284.8 | 369.5 | 435.9 | 363.4 |
| Se10 | 333.0 | 386.2 | 425.9 | 381.7 |
| Se11 | 317.1 | 369.3 | 430.4 | 372.3 |
| Se12 | 288.7 | 371.1 | 430.2 | 363.3 |
| Sr1 | 3002.8 | 3015.0 | 3049.6 | 3022.5 |
| Sr2 | 2990.0 | 3012.4 | 3043.6 | 3015.3 |
| Sr3 | 2982.3 | 2999.3 | 3053.1 | 3011.6 |
| Sr4 | 2994.0 | 2998.4 | 3049.8 | 3014.0 |
| Ba1 | 5064.3 | 5113.0 | 5183.3 | 5120.2 |
| Ba2 | 5099.9 | 5176.9 | 5229.4 | 5168.7 |
| Ba3 | 5100.3 | 5162.3 | 5233.4 | 5165.4 |
| Ba4 | 5123.9 | 5162.4 | 5237.6 | 5174.6 |
| Ba5 | 5077.6 | 5152.3 | 5237.7 | 5155.9 |
| Ba6 | 5112.6 | 5200.5 | 5251.0 | 5188.0 |
| Pb1 | 8777.8 | 8850.4 | 9004.5 | 8877.6 |
| Pb2 | 8741.8 | 8763.9 | 8916.9 | 8807.5 |

| Site | Atoms | Isotropic shielding (ppm) | Span (ppm) | Skew |
| --- | --- | --- | --- | --- |
| O1 | 1 | 12.7 ± 2.9 | 76.2 ± 5.8 | -0.19 |
| O2 | 1 | -10.3 ± 4.0 | 91.2 ± 15.0 | +0.28 |
| O3 | 1 | 14.4 ± 7.6 | 85.2 ± 9.5 | -0.84 |
| O4 | 1 | 21.9 ± 5.3 | 76.5 ± 3.4 | -0.88 |
| O5 | 1 | -2.9 ± 1.0 | 97.1 ± 1.1 | +0.09 |
| O6 | 1 | 0.8 ± 2.1 | 89.4 ± 6.8 | -0.10 |
| O7 | 1 | 12.9 ± 1.0 | 75.1 ± 6.7 | +0.03 |
| O8 | 1 | 10.2 ± 0.5 | 77.9 ± 5.4 | -0.18 |
| O9 | 1 | 12.1 ± 8.1 | 82.5 ± 1.8 | -0.59 |
| O10 | 1 | -1.3 ± 0.5 | 80.2 ± 7.6 | +0.18 |
| O11 | 1 | 12.0 ± 2.2 | 79.0 ± 4.8 | +0.04 |
| O12 | 1 | 10.0 ± 0.3 | 83.3 ± 6.3 | -0.35 |
| O13 | 1 | 7.4 ± 4.8 | 94.7 ± 12.2 | +0.08 |
| O14 | 1 | -12.4 ± 12.8 | 82.9 ± 10.5 | -0.66 |
| O15 | 1 | 6.4 ± 4.3 | 95.9 ± 5.1 | -0.79 |
| O16 | 1 | 10.7 ± 0.3 | 71.6 ± 12.7 | -0.76 |
| O17 | 1 | -14.0 ± 0.5 | 82.1 ± 3.2 | -0.55 |
| O18 | 1 | 12.8 ± 3.8 | 73.8 ± 3.6 | -0.72 |
| O19 | 1 | 9.2 ± 2.4 | 74.6 ± 3.1 | -0.26 |
| O20 | 1 | 9.7 ± 3.5 | 118.1 ± 1.8 | -0.47 |
| O21 | 1 | -7.5 ± 1.4 | 106.6 ± 6.1 | +0.07 |
| O22 | 1 | -1.1 ± 6.2 | 99.1 ± 1.0 | -0.11 |
| O23 | 1 | -9.2 ± 4.6 | 69.6 ± 8.5 | +0.25 |
| O24 | 1 | -2.0 ± 4.5 | 79.6 ± 0.7 | -0.13 |
| O25 | 1 | 8.9 ± 11.5 | 108.1 ± 8.6 | -0.82 |
| O26 | 1 | 0.6 ± 4.7 | 87.9 ± 7.5 | +0.04 |
| O27 | 1 | 0.8 ± 6.9 | 71.7 ± 5.4 | -0.45 |
| O28 | 1 | 15.3 ± 5.9 | 100.8 ± 6.7 | -0.48 |
| O29 | 1 | -1.7 ± 0.4 | 72.6 ± 0.9 | +0.32 |
| O30 | 1 | -11.0 ± 15.6 | 114.6 ± 23.4 | +0.19 |
| O31 | 1 | -12.5 ± 1.3 | 67.1 ± 1.2 | -0.38 |
| O32 | 1 | 12.2 ± 1.2 | 76.3 ± 6.7 | -0.35 |
| O33 | 1 | -2.0 ± 3.3 | 78.1 ± 8.0 | +0.33 |
| O34 | 1 | 0.7 ± 6.1 | 77.9 ± 3.8 | +0.06 |
| O35 | 1 | 2.4 ± 15.4 | 85.5 ± 26.3 | -0.64 |
| O36 | 1 | 0.3 ± 2.6 | 86.2 ± 4.2 | -0.05 |
| Se1 | 1 | 362.1 ± 2.3 | 156.4 ± 3.3 | -0.05 |
| Se2 | 1 | 362.2 ± 1.4 | 130.8 ± 5.2 | +0.04 |
| Se3 | 1 | 363.8 ± 1.8 | 134.5 ± 2.6 | -0.06 |
| Se4 | 1 | 364.6 ± 1.0 | 130.7 ± 0.1 | -0.03 |
| Se5 | 1 | 364.3 ± 1.3 | 135.1 ± 0.9 | +0.11 |
| Se6 | 1 | 360.4 ± 1.2 | 152.5 ± 5.8 | +0.08 |
| Se7 | 1 | 363.5 ± 1.1 | 184.2 ± 5.1 | -0.23 |
| Se8 | 1 | 359.7 ± 0.9 | 130.1 ± 5.0 | +0.16 |
| Se9 | 1 | 363.7 ± 0.3 | 152.4 ± 1.3 | -0.04 |
| Se10 | 1 | 384.8 ± 3.1 | 95.4 ± 2.4 | -0.04 |
| Se11 | 1 | 376.6 ± 4.3 | 111.1 ± 2.3 | -0.08 |
| Se12 | 1 | 365.0 ± 1.7 | 145.0 ± 3.5 | -0.09 |
| Sr1 | 1 | 3022.2 ± 0.2 | 58.7 ± 12.0 | +0.08 |
| Sr2 | 1 | 3015.4 ± 0.1 | 62.4 ± 8.8 | -0.06 |
| Sr3 | 1 | 3010.6 ± 1.0 | 72.6 ± 1.9 | +0.53 |
| Sr4 | 1 | 3015.6 ± 1.5 | 61.5 ± 5.6 | +0.69 |
| Ba1 | 1 | 5117.9 ± 2.3 | 140.1 ± 21.1 | +0.06 |
| Ba2 | 1 | 5162.9 ± 5.8 | 145.6 ± 16.2 | -0.17 |
| Ba3 | 1 | 5166.1 ± 0.7 | 151.0 ± 17.9 | -0.15 |
| Ba4 | 1 | 5167.3 ± 7.3 | 145.7 ± 32.0 | +0.24 |
| Ba5 | 1 | 5152.7 ± 3.1 | 178.8 ± 18.6 | -0.15 |
| Ba6 | 1 | 5174.8 ± 13.2 | 166.6 ± 28.2 | -0.19 |
| Pb1 | 1 | 8872.1 ± 5.4 | 227.8 ± 1.1 | +0.48 |
| Pb2 | 1 | 8811.1 ± 3.5 | 174.0 ± 1.1 | +0.73 |

### BaSeO3, a competing phase

Within 0.02 Å its space group is Pnma, and its cell of 20 atoms has these vectors in Å, which fix x, y and z: a₁ = (0.0000, 0.0000, -4.6883); a₂ = (0.0000, -5.6241, 0.0000); a₃ = (-12.9917, 0.0000, 0.0000). Each atom's number in VASP's tables for this cell (a supercell has its own), its site and its fractional coordinates are:

```
  1 O1    0.95822 0.51541 0.83860
  2 O1    0.95822 0.98459 0.83860
  3 O2    0.14137 0.75000 0.43998
  4 O2    0.35863 0.75000 0.93998
  5 O1    0.04178 0.48459 0.16140
  6 O1    0.54178 0.98459 0.33860
  7 O2    0.64138 0.25000 0.06002
  8 O1    0.54178 0.51541 0.33860
  9 O2    0.85862 0.25000 0.56002
 10 O1    0.04178 0.01541 0.16140
 11 O1    0.45822 0.48459 0.66140
 12 O1    0.45822 0.01541 0.66140
 13 Se1   0.50091 0.75000 0.42010
 14 Se1   0.00091 0.25000 0.07990
 15 Se1   0.99909 0.75000 0.92010
 16 Se1   0.49909 0.25000 0.57990
 17 Ba1   0.53731 0.75000 0.14599
 18 Ba1   0.96269 0.75000 0.64599
 19 Ba1   0.46269 0.25000 0.85401
 20 Ba1   0.03731 0.25000 0.35401
```

| Site | Atoms in the cell | Neighbours (within 1.2 times either atom's nearest, as they are or scaled by covalent radii, with no atom but hydrogen between; a cation among anions lists only those) |
| --- | --- | --- |
| O1 | 8 | 1 Se at 1.70 Å; 3 Ba at 2.77–2.83 Å |
| O2 | 4 | 1 Se at 1.71 Å; 3 Ba at 2.80–3.06 Å |
| Se1 | 4 | 3 O at 1.70 Å |
| Ba1 | 4 | 9 O at 2.77–3.06 Å |

The main mesh makes the crystal repeat after at least 28.1 Å, with 105 k-points. On it r²SCAN-L's least direct gap is 4.30 eV. VASP's susceptibility, in 10⁻⁶ cm³ per mole of cells, and its tensors, in ppm, are:

```
Approximate magnetic susceptibility, vGv (10^-6 cm^3/mole)
     1       -167.443570          0.000000          0.000000
     2          0.000000       -177.629897          0.000000
     3          0.000000          0.000000       -169.899613

CSA tensor (J. Mason, Solid State Nucl. Magn. Reson. 2, 285 (1993))
  for chemical shielding  (including the isotropic core contribution)
  BDIR labels direction of applied magnetic field (i.e. B0)
  For BDIR==1, B0 along x-axis, etc.
  Induced field listed along cartesian directions for each BDIR
 ------------------------------------------------------------------------------------------
                 EXCLUDING G=0 CONTRIBUTION              INCLUDING G=0 CONTRIBUTION
 ------------------------------------------------------------------------------------------
  ion  BDIR            X           Y           Z                X           Y           Z
          (   iso_shield        span        skew ) (   iso_shield        span        skew )
 ------------------------------------------------------------------------------------------
    1     1     -20.4791    -12.6204     14.6473         -10.3604    -12.6204     14.6473
          2       2.8852    -39.6907    -24.7137           2.8852    -29.2354    -24.7137
          3      24.2133    -31.9204      8.2057          24.2133    -31.9204     18.3001
          (     -17.3214     82.5072      0.3807 ) (      -7.0986     82.2801      0.3846 )
    2     1     -20.4791     12.6204     14.6473         -10.3604     12.6204     14.6473
          2      -2.8852    -39.6907     24.7137          -2.8852    -29.2354     24.7137
          3      24.2133     31.9204      8.2057          24.2133     31.9204     18.3001
          (     -17.3214     82.5072      0.3807 ) (      -7.0986     82.2801      0.3846 )
    3     1     -19.7157      0.0000     -8.5944          -9.5970      0.0000     -8.5944
          2       0.0000     23.6156     -0.0000           0.0000     34.0708     -0.0000
          3      35.1946     -0.0000    -22.6934          35.1946     -0.0000    -12.5990
          (      -6.2645     58.2033      0.0802 ) (       3.9583     58.5533      0.0857 )
    4     1     -19.7157      0.0000      8.5944          -9.5970      0.0000      8.5944
          2       0.0000     23.6156     -0.0000           0.0000     34.0708     -0.0000
          3     -35.1946      0.0000    -22.6934         -35.1946      0.0000    -12.5990
          (      -6.2645     58.2033      0.0802 ) (       3.9583     58.5533      0.0857 )
    5     1     -20.4791    -12.6204     14.6473         -10.3604    -12.6204     14.6473
          2       2.8852    -39.6907    -24.7137           2.8852    -29.2354    -24.7137
          3      24.2133    -31.9204      8.2057          24.2133    -31.9204     18.3001
          (     -17.3214     82.5072      0.3807 ) (      -7.0986     82.2801      0.3846 )
    6     1     -20.4791     12.6204    -14.6473         -10.3604     12.6204    -14.6473
          2      -2.8852    -39.6907    -24.7137          -2.8852    -29.2354    -24.7137
          3     -24.2133    -31.9204      8.2057         -24.2133    -31.9204     18.3001
          (     -17.3214     82.5072      0.3807 ) (      -7.0986     82.2801      0.3846 )
    7     1     -19.7157     -0.0000      8.5944          -9.5970     -0.0000      8.5944
          2       0.0000     23.6156     -0.0000           0.0000     34.0708     -0.0000
          3     -35.1946      0.0000    -22.6934         -35.1946      0.0000    -12.5990
          (      -6.2645     58.2033      0.0802 ) (       3.9583     58.5533      0.0857 )
    8     1     -20.4791    -12.6204    -14.6473         -10.3604    -12.6204    -14.6473
          2       2.8852    -39.6907     24.7137           2.8852    -29.2354     24.7137
          3     -24.2133     31.9204      8.2057         -24.2133     31.9204     18.3001
          (     -17.3214     82.5072      0.3807 ) (      -7.0986     82.2801      0.3846 )
    9     1     -19.7157     -0.0000     -8.5944          -9.5970     -0.0000     -8.5944
          2       0.0000     23.6156     -0.0000           0.0000     34.0708     -0.0000
          3      35.1946     -0.0000    -22.6934          35.1946     -0.0000    -12.5990
          (      -6.2645     58.2033      0.0802 ) (       3.9583     58.5533      0.0857 )
   10     1     -20.4791     12.6204     14.6473         -10.3604     12.6204     14.6473
          2      -2.8852    -39.6907     24.7137          -2.8852    -29.2354     24.7137
          3      24.2133     31.9204      8.2057          24.2133     31.9204     18.3001
          (     -17.3214     82.5072      0.3807 ) (      -7.0986     82.2801      0.3846 )
   11     1     -20.4791    -12.6204    -14.6473         -10.3604    -12.6204    -14.6473
          2       2.8852    -39.6907     24.7137           2.8852    -29.2354     24.7137
          3     -24.2133     31.9204      8.2057         -24.2133     31.9204     18.3001
          (     -17.3214     82.5072      0.3807 ) (      -7.0986     82.2801      0.3846 )
   12     1     -20.4791     12.6204    -14.6473         -10.3604     12.6204    -14.6473
          2      -2.8852    -39.6907    -24.7137          -2.8852    -29.2354    -24.7137
          3     -24.2133    -31.9204      8.2057         -24.2133    -31.9204     18.3001
          (     -17.3214     82.5072      0.3807 ) (      -7.0986     82.2801      0.3846 )
   13     1     340.3833     -0.0000     59.8025         350.5021     -0.0000     59.8025
          2       0.0000    365.0737     -0.0000           0.0000    375.5290     -0.0000
          3      44.7249      0.0000    378.3638          44.7249      0.0000    388.4583
          (     361.2736    111.2137     -0.1025 ) (     371.4964    111.2055     -0.1088 )
   14     1     340.3833     -0.0000    -59.8025         350.5021     -0.0000    -59.8025
          2       0.0000    365.0737      0.0000           0.0000    375.5290      0.0000
          3     -44.7249     -0.0000    378.3638         -44.7249     -0.0000    388.4583
          (     361.2736    111.2137     -0.1025 ) (     371.4964    111.2055     -0.1088 )
   15     1     340.3833     -0.0000    -59.8025         350.5021     -0.0000    -59.8025
          2       0.0000    365.0737      0.0000           0.0000    375.5290      0.0000
          3     -44.7249     -0.0000    378.3638         -44.7249     -0.0000    388.4583
          (     361.2736    111.2137     -0.1025 ) (     371.4964    111.2055     -0.1088 )
   16     1     340.3833     -0.0000     59.8025         350.5021     -0.0000     59.8025
          2       0.0000    365.0737     -0.0000           0.0000    375.5290     -0.0000
          3      44.7249      0.0000    378.3638          44.7249      0.0000    388.4583
          (     361.2736    111.2137     -0.1025 ) (     371.4964    111.2055     -0.1088 )
   17     1    5214.9676      0.0000     91.8036        5225.0863      0.0000     91.8036
          2       0.0000   5186.5243     -0.0000           0.0000   5196.9795     -0.0000
          3      17.6760      0.0000   5151.5695          17.6760      0.0000   5161.6640
          (    5184.3538    126.5113     -0.0515 ) (    5194.5766    126.5234     -0.0570 )
   18     1    5214.9676      0.0000    -91.8036        5225.0863      0.0000    -91.8036
          2      -0.0000   5186.5243      0.0000          -0.0000   5196.9795      0.0000
          3     -17.6760     -0.0000   5151.5695         -17.6760     -0.0000   5161.6640
          (    5184.3538    126.5113     -0.0515 ) (    5194.5766    126.5234     -0.0570 )
   19     1    5214.9676     -0.0000     91.8036        5225.0863     -0.0000     91.8036
          2       0.0000   5186.5243     -0.0000           0.0000   5196.9795     -0.0000
          3      17.6760      0.0000   5151.5695          17.6760      0.0000   5161.6640
          (    5184.3538    126.5113     -0.0515 ) (    5194.5766    126.5234     -0.0570 )
   20     1    5214.9676     -0.0000    -91.8036        5225.0863     -0.0000    -91.8036
          2       0.0000   5186.5243      0.0000           0.0000   5196.9795      0.0000
          3     -17.6760      0.0000   5151.5695         -17.6760      0.0000   5161.6640
          (    5184.3538    126.5113     -0.0515 ) (    5194.5766    126.5234     -0.0570 )
```

The susceptibility's mean is -171.7. For a cell of 342.6 Å³ that is -0.832×10⁻⁶ by volume, so the sample's own field adds −(8π/3) × (-0.832) = 6.97 ppm. Atom 1's tensor without that term has the diagonal -20.48, -39.69, 8.21, whose mean is -17.32. With the term, and averaged over like atoms, O1 has -10.35 ppm. Like atoms differ by at most 0.00 ppm before they are averaged.

| Site | σ₁₁ | σ₂₂ | σ₃₃ | Isotropic |
| --- | --- | --- | --- | --- |
| O1 | -46.2 | -21.0 | 36.1 | -10.4 |
| O2 | -27.7 | -1.0 | 30.8 | 0.7 |
| Se1 | 310.6 | 372.3 | 421.8 | 368.2 |
| Ba1 | 5126.9 | 5193.7 | 5253.3 | 5191.3 |

The coarser mesh makes the crystal repeat after at least 22.5 Å, with 40 k-points. On it r²SCAN-L's least direct gap is 4.34 eV. VASP's susceptibility, in 10⁻⁶ cm³ per mole of cells, and its tensors, in ppm, are:

```
Approximate magnetic susceptibility, vGv (10^-6 cm^3/mole)
     1       -168.109661          0.000000          0.000000
     2          0.000000       -177.355967          0.000000
     3          0.000000          0.000000       -170.292325

CSA tensor (J. Mason, Solid State Nucl. Magn. Reson. 2, 285 (1993))
  for chemical shielding  (including the isotropic core contribution)
  BDIR labels direction of applied magnetic field (i.e. B0)
  For BDIR==1, B0 along x-axis, etc.
  Induced field listed along cartesian directions for each BDIR
 ------------------------------------------------------------------------------------------
                 EXCLUDING G=0 CONTRIBUTION              INCLUDING G=0 CONTRIBUTION
 ------------------------------------------------------------------------------------------
  ion  BDIR            X           Y           Z                X           Y           Z
          (   iso_shield        span        skew ) (   iso_shield        span        skew )
 ------------------------------------------------------------------------------------------
    1     1     -20.3283    -12.4380     14.6632         -10.1775    -12.4380     14.6632
          2       2.8286    -39.8529    -24.7215           2.8286    -29.4058    -24.7215
          3      24.2220    -31.9134      8.2946          24.2220    -31.9134     18.4084
          (     -17.2955     82.6826      0.3755 ) (      -7.0583     82.4737      0.3788 )
    2     1     -20.3283     12.4380     14.6632         -10.1775     12.4380     14.6632
          2      -2.8286    -39.8529     24.7215          -2.8286    -29.4058     24.7215
          3      24.2220     31.9134      8.2946          24.2220     31.9134     18.4084
          (     -17.2955     82.6826      0.3755 ) (      -7.0583     82.4737      0.3788 )
    3     1     -19.7426     -0.0000     -8.4488          -9.5918     -0.0000     -8.4488
          2      -0.0000     23.6525      0.0000          -0.0000     34.0996      0.0000
          3      35.2089      0.0000    -22.6866          35.2089      0.0000    -12.5728
          (      -6.2589     58.3279      0.0769 ) (       3.9783     58.6448      0.0817 )
    4     1     -19.7426      0.0000      8.4488          -9.5918      0.0000      8.4488
          2       0.0000     23.6525     -0.0000           0.0000     34.0996     -0.0000
          3     -35.2089     -0.0000    -22.6866         -35.2089     -0.0000    -12.5728
          (      -6.2589     58.3279      0.0769 ) (       3.9783     58.6448      0.0817 )
    5     1     -20.3283    -12.4380     14.6632         -10.1775    -12.4380     14.6632
          2       2.8286    -39.8529    -24.7215           2.8286    -29.4058    -24.7215
          3      24.2220    -31.9134      8.2946          24.2220    -31.9134     18.4084
          (     -17.2955     82.6826      0.3755 ) (      -7.0583     82.4737      0.3788 )
    6     1     -20.3283     12.4380    -14.6632         -10.1775     12.4380    -14.6632
          2      -2.8286    -39.8529    -24.7215          -2.8286    -29.4058    -24.7215
          3     -24.2220    -31.9134      8.2946         -24.2220    -31.9134     18.4084
          (     -17.2955     82.6826      0.3755 ) (      -7.0583     82.4737      0.3788 )
    7     1     -19.7426     -0.0000      8.4488          -9.5918     -0.0000      8.4488
          2      -0.0000     23.6525     -0.0000          -0.0000     34.0996     -0.0000
          3     -35.2089      0.0000    -22.6866         -35.2089      0.0000    -12.5728
          (      -6.2589     58.3279      0.0769 ) (       3.9783     58.6448      0.0817 )
    8     1     -20.3283    -12.4380    -14.6632         -10.1775    -12.4380    -14.6632
          2       2.8286    -39.8529     24.7215           2.8286    -29.4058     24.7215
          3     -24.2220     31.9134      8.2946         -24.2220     31.9134     18.4084
          (     -17.2955     82.6826      0.3755 ) (      -7.0583     82.4737      0.3788 )
    9     1     -19.7426     -0.0000     -8.4488          -9.5918     -0.0000     -8.4488
          2       0.0000     23.6525      0.0000           0.0000     34.0996      0.0000
          3      35.2089      0.0000    -22.6866          35.2089      0.0000    -12.5728
          (      -6.2589     58.3279      0.0769 ) (       3.9783     58.6448      0.0817 )
   10     1     -20.3283     12.4380     14.6632         -10.1775     12.4380     14.6632
          2      -2.8286    -39.8529     24.7215          -2.8286    -29.4058     24.7215
          3      24.2220     31.9134      8.2946          24.2220     31.9134     18.4084
          (     -17.2955     82.6826      0.3755 ) (      -7.0583     82.4737      0.3788 )
   11     1     -20.3283    -12.4380    -14.6632         -10.1775    -12.4380    -14.6632
          2       2.8286    -39.8529     24.7215           2.8286    -29.4058     24.7215
          3     -24.2220     31.9134      8.2946         -24.2220     31.9134     18.4084
          (     -17.2955     82.6826      0.3755 ) (      -7.0583     82.4737      0.3788 )
   12     1     -20.3283     12.4380    -14.6632         -10.1775     12.4380    -14.6632
          2      -2.8286    -39.8529    -24.7215          -2.8286    -29.4058    -24.7215
          3     -24.2220    -31.9134      8.2946         -24.2220    -31.9134     18.4084
          (     -17.2955     82.6826      0.3755 ) (      -7.0583     82.4737      0.3788 )
   13     1     340.1273      0.0000     59.8065         350.2781      0.0000     59.8065
          2      -0.0000    365.0149     -0.0000          -0.0000    375.4621     -0.0000
          3      44.7714      0.0000    378.5760          44.7714      0.0000    388.6898
          (     361.2394    111.4219     -0.1017 ) (     371.4766    111.4091     -0.1073 )
   14     1     340.1273      0.0000    -59.8065         350.2781      0.0000    -59.8065
          2       0.0000    365.0149      0.0000           0.0000    375.4621      0.0000
          3     -44.7714      0.0000    378.5760         -44.7714      0.0000    388.6898
          (     361.2394    111.4219     -0.1017 ) (     371.4766    111.4091     -0.1073 )
   15     1     340.1273      0.0000    -59.8065         350.2781      0.0000    -59.8065
          2       0.0000    365.0149     -0.0000           0.0000    375.4621     -0.0000
          3     -44.7714     -0.0000    378.5760         -44.7714     -0.0000    388.6898
          (     361.2394    111.4219     -0.1017 ) (     371.4766    111.4091     -0.1073 )
   16     1     340.1273      0.0000     59.8065         350.2781      0.0000     59.8065
          2       0.0000    365.0149      0.0000           0.0000    375.4621      0.0000
          3      44.7714      0.0000    378.5760          44.7714      0.0000    388.6898
          (     361.2394    111.4219     -0.1017 ) (     371.4766    111.4091     -0.1073 )
   17     1    5214.5232     -0.0000     91.9188        5224.6740     -0.0000     91.9188
          2      -0.0000   5186.5699      0.0000          -0.0000   5197.0171      0.0000
          3      17.7033      0.0000   5151.6036          17.7033      0.0000   5161.7173
          (    5184.2322    126.3958     -0.0555 ) (    5194.4695    126.4142     -0.0605 )
   18     1    5214.5232      0.0000    -91.9188        5224.6740      0.0000    -91.9188
          2       0.0000   5186.5699     -0.0000           0.0000   5197.0171     -0.0000
          3     -17.7033      0.0000   5151.6036         -17.7033      0.0000   5161.7173
          (    5184.2322    126.3958     -0.0555 ) (    5194.4695    126.4142     -0.0605 )
   19     1    5214.5232     -0.0000     91.9188        5224.6740     -0.0000     91.9188
          2       0.0000   5186.5699      0.0000           0.0000   5197.0171      0.0000
          3      17.7033      0.0000   5151.6036          17.7033      0.0000   5161.7173
          (    5184.2322    126.3958     -0.0555 ) (    5194.4695    126.4142     -0.0605 )
   20     1    5214.5232      0.0000    -91.9188        5224.6740      0.0000    -91.9188
          2      -0.0000   5186.5699     -0.0000          -0.0000   5197.0171     -0.0000
          3     -17.7033      0.0000   5151.6036         -17.7033      0.0000   5161.7173
          (    5184.2322    126.3958     -0.0555 ) (    5194.4695    126.4142     -0.0605 )
```

The susceptibility's mean is -171.9. For a cell of 342.6 Å³ that is -0.833×10⁻⁶ by volume, so the sample's own field adds −(8π/3) × (-0.833) = 6.98 ppm. Atom 1's tensor without that term has the diagonal -20.33, -39.85, 8.29, whose mean is -17.30. With the term, and averaged over like atoms, O1 has -10.31 ppm. Like atoms differ by at most 0.00 ppm before they are averaged.

| Site | σ₁₁ | σ₂₂ | σ₃₃ | Isotropic |
| --- | --- | --- | --- | --- |
| O1 | -46.3 | -20.8 | 36.2 | -10.3 |
| O2 | -27.8 | -0.9 | 30.9 | 0.7 |
| Se1 | 310.5 | 372.2 | 421.9 | 368.2 |
| Ba1 | 5126.8 | 5193.8 | 5253.1 | 5191.2 |

| Site | Atoms | Isotropic shielding (ppm) | Span (ppm) | Skew |
| --- | --- | --- | --- | --- |
| O1 | 8 | -10.4 ± <0.1 | 82.3 ± 0.2 | +0.39 |
| O2 | 4 | 0.7 ± <0.1 | 58.6 ± 0.1 | +0.09 |
| Se1 | 4 | 368.2 ± <0.1 | 111.2 ± 0.2 | -0.11 |
| Ba1 | 4 | 5191.3 ± 0.1 | 126.5 ± 0.1 | -0.06 |

### SrSeO3, a competing phase

Within 0.02 Å its space group is P21/m, and its cell of 10 atoms has these vectors in Å, which fix x, y and z: a₁ = (4.4522, 0.0000, 0.0000); a₂ = (0.0000, 5.4410, 0.0000); a₃ = (-1.8828, 0.0000, 6.1970). Each atom's number in VASP's tables for this cell (a supercell has its own), its site and its fractional coordinates are:

```
  1 O1    0.82034 0.99133 0.67060
  2 O1    0.17966 0.49133 0.32940
  3 O1    0.17966 0.00867 0.32940
  4 O1    0.82034 0.50867 0.67060
  5 O2    0.32805 0.75000 0.88761
  6 O2    0.67195 0.25000 0.11239
  7 Se1   0.06819 0.25000 0.15640
  8 Se1   0.93181 0.75000 0.84360
  9 Sr1   0.34220 0.25000 0.70090
 10 Sr1   0.65780 0.75000 0.29910
```

| Site | Atoms in the cell | Neighbours (within 1.2 times either atom's nearest, as they are or scaled by covalent radii, with no atom but hydrogen between; a cation among anions lists only those) |
| --- | --- | --- |
| O1 | 4 | 1 Se at 1.70 Å; 3 Sr at 2.61–2.67 Å |
| O2 | 2 | 1 Se at 1.70 Å; 3 Sr at 2.64–2.99 Å |
| Se1 | 2 | 3 O at 1.70 Å |
| Sr1 | 2 | 9 O at 2.61–2.99 Å |

The main mesh makes the crystal repeat after at least 31.2 Å, with 210 k-points. On it r²SCAN-L's least direct gap is 3.93 eV. VASP's susceptibility, in 10⁻⁶ cm³ per mole of cells, and its tensors, in ppm, are:

```
Approximate magnetic susceptibility, vGv (10^-6 cm^3/mole)
     1        -83.254143          0.000000         -2.544821
     2          0.000000        -85.726917          0.000000
     3         -2.551158          0.000000        -81.675405

CSA tensor (J. Mason, Solid State Nucl. Magn. Reson. 2, 285 (1993))
  for chemical shielding  (including the isotropic core contribution)
  BDIR labels direction of applied magnetic field (i.e. B0)
  For BDIR==1, B0 along x-axis, etc.
  Induced field listed along cartesian directions for each BDIR
 ------------------------------------------------------------------------------------------
                 EXCLUDING G=0 CONTRIBUTION              INCLUDING G=0 CONTRIBUTION
 ------------------------------------------------------------------------------------------
  ion  BDIR            X           Y           Z                X           Y           Z
          (   iso_shield        span        skew ) (   iso_shield        span        skew )
 ------------------------------------------------------------------------------------------
    1     1      18.1566     28.3486     25.0716          28.5613     28.3486     25.2513
          2      25.1007      6.7510    -21.4574          25.1007     17.3189    -21.4574
          3      23.8460    -11.0891     17.3315          23.8152    -11.0891     27.6760
          (      14.0797     76.4315     -0.5684 ) (      24.5187     76.4903     -0.5680 )
    2     1      18.1566    -28.3486     25.0716          28.5613    -28.3486     25.2513
          2     -25.1007      6.7510     21.4574         -25.1007     17.3189     21.4574
          3      23.8460     11.0891     17.3315          23.8152     11.0891     27.6760
          (      14.0797     76.4315     -0.5684 ) (      24.5187     76.4903     -0.5680 )
    3     1      18.1566     28.3486     25.0716          28.5613     28.3486     25.2513
          2      25.1007      6.7510    -21.4574          25.1007     17.3189    -21.4574
          3      23.8460    -11.0891     17.3315          23.8152    -11.0891     27.6760
          (      14.0797     76.4315     -0.5684 ) (      24.5187     76.4903     -0.5680 )
    4     1      18.1566    -28.3486     25.0716          28.5613    -28.3486     25.2513
          2     -25.1007      6.7510     21.4574         -25.1007     17.3189     21.4574
          3      23.8460     11.0891     17.3315          23.8152     11.0891     27.6760
          (      14.0797     76.4315     -0.5684 ) (      24.5187     76.4903     -0.5680 )
    5     1      34.9122      0.0000    -17.7381          45.3169      0.0000    -17.5584
          2       0.0000     50.3840     -0.0000           0.0000     60.9519     -0.0000
          3      -2.9418      0.0000    -28.3181          -2.9726      0.0000    -17.9736
          (      18.9927     80.3500     -0.6559 ) (      29.4317     80.5489     -0.6521 )
    6     1      34.9122      0.0000    -17.7381          45.3169      0.0000    -17.5584
          2       0.0000     50.3840     -0.0000           0.0000     60.9519     -0.0000
          3      -2.9418      0.0000    -28.3181          -2.9726      0.0000    -17.9736
          (      18.9927     80.3500     -0.6559 ) (      29.4317     80.5489     -0.6521 )
    7     1     395.5165      0.0000    -47.7740         405.9212      0.0000    -47.5943
          2       0.0000    371.4136      0.0000           0.0000    381.9815      0.0000
          3     -74.8409      0.0000    336.2008         -74.8717      0.0000    346.5453
          (     367.7103    136.2085     -0.0816 ) (     378.1493    136.1008     -0.0845 )
    8     1     395.5165      0.0000    -47.7740         405.9212      0.0000    -47.5943
          2       0.0000    371.4136      0.0000           0.0000    381.9815      0.0000
          3     -74.8409      0.0000    336.2008         -74.8717      0.0000    346.5453
          (     367.7103    136.2085     -0.0816 ) (     378.1493    136.1008     -0.0845 )
    9     1    2979.7221      0.0000     27.8015        2990.1268      0.0000     27.9812
          2      -0.0000   2988.1560     -0.0000          -0.0000   2998.7239     -0.0000
          3      31.7766      0.0000   3032.0772          31.7457      0.0000   3042.4217
          (    2999.9851     79.3133      0.4474 ) (    3010.4241     79.3856      0.4422 )
   10     1    2979.7221      0.0000     27.8015        2990.1268      0.0000     27.9812
          2      -0.0000   2988.1560     -0.0000          -0.0000   2998.7239     -0.0000
          3      31.7766      0.0000   3032.0772          31.7457      0.0000   3042.4217
          (    2999.9851     79.3133      0.4474 ) (    3010.4241     79.3856      0.4422 )
```

The susceptibility's mean is -83.6. For a cell of 150.1 Å³ that is -0.924×10⁻⁶ by volume, so the sample's own field adds −(8π/3) × (-0.924) = 7.74 ppm. Atom 1's tensor without that term has the diagonal 18.16, 6.75, 17.33, whose mean is 14.08. With the term, and averaged over like atoms, O1 has 21.82 ppm. Like atoms differ by at most 0.00 ppm before they are averaged.

| Site | σ₁₁ | σ₂₂ | σ₃₃ | Isotropic |
| --- | --- | --- | --- | --- |
| O1 | -23.8 | 36.3 | 52.9 | 21.8 |
| O2 | -22.3 | 44.2 | 58.3 | 26.7 |
| Se1 | 305.6 | 379.4 | 441.4 | 375.5 |
| Sr1 | 2973.8 | 2996.1 | 3053.3 | 3007.7 |

The coarser mesh makes the crystal repeat after at least 21.8 Å, with 80 k-points. On it r²SCAN-L's least direct gap is 4.03 eV. VASP's susceptibility, in 10⁻⁶ cm³ per mole of cells, and its tensors, in ppm, are:

```
Approximate magnetic susceptibility, vGv (10^-6 cm^3/mole)
     1        -83.169620          0.000000         -2.534746
     2          0.000000        -86.004694          0.000000
     3         -2.622254          0.000000        -81.832072

CSA tensor (J. Mason, Solid State Nucl. Magn. Reson. 2, 285 (1993))
  for chemical shielding  (including the isotropic core contribution)
  BDIR labels direction of applied magnetic field (i.e. B0)
  For BDIR==1, B0 along x-axis, etc.
  Induced field listed along cartesian directions for each BDIR
 ------------------------------------------------------------------------------------------
                 EXCLUDING G=0 CONTRIBUTION              INCLUDING G=0 CONTRIBUTION
 ------------------------------------------------------------------------------------------
  ion  BDIR            X           Y           Z                X           Y           Z
          (   iso_shield        span        skew ) (   iso_shield        span        skew )
 ------------------------------------------------------------------------------------------
    1     1      18.3060     28.3524     25.0628          28.7058     28.3524     25.2397
          2      25.1172      6.2662    -21.2373          25.1172     16.8719    -21.2373
          3      23.8755    -11.5254     17.6011          23.8527    -11.5254     27.9646
          (      14.0578     76.6719     -0.5676 ) (      24.5141     76.7199     -0.5677 )
    2     1      18.3060    -28.3524     25.0628          28.7058    -28.3524     25.2397
          2     -25.1172      6.2662     21.2373         -25.1172     16.8719     21.2373
          3      23.8755     11.5254     17.6011          23.8527     11.5254     27.9646
          (      14.0578     76.6719     -0.5676 ) (      24.5141     76.7199     -0.5677 )
    3     1      18.3060     28.3524     25.0628          28.7058     28.3524     25.2397
          2      25.1172      6.2662    -21.2373          25.1172     16.8719    -21.2373
          3      23.8755    -11.5254     17.6011          23.8527    -11.5254     27.9646
          (      14.0578     76.6719     -0.5676 ) (      24.5141     76.7199     -0.5677 )
    4     1      18.3060    -28.3524     25.0628          28.7058    -28.3524     25.2397
          2     -25.1172      6.2662     21.2373         -25.1172     16.8719     21.2373
          3      23.8755     11.5254     17.6011          23.8527     11.5254     27.9646
          (      14.0578     76.6719     -0.5676 ) (      24.5141     76.7199     -0.5677 )
    5     1      34.9342      0.0000    -17.7333          45.3341      0.0000    -17.5565
          2       0.0000     50.3275      0.0000           0.0000     60.9333      0.0000
          3      -3.1997      0.0000    -28.5589          -3.2225      0.0000    -18.1954
          (      18.9009     80.5673     -0.6596 ) (      29.3573     80.7846     -0.6548 )
    6     1      34.9342      0.0000    -17.7333          45.3341      0.0000    -17.5565
          2       0.0000     50.3275      0.0000           0.0000     60.9333      0.0000
          3      -3.1997      0.0000    -28.5589          -3.2225      0.0000    -18.1954
          (      18.9009     80.5673     -0.6596 ) (      29.3573     80.7846     -0.6548 )
    7     1     395.8320      0.0000    -47.8308         406.2318      0.0000    -47.6540
          2       0.0000    371.3762     -0.0000           0.0000    381.9820     -0.0000
          3     -74.7467      0.0000    335.5476         -74.7696      0.0000    345.9111
          (     367.5853    136.5996     -0.0833 ) (     378.0416    136.4776     -0.0866 )
    8     1     395.8320      0.0000    -47.8308         406.2318      0.0000    -47.6540
          2       0.0000    371.3762     -0.0000           0.0000    381.9820     -0.0000
          3     -74.7467      0.0000    335.5476         -74.7696      0.0000    345.9111
          (     367.5853    136.5996     -0.0833 ) (     378.0416    136.4776     -0.0866 )
    9     1    2979.5524      0.0000     27.7918        2989.9522      0.0000     27.9686
          2       0.0000   2988.3832      0.0000           0.0000   2998.9889      0.0000
          3      31.8544      0.0000   3031.5202          31.8315      0.0000   3041.8837
          (    2999.8186     79.1095      0.4337 ) (    3010.2750     79.2018      0.4275 )
   10     1    2979.5524      0.0000     27.7918        2989.9522      0.0000     27.9686
          2       0.0000   2988.3832      0.0000           0.0000   2998.9889      0.0000
          3      31.8544      0.0000   3031.5202          31.8315      0.0000   3041.8837
          (    2999.8186     79.1095      0.4337 ) (    3010.2750     79.2018      0.4275 )
```

The susceptibility's mean is -83.7. For a cell of 150.1 Å³ that is -0.925×10⁻⁶ by volume, so the sample's own field adds −(8π/3) × (-0.925) = 7.75 ppm. Atom 1's tensor without that term has the diagonal 18.31, 6.27, 17.60, whose mean is 14.06. With the term, and averaged over like atoms, O1 has 21.81 ppm. Like atoms differ by at most 0.00 ppm before they are averaged.

| Site | σ₁₁ | σ₂₂ | σ₃₃ | Isotropic |
| --- | --- | --- | --- | --- |
| O1 | -23.9 | 36.3 | 53.0 | 21.8 |
| O2 | -22.6 | 44.2 | 58.3 | 26.7 |
| Se1 | 305.2 | 379.3 | 441.4 | 375.3 |
| Sr1 | 2973.5 | 2996.4 | 3052.9 | 3007.6 |

| Site | Atoms | Isotropic shielding (ppm) | Span (ppm) | Skew |
| --- | --- | --- | --- | --- |
| O1 | 4 | 21.8 ± <0.1 | 76.7 ± 0.2 | -0.57 |
| O2 | 2 | 26.7 ± 0.1 | 80.6 ± 0.2 | -0.65 |
| Se1 | 2 | 375.5 ± 0.1 | 135.8 ± 0.4 | -0.09 |
| Sr1 | 2 | 3007.7 ± 0.2 | 79.6 ± 0.2 | +0.44 |

### PbSeO3, a competing phase

Within 0.02 Å its space group is P21/m, and its cell of 10 atoms has these vectors in Å, which fix x, y and z: a₁ = (4.5351, 0.0000, 0.0000); a₂ = (0.0000, 5.4901, 0.0000); a₃ = (-1.8255, 0.0000, 6.2601). Each atom's number in VASP's tables for this cell (a supercell has its own), its site and its fractional coordinates are:

```
  1 O1    0.70220 0.98764 0.83452
  2 O1    0.29780 0.48764 0.16548
  3 O1    0.29780 0.01236 0.16548
  4 O1    0.70220 0.51236 0.83452
  5 O2    0.20138 0.75000 0.62351
  6 O2    0.79862 0.25000 0.37649
  7 Se1   0.41381 0.25000 0.33997
  8 Se1   0.58619 0.75000 0.66003
  9 Pb1   0.86130 0.75000 0.19965
 10 Pb1   0.13870 0.25000 0.80035
```

| Site | Atoms in the cell | Neighbours (within 1.2 times either atom's nearest, as they are or scaled by covalent radii, with no atom but hydrogen between; a cation among anions lists only those) |
| --- | --- | --- |
| O1 | 4 | 1 Se at 1.71 Å; 3 Pb at 2.51–2.89 Å |
| O2 | 2 | 1 Se at 1.69 Å; 1 Pb at 2.76 Å |
| Se1 | 2 | 3 O at 1.69–1.71 Å |
| Pb1 | 2 | 7 O at 2.51–2.89 Å |

The main mesh makes the crystal repeat after at least 31.7 Å, with 210 k-points. On it r²SCAN-L's least direct gap is 3.44 eV. VASP's susceptibility, in 10⁻⁶ cm³ per mole of cells, and its tensors, in ppm, are:

```
Approximate magnetic susceptibility, vGv (10^-6 cm^3/mole)
     1        -74.927587          0.000000         -2.463501
     2          0.000000        -83.574671          0.000000
     3         -2.450871          0.000000        -79.787425

CSA tensor (J. Mason, Solid State Nucl. Magn. Reson. 2, 285 (1993))
  for chemical shielding  (including the isotropic core contribution)
  BDIR labels direction of applied magnetic field (i.e. B0)
  For BDIR==1, B0 along x-axis, etc.
  Induced field listed along cartesian directions for each BDIR
 ------------------------------------------------------------------------------------------
                 EXCLUDING G=0 CONTRIBUTION              INCLUDING G=0 CONTRIBUTION
 ------------------------------------------------------------------------------------------
  ion  BDIR            X           Y           Z                X           Y           Z
          (   iso_shield        span        skew ) (   iso_shield        span        skew )
 ------------------------------------------------------------------------------------------
    1     1     -21.4389    -50.3026     21.6439         -10.7695    -50.3026     21.8207
          2     -23.5399      6.4195     32.6673         -23.5399     17.9151     32.6673
          3      35.3609     34.5442     31.1670          35.3426     34.5442     42.4362
          (       5.3825    120.6071     -0.5458 ) (      16.5273    120.9715     -0.5434 )
    2     1     -21.4389     50.3026     21.6439         -10.7695     50.3026     21.8207
          2      23.5399      6.4195    -32.6673          23.5399     17.9151    -32.6673
          3      35.3609    -34.5442     31.1670          35.3426    -34.5442     42.4362
          (       5.3825    120.6071     -0.5458 ) (      16.5273    120.9715     -0.5434 )
    3     1     -21.4389    -50.3026     21.6439         -10.7695    -50.3026     21.8207
          2     -23.5399      6.4195     32.6673         -23.5399     17.9151     32.6673
          3      35.3609     34.5442     31.1670          35.3426     34.5442     42.4362
          (       5.3825    120.6071     -0.5458 ) (      16.5273    120.9715     -0.5434 )
    4     1     -21.4389     50.3026     21.6439         -10.7695     50.3026     21.8207
          2      23.5399      6.4195    -32.6673          23.5399     17.9151    -32.6673
          3      35.3609    -34.5442     31.1670          35.3426    -34.5442     42.4362
          (       5.3825    120.6071     -0.5458 ) (      16.5273    120.9715     -0.5434 )
    5     1      23.1104      0.0000    -12.1635          33.7798      0.0000    -11.9867
          2       0.0000     31.8949      0.0000           0.0000     43.3905      0.0000
          3     -39.3993      0.0000    -74.4639         -39.4175      0.0000    -63.1947
          (      -6.4862    112.7519     -0.9576 ) (       4.6585    112.9760     -0.9430 )
    6     1      23.1104      0.0000    -12.1635          33.7798      0.0000    -11.9867
          2       0.0000     31.8949      0.0000           0.0000     43.3905      0.0000
          3     -39.3993      0.0000    -74.4639         -39.4175      0.0000    -63.1947
          (      -6.4862    112.7519     -0.9576 ) (       4.6585    112.9760     -0.9430 )
    7     1     386.6334      0.0000    -94.6187         397.3028      0.0000    -94.4419
          2       0.0000    336.3587      0.0000           0.0000    347.8543      0.0000
          3    -107.8320     -0.0000    294.5416        -107.8503     -0.0000    305.8108
          (     339.1779    222.4122      0.0380 ) (     350.3227    222.0201      0.0334 )
    8     1     386.6334      0.0000    -94.6187         397.3028      0.0000    -94.4419
          2       0.0000    336.3587      0.0000           0.0000    347.8543      0.0000
          3    -107.8320     -0.0000    294.5416        -107.8503     -0.0000    305.8108
          (     339.1779    222.4122      0.0380 ) (     350.3227    222.0201      0.0334 )
    9     1    8694.3455     -0.0000    -61.7693        8705.0149     -0.0000    -61.5925
          2      -0.0000   8754.0428      0.0000          -0.0000   8765.5384      0.0000
          3     -32.2733      0.0000   8916.1257         -32.2916      0.0000   8927.3950
          (    8788.1713    240.8952      0.4250 ) (    8799.3161    241.3859      0.4198 )
   10     1    8694.3455     -0.0000    -61.7693        8705.0149     -0.0000    -61.5925
          2      -0.0000   8754.0428      0.0000          -0.0000   8765.5384      0.0000
          3     -32.2733      0.0000   8916.1257         -32.2916      0.0000   8927.3950
          (    8788.1713    240.8952      0.4250 ) (    8799.3161    241.3859      0.4198 )
```

The susceptibility's mean is -79.4. For a cell of 155.9 Å³ that is -0.846×10⁻⁶ by volume, so the sample's own field adds −(8π/3) × (-0.846) = 7.09 ppm. Atom 1's tensor without that term has the diagonal -21.44, 6.42, 31.17, whose mean is 5.38. With the term, and averaged over like atoms, O1 has 12.47 ppm. Like atoms differ by at most 0.00 ppm before they are averaged.

| Site | σ₁₁ | σ₂₂ | σ₃₃ | Isotropic |
| --- | --- | --- | --- | --- |
| O1 | -59.0 | 34.5 | 62.0 | 12.5 |
| O2 | -73.7 | 36.1 | 39.4 | 0.6 |
| Se1 | 236.6 | 343.8 | 458.4 | 346.3 |
| Pb1 | 8691.6 | 8761.5 | 8932.7 | 8795.3 |

The coarser mesh makes the crystal repeat after at least 22.7 Å, with 100 k-points. On it r²SCAN-L's least direct gap is 3.52 eV. VASP's susceptibility, in 10⁻⁶ cm³ per mole of cells, and its tensors, in ppm, are:

```
Approximate magnetic susceptibility, vGv (10^-6 cm^3/mole)
     1        -75.051233          0.000000         -1.985681
     2          0.000000        -83.496139          0.000000
     3         -2.109948          0.000000        -79.707542

CSA tensor (J. Mason, Solid State Nucl. Magn. Reson. 2, 285 (1993))
  for chemical shielding  (including the isotropic core contribution)
  BDIR labels direction of applied magnetic field (i.e. B0)
  For BDIR==1, B0 along x-axis, etc.
  Induced field listed along cartesian directions for each BDIR
 ------------------------------------------------------------------------------------------
                 EXCLUDING G=0 CONTRIBUTION              INCLUDING G=0 CONTRIBUTION
 ------------------------------------------------------------------------------------------
  ion  BDIR            X           Y           Z                X           Y           Z
          (   iso_shield        span        skew ) (   iso_shield        span        skew )
 ------------------------------------------------------------------------------------------
    1     1     -21.4395    -50.2615     21.6587         -10.7552    -50.2615     21.7806
          2     -23.4025      6.3229     32.8237         -23.4025     17.8123     32.8237
          3      35.4230     34.7606     31.9738          35.3591     34.7606     43.2345
          (       5.6191    121.2574     -0.5351 ) (      16.7639    121.5739     -0.5325 )
    2     1     -21.4395     50.2615     21.6587         -10.7552     50.2615     21.7806
          2      23.4025      6.3229    -32.8237          23.4025     17.8123    -32.8237
          3      35.4230    -34.7606     31.9738          35.3591    -34.7606     43.2345
          (       5.6191    121.2574     -0.5351 ) (      16.7639    121.5739     -0.5325 )
    3     1     -21.4395    -50.2615     21.6587         -10.7552    -50.2615     21.7806
          2     -23.4025      6.3229     32.8237         -23.4025     17.8123     32.8237
          3      35.4230     34.7606     31.9738          35.3591     34.7606     43.2345
          (       5.6191    121.2574     -0.5351 ) (      16.7639    121.5739     -0.5325 )
    4     1     -21.4395     50.2615     21.6587         -10.7552     50.2615     21.7806
          2      23.4025      6.3229    -32.8237          23.4025     17.8123    -32.8237
          3      35.4230    -34.7606     31.9738          35.3591    -34.7606     43.2345
          (       5.6191    121.2574     -0.5351 ) (      16.7639    121.5739     -0.5325 )
    5     1      23.1531      0.0000    -12.1719          33.8373      0.0000    -12.0500
          2       0.0000     31.7348      0.0000           0.0000     43.2243      0.0000
          3     -39.5541      0.0000    -74.3360         -39.6180      0.0000    -63.0753
          (      -6.4827    112.5071     -0.9619 ) (       4.6621    112.7560     -0.9480 )
    6     1      23.1531      0.0000    -12.1719          33.8373      0.0000    -12.0500
          2       0.0000     31.7348      0.0000           0.0000     43.2243      0.0000
          3     -39.5541      0.0000    -74.3360         -39.6180      0.0000    -63.0753
          (      -6.4827    112.5071     -0.9619 ) (       4.6621    112.7560     -0.9480 )
    7     1     386.5140      0.0000    -94.7414         397.1982      0.0000    -94.6195
          2       0.0000    336.3720      0.0000           0.0000    347.8614      0.0000
          3    -107.8601     -0.0000    294.8689        -107.9240     -0.0000    306.1296
          (     339.2516    222.3649      0.0389 ) (     350.3964    222.0751      0.0342 )
    8     1     386.5140      0.0000    -94.7414         397.1982      0.0000    -94.6195
          2       0.0000    336.3720      0.0000           0.0000    347.8614      0.0000
          3    -107.8601     -0.0000    294.8689        -107.9240     -0.0000    306.1296
          (     339.2516    222.3649      0.0389 ) (     350.3964    222.0751      0.0342 )
    9     1    8694.1705      0.0000    -61.8021        8704.8547      0.0000    -61.6803
          2      -0.0000   8755.3030      0.0000          -0.0000   8766.7924      0.0000
          3     -32.2458      0.0000   8915.3670         -32.3097      0.0000   8926.6277
          (    8788.2802    240.3599      0.4116 ) (    8799.4249    240.8679      0.4064 )
   10     1    8694.1705      0.0000    -61.8021        8704.8547      0.0000    -61.6803
          2      -0.0000   8755.3030      0.0000          -0.0000   8766.7924      0.0000
          3     -32.2458      0.0000   8915.3670         -32.3097      0.0000   8926.6277
          (    8788.2802    240.3599      0.4116 ) (    8799.4249    240.8679      0.4064 )
```

The susceptibility's mean is -79.4. For a cell of 155.9 Å³ that is -0.846×10⁻⁶ by volume, so the sample's own field adds −(8π/3) × (-0.846) = 7.09 ppm. Atom 1's tensor without that term has the diagonal -21.44, 6.32, 31.97, whose mean is 5.62. With the term, and averaged over like atoms, O1 has 12.71 ppm. Like atoms differ by at most 0.00 ppm before they are averaged.

| Site | σ₁₁ | σ₂₂ | σ₃₃ | Isotropic |
| --- | --- | --- | --- | --- |
| O1 | -58.9 | 34.4 | 62.7 | 12.7 |
| O2 | -73.6 | 36.2 | 39.2 | 0.6 |
| Se1 | 236.7 | 343.8 | 458.5 | 346.3 |
| Pb1 | 8691.4 | 8762.8 | 8932.0 | 8795.4 |

| Site | Atoms | Isotropic shielding (ppm) | Span (ppm) | Skew |
| --- | --- | --- | --- | --- |
| O1 | 4 | 12.5 ± 0.2 | 121.0 ± 0.6 | -0.55 |
| O2 | 2 | 0.6 ± <0.1 | 113.0 ± 0.2 | -0.94 |
| Se1 | 2 | 346.3 ± 0.1 | 221.8 ± <0.1 | +0.03 |
| Pb1 | 2 | 8795.3 ± 0.1 | 241.1 ± 0.5 | +0.42 |

### Shifts

O's mean shielding in BaSeO3 is -6.7 ppm, so O1 has a shift of -6.7 − (1.4) = -8.1 ppm. The others follow in the same way.

| Element | Reference | Its mean shielding (ppm) |
| --- | --- | --- |
| O | BaSeO3 | -6.7 |
| Se | BaSeO3 | 368.2 |
| Sr | SrSeO3 | 3007.7 |
| Ba | BaSeO3 | 5191.3 |
| Pb | PbSeO3 | 8795.3 |

| Phase | Site | Reference | Shift (ppm) |
| --- | --- | --- | --- |
| F1-1 | O1 | BaSeO3 | -8.1 ± 15.6 |
| F1-1 | O2 | BaSeO3 | -3.1 ± 2.7 |
| F1-1 | O3 | BaSeO3 | -24.9 ± 9.0 |
| F1-1 | O4 | BaSeO3 | -19.1 ± 6.1 |
| F1-1 | O5 | BaSeO3 | +1.4 ± 0.2 |
| F1-1 | O6 | BaSeO3 | -6.1 ± 2.7 |
| F1-1 | O7 | BaSeO3 | -19.5 ± 2.4 |
| F1-1 | O8 | BaSeO3 | -6.7 ± 0.6 |
| F1-1 | O9 | BaSeO3 | -2.5 ± 0.6 |
| F1-1 | O10 | BaSeO3 | -2.1 ± 1.6 |
| F1-1 | O11 | BaSeO3 | -20.3 ± 3.8 |
| F1-1 | O12 | BaSeO3 | -5.5 ± 4.5 |
| F1-1 | O13 | BaSeO3 | -17.5 ± 3.8 |
| F1-1 | O14 | BaSeO3 | -4.8 ± 3.4 |
| F1-1 | O15 | BaSeO3 | -13.6 ± 2.6 |
| F1-1 | O16 | BaSeO3 | -14.0 ± 2.9 |
| F1-1 | O17 | BaSeO3 | -4.9 ± 0.1 |
| F1-1 | O18 | BaSeO3 | -4.2 ± 1.7 |
| F1-1 | O19 | BaSeO3 | -20.2 ± 3.2 |
| F1-1 | O20 | BaSeO3 | -20.2 ± 4.2 |
| F1-1 | O21 | BaSeO3 | +2.6 ± 1.3 |
| F1-1 | O22 | BaSeO3 | -5.4 ± 4.4 |
| F1-1 | O23 | BaSeO3 | -16.6 ± 2.4 |
| F1-1 | O24 | BaSeO3 | -2.5 ± 1.9 |
| F1-1 | O25 | BaSeO3 | -20.0 ± 5.2 |
| F1-1 | O26 | BaSeO3 | +3.3 ± 17.0 |
| F1-1 | O27 | BaSeO3 | -19.0 ± 6.3 |
| F1-1 | O28 | BaSeO3 | -24.1 ± 8.6 |
| F1-1 | O29 | BaSeO3 | -4.5 ± 3.5 |
| F1-1 | O30 | BaSeO3 | +1.0 ± 16.6 |
| F1-1 | O31 | BaSeO3 | -8.3 ± 0.1 |
| F1-1 | O32 | BaSeO3 | -19.0 ± 3.1 |
| F1-1 | O33 | BaSeO3 | -3.5 ± 3.5 |
| F1-1 | O34 | BaSeO3 | -4.9 ± 2.1 |
| F1-1 | O35 | BaSeO3 | -6.0 ± 15.2 |
| F1-1 | O36 | BaSeO3 | -4.6 ± 1.8 |
| F1-24 | O1 | BaSeO3 | -19.4 ± 2.9 |
| F1-24 | O2 | BaSeO3 | +3.6 ± 4.0 |
| F1-24 | O3 | BaSeO3 | -21.1 ± 7.6 |
| F1-24 | O4 | BaSeO3 | -28.5 ± 5.2 |
| F1-24 | O5 | BaSeO3 | -3.7 ± 1.0 |
| F1-24 | O6 | BaSeO3 | -7.5 ± 2.1 |
| F1-24 | O7 | BaSeO3 | -19.6 ± 1.0 |
| F1-24 | O8 | BaSeO3 | -16.9 ± 0.5 |
| F1-24 | O9 | BaSeO3 | -18.8 ± 8.1 |
| F1-24 | O10 | BaSeO3 | -5.4 ± 0.5 |
| F1-24 | O11 | BaSeO3 | -18.6 ± 2.2 |
| F1-24 | O12 | BaSeO3 | -16.6 ± 0.3 |
| F1-24 | O13 | BaSeO3 | -14.1 ± 4.8 |
| F1-24 | O14 | BaSeO3 | +5.8 ± 12.8 |
| F1-24 | O15 | BaSeO3 | -13.0 ± 4.3 |
| F1-24 | O16 | BaSeO3 | -17.3 ± 0.3 |
| F1-24 | O17 | BaSeO3 | +7.4 ± 0.5 |
| F1-24 | O18 | BaSeO3 | -19.4 ± 3.8 |
| F1-24 | O19 | BaSeO3 | -15.8 ± 2.4 |
| F1-24 | O20 | BaSeO3 | -16.4 ± 3.4 |
| F1-24 | O21 | BaSeO3 | +0.8 ± 1.3 |
| F1-24 | O22 | BaSeO3 | -5.6 ± 6.2 |
| F1-24 | O23 | BaSeO3 | +2.6 ± 4.5 |
| F1-24 | O24 | BaSeO3 | -4.6 ± 4.5 |
| F1-24 | O25 | BaSeO3 | -15.6 ± 11.5 |
| F1-24 | O26 | BaSeO3 | -7.2 ± 4.6 |
| F1-24 | O27 | BaSeO3 | -7.4 ± 6.9 |
| F1-24 | O28 | BaSeO3 | -21.9 ± 5.8 |
| F1-24 | O29 | BaSeO3 | -4.9 ± 0.3 |
| F1-24 | O30 | BaSeO3 | +4.4 ± 15.7 |
| F1-24 | O31 | BaSeO3 | +5.8 ± 1.2 |
| F1-24 | O32 | BaSeO3 | -18.9 ± 1.2 |
| F1-24 | O33 | BaSeO3 | -4.6 ± 3.4 |
| F1-24 | O34 | BaSeO3 | -7.3 ± 6.1 |
| F1-24 | O35 | BaSeO3 | -9.1 ± 15.5 |
| F1-24 | O36 | BaSeO3 | -7.0 ± 2.5 |
| BaSeO3 | O1 | BaSeO3 | +3.7 ± <0.1 |
| BaSeO3 | O2 | BaSeO3 | -7.4 ± <0.1 |
| SrSeO3 | O1 | BaSeO3 | -28.5 ± <0.1 |
| SrSeO3 | O2 | BaSeO3 | -33.4 ± 0.1 |
| PbSeO3 | O1 | BaSeO3 | -19.1 ± 0.2 |
| PbSeO3 | O2 | BaSeO3 | -7.3 ± <0.1 |
| F1-1 | Se1 | BaSeO3 | +9.0 ± 1.5 |
| F1-1 | Se2 | BaSeO3 | -9.3 ± 1.1 |
| F1-1 | Se3 | BaSeO3 | -10.4 ± 1.9 |
| F1-1 | Se4 | BaSeO3 | +14.7 ± 0.2 |
| F1-1 | Se5 | BaSeO3 | +17.7 ± 1.1 |
| F1-1 | Se6 | BaSeO3 | -11.2 ± 1.9 |
| F1-1 | Se7 | BaSeO3 | -9.5 ± 1.8 |
| F1-1 | Se8 | BaSeO3 | +17.0 ± 1.2 |
| F1-1 | Se9 | BaSeO3 | +14.4 ± 0.3 |
| F1-1 | Se10 | BaSeO3 | -8.8 ± 1.8 |
| F1-1 | Se11 | BaSeO3 | -10.1 ± 1.4 |
| F1-1 | Se12 | BaSeO3 | +9.8 ± 1.6 |
| F1-24 | Se1 | BaSeO3 | +6.2 ± 2.3 |
| F1-24 | Se2 | BaSeO3 | +6.1 ± 1.5 |
| F1-24 | Se3 | BaSeO3 | +4.4 ± 1.8 |
| F1-24 | Se4 | BaSeO3 | +3.6 ± 1.0 |
| F1-24 | Se5 | BaSeO3 | +3.9 ± 1.3 |
| F1-24 | Se6 | BaSeO3 | +7.8 ± 1.2 |
| F1-24 | Se7 | BaSeO3 | +4.7 ± 1.2 |
| F1-24 | Se8 | BaSeO3 | +8.6 ± 0.9 |
| F1-24 | Se9 | BaSeO3 | +4.5 ± 0.3 |
| F1-24 | Se10 | BaSeO3 | -16.6 ± 3.0 |
| F1-24 | Se11 | BaSeO3 | -8.3 ± 4.3 |
| F1-24 | Se12 | BaSeO3 | +3.2 ± 1.7 |
| SrSeO3 | Se1 | BaSeO3 | -7.2 ± 0.1 |
| PbSeO3 | Se1 | BaSeO3 | +22.0 ± 0.1 |
| F1-1 | Sr1 | SrSeO3 | +2.9 ± 0.4 |
| F1-1 | Sr2 | SrSeO3 | +0.8 ± 0.3 |
| F1-1 | Sr3 | SrSeO3 | -3.8 ± 0.5 |
| F1-1 | Sr4 | SrSeO3 | -0.2 ± 0.6 |
| F1-24 | Sr1 | SrSeO3 | -14.5 ± 0.4 |
| F1-24 | Sr2 | SrSeO3 | -7.7 ± <0.1 |
| F1-24 | Sr3 | SrSeO3 | -2.8 ± 1.2 |
| F1-24 | Sr4 | SrSeO3 | -7.9 ± 1.4 |
| F1-1 | Ba1 | BaSeO3 | +22.9 ± 9.4 |
| F1-1 | Ba2 | BaSeO3 | +19.0 ± 5.6 |
| F1-1 | Ba3 | BaSeO3 | +19.1 ± 6.4 |
| F1-1 | Ba4 | BaSeO3 | +23.6 ± 6.6 |
| F1-1 | Ba5 | BaSeO3 | +16.8 ± 6.8 |
| F1-1 | Ba6 | BaSeO3 | +16.6 ± 6.6 |
| F1-24 | Ba1 | BaSeO3 | +73.4 ± 2.5 |
| F1-24 | Ba2 | BaSeO3 | +28.4 ± 6.0 |
| F1-24 | Ba3 | BaSeO3 | +25.2 ± 0.6 |
| F1-24 | Ba4 | BaSeO3 | +24.0 ± 7.4 |
| F1-24 | Ba5 | BaSeO3 | +38.6 ± 3.3 |
| F1-24 | Ba6 | BaSeO3 | +16.5 ± 13.3 |
| F1-1 | Pb1 | PbSeO3 | -31.1 ± 5.2 |
| F1-1 | Pb2 | PbSeO3 | -24.4 ± 4.8 |
| F1-24 | Pb1 | PbSeO3 | -76.9 ± 5.3 |
| F1-24 | Pb2 | PbSeO3 | -15.8 ± 3.6 |

### Pictures

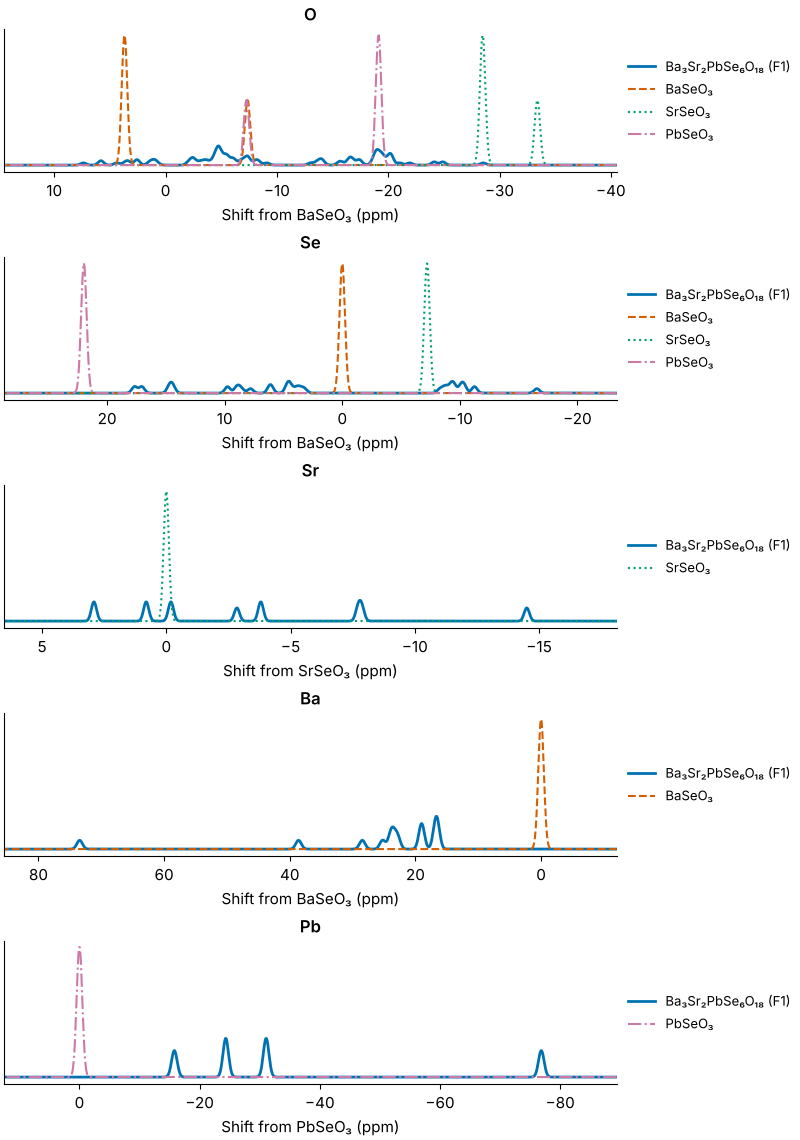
The isotropic NMR lines of Ba3Sr2PbSe6O18 (F1) and of its competing phases, as fast spinning would leave them, in r²SCAN-L. Areas follow the numbers of atoms. The widths are only for drawing, and quadrupolar shifts and broadening are left out.

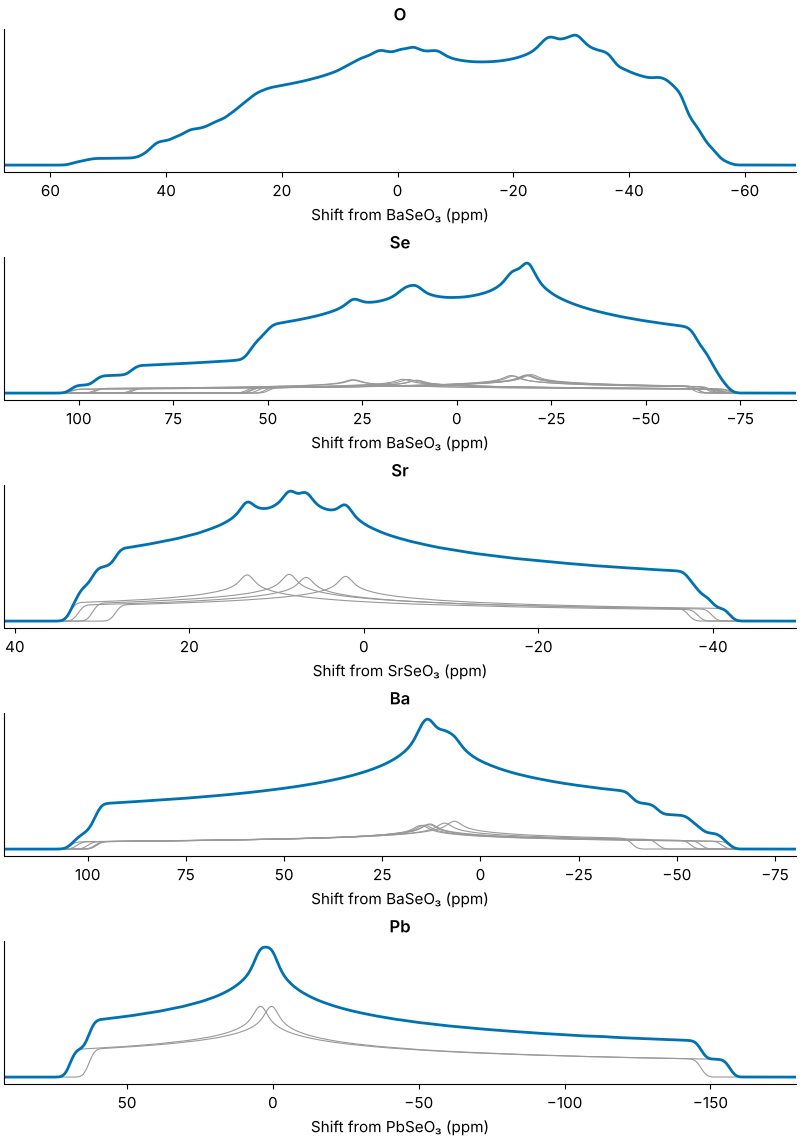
The lines of a powder of Ba3Sr2PbSe6O18 (F1-1) at rest, from the shieldings' anisotropy alone. Thick lines are the sums, and thin ones single sites. Quadrupolar and dipolar broadening are left out.

### Wall times

Each is the whole time from the start to the converged result. Like runs can differ several times over from one machine to another.

```
VASP, r²SCAN-L, NMR shieldings, Ba3Sr2PbSe6O18 (F1-1), 60 atoms, 600 eV, 8 k-points: 243.7 min on 60 virtual CPU cores (Intel(R) Xeon(R) Processor)
VASP, r²SCAN-L, NMR shieldings, Ba3Sr2PbSe6O18 (F1-1), 60 atoms, 600 eV, 4 k-points: 174.7 min on 16 virtual CPU cores (Intel(R) Xeon(R) Processor)
VASP, r²SCAN-L, NMR shieldings, Ba3Sr2PbSe6O18 (F1-24), 60 atoms, 600 eV, 8 k-points: 169.5 min on 60 virtual CPU cores (AMD EPYC)
VASP, r²SCAN-L, NMR shieldings, Ba3Sr2PbSe6O18 (F1-24), 60 atoms, 600 eV, 4 k-points: 139.5 min on 16 virtual CPU cores (AMD EPYC)
VASP, r²SCAN-L, NMR shieldings, BaSeO3, 20 atoms, 600 eV, 105 k-points: 112.1 min on 16 virtual CPU cores (Intel(R) Xeon(R) Processor)
VASP, r²SCAN-L, NMR shieldings, BaSeO3, 20 atoms, 600 eV, 40 k-points: 20.3 min on 16 virtual CPU cores (Intel(R) Xeon(R) Processor)
VASP, r²SCAN-L, NMR shieldings, SrSeO3, 10 atoms, 600 eV, 210 k-points: 24.8 min on 16 virtual CPU cores (AMD EPYC)
VASP, r²SCAN-L, NMR shieldings, SrSeO3, 10 atoms, 600 eV, 80 k-points: 6.0 min on 16 virtual CPU cores (AMD EPYC)
VASP, r²SCAN-L, NMR shieldings, PbSeO3, 10 atoms, 600 eV, 210 k-points: 27.3 min on 16 virtual CPU cores (Intel(R) Xeon(R) Processor)
VASP, r²SCAN-L, NMR shieldings, PbSeO3, 10 atoms, 600 eV, 100 k-points: 18.1 min on 16 virtual CPU cores (AMD EPYC)
```

Further known sources of error: an incomplete relaxation.

## Core-level photoemission of Ba3Sr2PbSe6O18, polymorph F1

A core electron's binding energy is the cost of taking it out, and has two parts. The first is the depth of its level in the ground state, which follows the electrostatic potential at the atom. The second is the energy that the other electrons gain as they screen the hole. The second's change between crystals can outweigh the first's, so both are calculated. What the hole adds to the depth is E(hole) − E(ground) + the level in that supercell + the images' correction, or in a metal less the Fermi level in place of that correction. Softer PAW files move the zero of all levels, so a supercell's level differs from that in the crystal's own cell.

The depths come from the crystal's own cell, in r²SCAN at a cutoff of 500 eV, on the structure that r²SCAN+rVV10 relaxed. They are repeated in LAK, a meta-GGA of another design, for an error bar. A level includes exchange and correlation, and feels the potential over its own shell, so its shifts differ from shell to shell, and from those of the electrostatic potential at the core. The holes are made one at a time in supercells, in the same functional at 450 eV with the atoms held, and with softer PAW files for the atoms that only screen. They are made on sites that are picked to differ in depth and in neighbours, and each other site takes the screening of the one that is most like it in both.

Every energy with a hole holds a constant of that atom's PAW file, so the sums below aren't binding energies, and only their differences between crystals or sites have meaning. Each crystal's energies are counted from its own valence top, or from its Fermi level if it has no gap. A spectrometer counts from the Fermi level, whose place in a gap depends on the sample, so a measurement would shift all of one insulator's lines together, and their spacings are the safer test. Spin–orbit partners, multiplets and satellites aren't calculated.

Orderings of polymorph F1: F1-1, P1, 60 atoms, standing for orderings with 42% of the polymorph's weight at 300 K; F1-24, P1, 60 atoms, standing for orderings with 29% of the polymorph's weight at 300 K.

For reference, BaSeO3, SrSeO3 and PbSeO3 are relaxed in the same way and put through the same calculation. They made up the lowest mixture of competing phases at 0 K in the learned potential of the structure search. DFT may favour another mixture, so a sample that split could hold other phases, with other spectra.

### Ba3Sr2PbSe6O18, polymorph F1, ordering F1-1

Within 0.02 Å its space group is P1, and its cell of 60 atoms has these vectors in Å, which fix x, y and z: a₁ = (8.6704, -0.0073, -0.0060); a₂ = (-1.5192, 10.5827, -0.0144); a₃ = (-0.4604, -3.3539, 10.5810). Each atom's number in VASP's tables for this cell (a supercell has its own), its site and its fractional coordinates are:

(This output is printed above, under “Field gradients at the nuclei of Ba3Sr2PbSe6O18, polymorph F1”.)

(This table is printed above, under “NMR shieldings of Ba3Sr2PbSe6O18, polymorph F1”.)

The ground state in r²SCAN, on a 3×3×2 mesh, where the highest filled level is at 2.7526 and the lowest empty one at 6.9453 eV. Its core levels, by atom, are:

```
       N       E                     dE             d eps       ncg     rms          rms(c)
DAV:  10    -0.860784962135E+03    0.34995E-05   -0.34483E-05  5048   0.433E-02
   1 F= -.86078496E+03 E0= -.86078496E+03  d E =-.100214E-62

the core state eigenenergies are
   1-  1s   -514.7557
   2-  1s   -514.6480
   3-  1s   -514.5979
   4-  1s   -514.6089
   5-  1s   -514.6902
   6-  1s   -514.6657
   7-  1s   -514.6773
   8-  1s   -514.7385
   9-  1s   -514.6650
  10-  1s   -514.6562
  11-  1s   -514.8122
  12-  1s   -514.6716
  13-  1s   -514.6553
  14-  1s   -514.6471
  15-  1s   -514.6774
  16-  1s   -514.6766
  17-  1s   -514.6786
  18-  1s   -514.6435
  19-  1s   -514.7847
  20-  1s   -514.7939
  21-  1s   -514.6908
  22-  1s   -514.6643
  23-  1s   -514.6605
  24-  1s   -514.6549
  25-  1s   -514.8021
  26-  1s   -514.6840
  27-  1s   -514.6122
  28-  1s   -514.5982
  29-  1s   -514.6353
  30-  1s   -514.6987
  31-  1s   -514.7596
  32-  1s   -514.6749
  33-  1s   -514.6328
  34-  1s   -514.6572
  35-  1s   -514.7388
  36-  1s   -514.6539
  37-  1s -12571.3479  2s  -1625.1803  2p  -1433.0886  3s   -217.3633  3p   -156.0514
       3d    -54.2721
  38-  1s -12571.2835  2s  -1625.1174  2p  -1433.0248  3s   -217.3211  3p   -156.0094
       3d    -54.2307
  39-  1s -12571.2872  2s  -1625.1220  2p  -1433.0294  3s   -217.3242  3p   -156.0126
       3d    -54.2340
  40-  1s -12571.3211  2s  -1625.1547  2p  -1433.0627  3s   -217.3413  3p   -156.0294
       3d    -54.2505
  41-  1s -12571.3255  2s  -1625.1573  2p  -1433.0659  3s   -217.3323  3p   -156.0203
       3d    -54.2408
  42-  1s -12571.2825  2s  -1625.1175  2p  -1433.0249  3s   -217.3202  3p   -156.0086
       3d    -54.2300
  43-  1s -12571.2825  2s  -1625.1162  2p  -1433.0237  3s   -217.3195  3p   -156.0078
       3d    -54.2290
  44-  1s -12571.3280  2s  -1625.1598  2p  -1433.0685  3s   -217.3350  3p   -156.0229
       3d    -54.2435
  45-  1s -12571.3191  2s  -1625.1527  2p  -1433.0608  3s   -217.3388  3p   -156.0270
       3d    -54.2480
  46-  1s -12571.2778  2s  -1625.1114  2p  -1433.0189  3s   -217.3130  3p   -156.0013
       3d    -54.2224
  47-  1s -12571.2699  2s  -1625.1039  2p  -1433.0113  3s   -217.3063  3p   -155.9947
       3d    -54.2159
  48-  1s -12571.3378  2s  -1625.1702  2p  -1433.0785  3s   -217.3525  3p   -156.0405
       3d    -54.2613
  49-  1s -16009.3166  2s  -2176.1948  2p  -1937.3934  3s   -335.6398  3p   -257.2909
       3d   -127.5481
  50-  1s -16009.3400  2s  -2176.2181  2p  -1937.4167  3s   -335.6627  3p   -257.3138
       3d   -127.5710
  51-  1s -16009.3523  2s  -2176.2295  2p  -1937.4282  3s   -335.6722  3p   -257.3233
       3d   -127.5805
  52-  1s -16009.3248  2s  -2176.2025  2p  -1937.4011  3s   -335.6462  3p   -257.2973
       3d   -127.5546
  53-  1s -37374.9191  2s  -5927.3381  2p  -5320.7899  3s  -1254.5927  3p  -1058.9754
       3d   -775.2433  4s   -242.7153  4p   -179.0079  4d    -85.9825
  54-  1s -37374.9034  2s  -5927.3226  2p  -5320.7743  3s  -1254.5774  3p  -1058.9601
       3d   -775.2280  4s   -242.7004  4p   -178.9931  4d    -85.9677
  55-  1s -37374.8994  2s  -5927.3186  2p  -5320.7704  3s  -1254.5735  3p  -1058.9562
       3d   -775.2241  4s   -242.6966  4p   -178.9893  4d    -85.9639
  56-  1s -37374.9016  2s  -5927.3208  2p  -5320.7726  3s  -1254.5757  3p  -1058.9584
       3d   -775.2263  4s   -242.6989  4p   -178.9916  4d    -85.9663
  57-  1s -37374.9140  2s  -5927.3329  2p  -5320.7847  3s  -1254.5869  3p  -1058.9696
       3d   -775.2376  4s   -242.7084  4p   -179.0010  4d    -85.9753
  58-  1s -37374.9270  2s  -5927.3457  2p  -5320.7975  3s  -1254.5994  3p  -1058.9821
       3d   -775.2502  4s   -242.7205  4p   -179.0130  4d    -85.9872
  59-  1s -88306.7656  2s -15832.0168  2p -13586.7917  3s  -3814.9521  3p  -3169.5122
       3d  -2513.3637  4s   -869.6696  4p   -657.0718  4d   -410.8442  4f   -138.9730
       5p    -83.5626  5p    -83.5626
  60-  1s -88306.7692  2s -15832.0204  2p -13586.7952  3s  -3814.9557  3p  -3169.5159
       3d  -2513.3673  4s   -869.6733  4p   -657.0755  4d   -410.8479  4f   -138.9767
       5p    -83.5666  5p    -83.5666
```

The ground state in LAK, on a 3×3×2 mesh, where the highest filled level is at 2.8828 and the lowest empty one at 7.2262 eV. Its core levels, by atom, are:

```
       N       E                     dE             d eps       ncg     rms          rms(c)
DAV:  11     0.274512236829E+03   -0.63101E-06   -0.15554E-05  4400   0.323E-02
   1 F= 0.27451224E+03 E0= 0.27451224E+03  d E =-.217914E-78

the core state eigenenergies are
   1-  1s   -515.3145
   2-  1s   -515.2190
   3-  1s   -515.1746
   4-  1s   -515.1835
   5-  1s   -515.2559
   6-  1s   -515.2424
   7-  1s   -515.2496
   8-  1s   -515.2982
   9-  1s   -515.2343
  10-  1s   -515.2291
  11-  1s   -515.3708
  12-  1s   -515.2420
  13-  1s   -515.2298
  14-  1s   -515.2229
  15-  1s   -515.2318
  16-  1s   -515.2299
  17-  1s   -515.2546
  18-  1s   -515.2184
  19-  1s   -515.3426
  20-  1s   -515.3473
  21-  1s   -515.2515
  22-  1s   -515.2334
  23-  1s   -515.2345
  24-  1s   -515.2258
  25-  1s   -515.3561
  26-  1s   -515.2426
  27-  1s   -515.1885
  28-  1s   -515.1745
  29-  1s   -515.2088
  30-  1s   -515.2612
  31-  1s   -515.3210
  32-  1s   -515.2493
  33-  1s   -515.2045
  34-  1s   -515.2276
  35-  1s   -515.2995
  36-  1s   -515.2255
  37-  1s -12585.5265  2s  -1632.3648  2p  -1441.0846  3s   -220.7502  3p   -159.1362
       3d    -56.5892
  38-  1s -12585.4706  2s  -1632.3089  2p  -1441.0279  3s   -220.7104  3p   -159.0962
       3d    -56.5487
  39-  1s -12585.4758  2s  -1632.3144  2p  -1441.0334  3s   -220.7142  3p   -159.1000
       3d    -56.5525
  40-  1s -12585.4974  2s  -1632.3369  2p  -1441.0565  3s   -220.7261  3p   -159.1122
       3d    -56.5655
  41-  1s -12585.5030  2s  -1632.3409  2p  -1441.0610  3s   -220.7194  3p   -159.1055
       3d    -56.5587
  42-  1s -12585.4712  2s  -1632.3100  2p  -1441.0291  3s   -220.7102  3p   -159.0960
       3d    -56.5486
  43-  1s -12585.4696  2s  -1632.3078  2p  -1441.0268  3s   -220.7090  3p   -159.0948
       3d    -56.5473
  44-  1s -12585.5056  2s  -1632.3435  2p  -1441.0636  3s   -220.7221  3p   -159.1082
       3d    -56.5614
  45-  1s -12585.4948  2s  -1632.3344  2p  -1441.0540  3s   -220.7233  3p   -159.1094
       3d    -56.5628
  46-  1s -12585.4642  2s  -1632.3020  2p  -1441.0211  3s   -220.7014  3p   -159.0871
       3d    -56.5395
  47-  1s -12585.4549  2s  -1632.2932  2p  -1441.0123  3s   -220.6937  3p   -159.0795
       3d    -56.5320
  48-  1s -12585.5172  2s  -1632.3553  2p  -1441.0752  3s   -220.7399  3p   -159.1259
       3d    -56.5790
  49-  1s -16025.6489  2s  -2184.6566  2p  -1946.7653  3s   -339.4945  3p   -260.9322
       3d   -130.7017
  50-  1s -16025.6699  2s  -2184.6773  2p  -1946.7861  3s   -339.5145  3p   -260.9522
       3d   -130.7217
  51-  1s -16025.6807  2s  -2184.6873  2p  -1946.7962  3s   -339.5228  3p   -260.9605
       3d   -130.7300
  52-  1s -16025.6556  2s  -2184.6628  2p  -1946.7716  3s   -339.4996  3p   -260.9373
       3d   -130.7068
  53-  1s -37400.9826  2s  -5942.2779  2p  -5336.9365  3s  -1260.5218  3p  -1065.1339
       3d   -782.3133  4s   -245.8655  4p   -182.0492  4d    -88.5617
  54-  1s -37400.9692  2s  -5942.2646  2p  -5336.9231  3s  -1260.5085  3p  -1065.1205
       3d   -782.3000  4s   -245.8521  4p   -182.0358  4d    -88.5484
  55-  1s -37400.9649  2s  -5942.2602  2p  -5336.9188  3s  -1260.5043  3p  -1065.1163
       3d   -782.2958  4s   -245.8481  4p   -182.0318  4d    -88.5444
  56-  1s -37400.9646  2s  -5942.2602  2p  -5336.9187  3s  -1260.5045  3p  -1065.1166
       3d   -782.2960  4s   -245.8488  4p   -182.0326  4d    -88.5453
  57-  1s -37400.9789  2s  -5942.2738  2p  -5336.9324  3s  -1260.5168  3p  -1065.1288
       3d   -782.3084  4s   -245.8588  4p   -182.0424  4d    -88.5546
  58-  1s -37400.9925  2s  -5942.2872  2p  -5336.9458  3s  -1260.5299  3p  -1065.1419
       3d   -782.3215  4s   -245.8714  4p   -182.0549  4d    -88.5671
  59-  1s -88341.3820  2s -15854.3917  2p -13611.4055  3s  -3825.1405  3p  -3180.2977
       3d  -2525.4855  4s   -874.4906  4p   -661.8267  4d   -415.7115  4f   -143.3598
       5p    -85.0648  5p    -85.0648
  60-  1s -88341.3852  2s -15854.3950  2p -13611.4088  3s  -3825.1439  3p  -3180.3010
       3d  -2525.4889  4s   -874.4941  4p   -661.8302  4d   -415.7150  4f   -143.3633
       5p    -85.0687  5p    -85.0687
```

A level's depth is the highest filled level less its own energy:

| Site | Shell | Depth in r²SCAN (eV) | Depth in LAK (eV) |
| --- | --- | --- | --- |
| O1 | 1s | 517.508 | 518.197 |
| O2 | 1s | 517.401 | 518.102 |
| O3 | 1s | 517.351 | 518.057 |
| O4 | 1s | 517.361 | 518.066 |
| O5 | 1s | 517.443 | 518.139 |
| O6 | 1s | 517.418 | 518.125 |
| O7 | 1s | 517.430 | 518.132 |
| O8 | 1s | 517.491 | 518.181 |
| O9 | 1s | 517.418 | 518.117 |
| O10 | 1s | 517.409 | 518.112 |
| O11 | 1s | 517.565 | 518.254 |
| O12 | 1s | 517.424 | 518.125 |
| O13 | 1s | 517.408 | 518.113 |
| O14 | 1s | 517.400 | 518.106 |
| O15 | 1s | 517.430 | 518.115 |
| O16 | 1s | 517.429 | 518.113 |
| O17 | 1s | 517.431 | 518.137 |
| O18 | 1s | 517.396 | 518.101 |
| O19 | 1s | 517.537 | 518.225 |
| O20 | 1s | 517.547 | 518.230 |
| O21 | 1s | 517.443 | 518.134 |
| O22 | 1s | 517.417 | 518.116 |
| O23 | 1s | 517.413 | 518.117 |
| O24 | 1s | 517.408 | 518.109 |
| O25 | 1s | 517.555 | 518.239 |
| O26 | 1s | 517.437 | 518.125 |
| O27 | 1s | 517.365 | 518.071 |
| O28 | 1s | 517.351 | 518.057 |
| O29 | 1s | 517.388 | 518.092 |
| O30 | 1s | 517.451 | 518.144 |
| O31 | 1s | 517.512 | 518.204 |
| O32 | 1s | 517.428 | 518.132 |
| O33 | 1s | 517.385 | 518.087 |
| O34 | 1s | 517.410 | 518.110 |
| O35 | 1s | 517.491 | 518.182 |
| O36 | 1s | 517.407 | 518.108 |
| Se1 | 3d | 57.025 | 59.472 |
| Se2 | 3d | 56.983 | 59.431 |
| Se3 | 3d | 56.987 | 59.435 |
| Se4 | 3d | 57.003 | 59.448 |
| Se5 | 3d | 56.993 | 59.442 |
| Se6 | 3d | 56.983 | 59.431 |
| Se7 | 3d | 56.982 | 59.430 |
| Se8 | 3d | 56.996 | 59.444 |
| Se9 | 3d | 57.001 | 59.446 |
| Se10 | 3d | 56.975 | 59.422 |
| Se11 | 3d | 56.968 | 59.415 |
| Se12 | 3d | 57.014 | 59.462 |
| Sr1 | 3d | 130.301 | 133.584 |
| Sr2 | 3d | 130.324 | 133.605 |
| Sr3 | 3d | 130.333 | 133.613 |
| Sr4 | 3d | 130.307 | 133.590 |
| Ba1 | 3d | 777.996 | 785.196 |
| Ba2 | 3d | 777.981 | 785.183 |
| Ba3 | 3d | 777.977 | 785.179 |
| Ba4 | 3d | 777.979 | 785.179 |
| Ba5 | 3d | 777.990 | 785.191 |
| Ba6 | 3d | 778.003 | 785.204 |
| Pb1 | 4f | 141.726 | 146.243 |
| Pb2 | 4f | 141.729 | 146.246 |

Its holes are made in a supercell of 60 atoms, in which a hole's images lie at least 8.7 Å away. The electron leaves the cell, whose charge a uniform background cancels.

The charge's images are screened by the electrons' permittivity, which r²SCAN gives, for independent particles and at zero frequency, as:

```
  frequency dependent      REAL DIELECTRIC FUNCTION (independent particle, no local field effects) density-density
     E(ev)        X           Y           Z
  ------------------------------------------------
    0.000000    3.626239    3.774389    3.865701
```

Only the diagonal is shown and used.

With it, Ewald's sum for a point charge in this supercell gives 0.547 eV, which the images have taken off the hole's energy and is added back.

A hole in O3's 1s shell, on a 2×2×2 mesh. The settings with the hole are below, and then the last cycles without it and with it.

```
ENCUT = 450
LREAL = Auto
NBANDS = 207
ISMEAR = 0
SIGMA = 0.03
METAGGA = R2SCAN
ICORELEVEL = 2
CLNT = 1
CLN = 1
CLL = 0
CLZ = 1
NELECT = 396.0

       N       E                     dE             d eps       ncg     rms          rms(c)
DAV:   7    -0.832713590194E+03   -0.86389E-04   -0.10247E-03  4456   0.112E-01    0.637E-02
DAV:   8    -0.832713571650E+03    0.18544E-04   -0.12950E-04  2296   0.459E-02
   1 F= -.83271357E+03 E0= -.83271357E+03  d E =-.804498E-30
the core state eigenenergies are
   1-  1s   -515.9445

       N       E                     dE             d eps       ncg     rms          rms(c)
DAV:  13    -0.962185257821E+03   -0.36962E-04   -0.13302E-03  3560   0.116E-01    0.807E-02
DAV:  14    -0.962185205212E+03    0.52609E-04   -0.27790E-04  2896   0.483E-02
   1 F= -.96218521E+03 E0= -.96218521E+03  d E =-.191092E-16
```

VASP's list of core levels for the supercell without the hole has it at -515.9445 eV. So the hole adds (-962.185) − (-832.714) + (-515.944) + 0.547 = -644.869 eV to the level's depth.

A hole in O7's 1s shell, on a 2×2×2 mesh. The settings with the hole are below, and then the last cycles without it and with it.

```
ENCUT = 450
LREAL = Auto
NBANDS = 207
ISMEAR = 0
SIGMA = 0.03
METAGGA = R2SCAN
ICORELEVEL = 2
CLNT = 1
CLN = 1
CLL = 0
CLZ = 1
NELECT = 396.0

       N       E                     dE             d eps       ncg     rms          rms(c)
DAV:   7    -0.832712553786E+03   -0.81976E-04   -0.11682E-03  4568   0.122E-01    0.699E-02
DAV:   8    -0.832712543277E+03    0.10509E-04   -0.13745E-04  2384   0.508E-02
   1 F= -.83271254E+03 E0= -.83271254E+03  d E =-.400127E-32
the core state eigenenergies are
   1-  1s   -516.0133

       N       E                     dE             d eps       ncg     rms          rms(c)
DAV:  13    -0.962073534267E+03   -0.46999E-04   -0.12015E-03  3568   0.106E-01    0.603E-02
DAV:  14    -0.962073523980E+03    0.10287E-04   -0.12572E-04  2344   0.309E-02
   1 F= -.96207352E+03 E0= -.96207352E+03  d E =-.141023E-30
```

VASP's list of core levels for the supercell without the hole has it at -516.0133 eV. So the hole adds (-962.074) − (-832.713) + (-516.013) + 0.547 = -644.827 eV to the level's depth.

A hole in O11's 1s shell, on a 2×2×2 mesh. The settings with the hole are below, and then the last cycles without it and with it.

```
ENCUT = 450
LREAL = Auto
NBANDS = 207
ISMEAR = 0
SIGMA = 0.03
METAGGA = R2SCAN
ICORELEVEL = 2
CLNT = 1
CLN = 1
CLL = 0
CLZ = 1
NELECT = 396.0

       N       E                     dE             d eps       ncg     rms          rms(c)
DAV:   7    -0.832710012939E+03   -0.75812E-04   -0.12480E-03  4680   0.126E-01    0.763E-02
DAV:   8    -0.832710007105E+03    0.58342E-05   -0.14241E-04  2440   0.538E-02
   1 F= -.83271001E+03 E0= -.83271001E+03  d E =-.126493E-29
the core state eigenenergies are
   1-  1s   -516.1445

       N       E                     dE             d eps       ncg     rms          rms(c)
DAV:  13    -0.962083667848E+03   -0.11474E-03   -0.20960E-03  3712   0.123E-01    0.111E-01
DAV:  14    -0.962083652503E+03    0.15344E-04   -0.13937E-04  2480   0.378E-02
   1 F= -.96208365E+03 E0= -.96208365E+03  d E =-.976180E-19
```

VASP's list of core levels for the supercell without the hole has it at -516.1445 eV. So the hole adds (-962.084) − (-832.710) + (-516.144) + 0.547 = -644.971 eV to the level's depth.

A hole in O16's 1s shell, on a 2×2×2 mesh. The settings with the hole are below, and then the last cycles without it and with it.

```
ENCUT = 450
LREAL = Auto
NBANDS = 207
ISMEAR = 0
SIGMA = 0.03
METAGGA = R2SCAN
ICORELEVEL = 2
CLNT = 1
CLN = 1
CLL = 0
CLZ = 1
NELECT = 396.0

       N       E                     dE             d eps       ncg     rms          rms(c)
DAV:   7    -0.832714213262E+03   -0.10191E-03   -0.13420E-03  4184   0.128E-01    0.763E-02
DAV:   8    -0.832714198874E+03    0.14388E-04   -0.15332E-04  2384   0.416E-02
   1 F= -.83271420E+03 E0= -.83271420E+03  d E =-.114573E-10
the core state eigenenergies are
   1-  1s   -516.0413

       N       E                     dE             d eps       ncg     rms          rms(c)
DAV:  13    -0.962296529601E+03   -0.82348E-04   -0.10561E-03  3432   0.946E-02    0.803E-02
DAV:  14    -0.962296525966E+03    0.36345E-05   -0.13418E-04  2536   0.372E-02
   1 F= -.96229653E+03 E0= -.96229653E+03  d E =-.120383E-17
```

VASP's list of core levels for the supercell without the hole has it at -516.0413 eV. So the hole adds (-962.297) − (-832.714) + (-516.041) + 0.547 = -645.077 eV to the level's depth.

A hole in O30's 1s shell, on a 2×2×2 mesh. The settings with the hole are below, and then the last cycles without it and with it.

```
ENCUT = 450
LREAL = Auto
NBANDS = 207
ISMEAR = 0
SIGMA = 0.03
METAGGA = R2SCAN
ICORELEVEL = 2
CLNT = 1
CLN = 1
CLL = 0
CLZ = 1
NELECT = 396.0

       N       E                     dE             d eps       ncg     rms          rms(c)
DAV:   7    -0.832711907417E+03   -0.75340E-04   -0.12672E-03  4544   0.125E-01    0.736E-02
DAV:   8    -0.832711900716E+03    0.67011E-05   -0.13450E-04  2312   0.507E-02
   1 F= -.83271190E+03 E0= -.83271190E+03  d E =-.192866E-11
the core state eigenenergies are
   1-  1s   -516.0388

       N       E                     dE             d eps       ncg     rms          rms(c)
DAV:  14    -0.962180021297E+03    0.63512E-04   -0.23872E-04  2776   0.603E-02    0.879E-02
DAV:  15    -0.962180034370E+03   -0.13072E-04   -0.50373E-04  3400   0.685E-02
   1 F= -.96218003E+03 E0= -.96218003E+03  d E =-.115500E-13
```

VASP's list of core levels for the supercell without the hole has it at -516.0388 eV. So the hole adds (-962.180) − (-832.712) + (-516.039) + 0.547 = -644.960 eV to the level's depth.

A hole in O33's 1s shell, on a 2×2×2 mesh. The settings with the hole are below, and then the last cycles without it and with it.

```
ENCUT = 450
LREAL = Auto
NBANDS = 207
ISMEAR = 0
SIGMA = 0.03
METAGGA = R2SCAN
ICORELEVEL = 2
CLNT = 1
CLN = 1
CLL = 0
CLZ = 1
NELECT = 396.0

       N       E                     dE             d eps       ncg     rms          rms(c)
DAV:   7    -0.832710617860E+03   -0.77494E-04   -0.13633E-03  4728   0.134E-01    0.723E-02
DAV:   8    -0.832710609193E+03    0.86662E-05   -0.15411E-04  2472   0.517E-02
   1 F= -.83271061E+03 E0= -.83271061E+03  d E =-.763465E-32
the core state eigenenergies are
   1-  1s   -515.9722

       N       E                     dE             d eps       ncg     rms          rms(c)
DAV:  13    -0.962134720674E+03    0.74829E-05   -0.65458E-04  3464   0.820E-02    0.622E-02
DAV:  14    -0.962134722943E+03   -0.22698E-05   -0.11708E-04  2224   0.326E-02
   1 F= -.96213472E+03 E0= -.96213472E+03  d E =-.778215E-16
```

VASP's list of core levels for the supercell without the hole has it at -515.9722 eV. So the hole adds (-962.135) − (-832.711) + (-515.972) + 0.547 = -644.849 eV to the level's depth.

A hole in O36's 1s shell, on a 2×2×2 mesh. The settings with the hole are below, and then the last cycles without it and with it.

```
ENCUT = 450
LREAL = Auto
NBANDS = 207
ISMEAR = 0
SIGMA = 0.03
METAGGA = R2SCAN
ICORELEVEL = 2
CLNT = 1
CLN = 1
CLL = 0
CLZ = 1
NELECT = 396.0

       N       E                     dE             d eps       ncg     rms          rms(c)
DAV:   7    -0.832711320955E+03   -0.91159E-04   -0.13535E-03  4504   0.130E-01    0.695E-02
DAV:   8    -0.832711304802E+03    0.16153E-04   -0.15116E-04  2336   0.472E-02
   1 F= -.83271130E+03 E0= -.83271130E+03  d E =-.263651E-33
the core state eigenenergies are
   1-  1s   -516.0026

       N       E                     dE             d eps       ncg     rms          rms(c)
DAV:  13    -0.962210459159E+03    0.44615E-05   -0.60161E-04  3712   0.907E-02    0.453E-02
DAV:  14    -0.962210438466E+03    0.20693E-04   -0.13410E-04  2400   0.448E-02
   1 F= -.96221044E+03 E0= -.96221044E+03  d E =-.691152E-19
```

VASP's list of core levels for the supercell without the hole has it at -516.0026 eV. So the hole adds (-962.210) − (-832.711) + (-516.003) + 0.547 = -644.955 eV to the level's depth.

A hole in Se1's 3d shell, on a 2×2×2 mesh. The settings with the hole are below, and then the last cycles without it and with it.

```
ENCUT = 450
LREAL = Auto
NBANDS = 207
ISMEAR = 0
SIGMA = 0.03
METAGGA = R2SCAN
ICORELEVEL = 2
CLNT = 2
CLN = 3
CLL = 2
CLZ = 1
NELECT = 396.0

       N       E                     dE             d eps       ncg     rms          rms(c)
DAV:   7    -0.832720188408E+03   -0.70471E-04   -0.46831E-04  3208   0.659E-02    0.440E-02
DAV:   8    -0.832720183958E+03    0.44504E-05   -0.66802E-05  1968   0.282E-02
   1 F= -.83272018E+03 E0= -.83272018E+03  d E =-.123370E-32
the core state eigenenergies are
  37-  1s -12572.5628  2s  -1626.3980  2p  -1434.3059  3s   -218.5876  3p   -157.2759
       3d    -55.4974

       N       E                     dE             d eps       ncg     rms          rms(c)
DAV:  12    -0.877498732815E+03    0.75787E-04   -0.51655E-04  3728   0.734E-02    0.539E-02
DAV:  13    -0.877498730275E+03    0.25403E-05   -0.13280E-04  2312   0.357E-02
   1 F= -.87749873E+03 E0= -.87749873E+03  d E =-.537770E-31
```

VASP's list of core levels for the supercell without the hole has it at -55.4974 eV. So the hole adds (-877.499) − (-832.720) + (-55.497) + 0.547 = -99.729 eV to the level's depth.

A hole in Se3's 3d shell, on a 2×2×2 mesh. The settings with the hole are below, and then the last cycles without it and with it.

```
ENCUT = 450
LREAL = Auto
NBANDS = 207
ISMEAR = 0
SIGMA = 0.03
METAGGA = R2SCAN
ICORELEVEL = 2
CLNT = 2
CLN = 3
CLL = 2
CLZ = 1
NELECT = 396.0

       N       E                     dE             d eps       ncg     rms          rms(c)
DAV:   7    -0.832719063646E+03   -0.68653E-04   -0.44503E-04  3144   0.642E-02    0.440E-02
DAV:   8    -0.832719060203E+03    0.34431E-05   -0.65457E-05  1968   0.285E-02
   1 F= -.83271906E+03 E0= -.83271906E+03  d E =-.467675E-32
the core state eigenenergies are
  37-  1s -12572.5077  2s  -1626.3451  2p  -1434.2521  3s   -218.5536  3p   -157.2422
       3d    -55.4642

       N       E                     dE             d eps       ncg     rms          rms(c)
DAV:  11    -0.877573201664E+03    0.17588E-03   -0.70879E-04  3384   0.788E-02    0.824E-02
DAV:  12    -0.877573144759E+03    0.56905E-04   -0.51512E-04  3368   0.682E-02
   1 F= -.87757314E+03 E0= -.87757314E+03  d E =-.218239E-17
```

VASP's list of core levels for the supercell without the hole has it at -55.4642 eV. So the hole adds (-877.573) − (-832.719) + (-55.464) + 0.547 = -99.771 eV to the level's depth.

A hole in Se8's 3d shell, on a 2×2×2 mesh. The settings with the hole are below, and then the last cycles without it and with it.

```
ENCUT = 450
LREAL = Auto
NBANDS = 207
ISMEAR = 0
SIGMA = 0.03
METAGGA = R2SCAN
ICORELEVEL = 2
CLNT = 2
CLN = 3
CLL = 2
CLZ = 1
NELECT = 396.0

       N       E                     dE             d eps       ncg     rms          rms(c)
DAV:   7    -0.832719900826E+03   -0.70674E-04   -0.47128E-04  3216   0.661E-02    0.441E-02
DAV:   8    -0.832719896139E+03    0.46870E-05   -0.67580E-05  1968   0.287E-02
   1 F= -.83271990E+03 E0= -.83271990E+03  d E =-.249301E-32
the core state eigenenergies are
  37-  1s -12572.5454  2s  -1626.3795  2p  -1434.2878  3s   -218.5604  3p   -157.2486
       3d    -55.4697

       N       E                     dE             d eps       ncg     rms          rms(c)
DAV:  12    -0.877529729335E+03    0.84105E-04   -0.31428E-04  2984   0.588E-02    0.525E-02
DAV:  13    -0.877529712510E+03    0.16826E-04   -0.18714E-04  2360   0.452E-02
   1 F= -.87752971E+03 E0= -.87752971E+03  d E =-.178350E-13
```

VASP's list of core levels for the supercell without the hole has it at -55.4697 eV. So the hole adds (-877.530) − (-832.720) + (-55.470) + 0.547 = -99.733 eV to the level's depth.

A hole in Sr2's 3d shell, on a 2×2×2 mesh. The settings with the hole are below, and then the last cycles without it and with it.

```
ENCUT = 450
LREAL = Auto
NBANDS = 207
ISMEAR = 0
SIGMA = 0.03
METAGGA = R2SCAN
ICORELEVEL = 2
CLNT = 3
CLN = 3
CLL = 2
CLZ = 1
NELECT = 396.0

       N       E                     dE             d eps       ncg     rms          rms(c)
DAV:   7    -0.837429950789E+03   -0.75584E-04   -0.68493E-04  3424   0.800E-02    0.613E-02
DAV:   8    -0.837429944256E+03    0.65336E-05   -0.10923E-04  2008   0.371E-02
   1 F= -.83742994E+03 E0= -.83742994E+03  d E =-.747933E-26
the core state eigenenergies are
  49-  1s -16010.4970  2s  -2177.3736  2p  -1938.5723  3s   -336.8156  3p   -258.4666
       3d   -128.7238

       N       E                     dE             d eps       ncg     rms          rms(c)
DAV:  12    -0.962726227735E+03    0.35649E-03   -0.24854E-03  4328   0.158E-01    0.113E-01
DAV:  13    -0.962726204084E+03    0.23651E-04   -0.52451E-04  3576   0.519E-02
   1 F= -.96272620E+03 E0= -.96272620E+03  d E =-.440882E-17
```

VASP's list of core levels for the supercell without the hole has it at -128.7238 eV. So the hole adds (-962.726) − (-837.430) + (-128.724) + 0.547 = -253.473 eV to the level's depth.

A hole in Sr4's 3d shell, on a 2×2×2 mesh. The settings with the hole are below, and then the last cycles without it and with it.

```
ENCUT = 450
LREAL = Auto
NBANDS = 207
ISMEAR = 0
SIGMA = 0.03
METAGGA = R2SCAN
ICORELEVEL = 2
CLNT = 3
CLN = 3
CLL = 2
CLZ = 1
NELECT = 396.0

       N       E                     dE             d eps       ncg     rms          rms(c)
DAV:   7    -0.837429949558E+03   -0.64537E-04   -0.80807E-04  3776   0.886E-02    0.639E-02
DAV:   8    -0.837429943127E+03    0.64301E-05   -0.15709E-04  2280   0.432E-02
   1 F= -.83742994E+03 E0= -.83742994E+03  d E =-.317555E-11
the core state eigenenergies are
  49-  1s -16010.4808  2s  -2177.3571  2p  -1938.5559  3s   -336.7987  3p   -258.4497
       3d   -128.7069

       N       E                     dE             d eps       ncg     rms          rms(c)
DAV:  12    -0.962746838299E+03    0.24299E-03   -0.14890E-03  4184   0.106E-01    0.940E-02
DAV:  13    -0.962746861671E+03   -0.23372E-04   -0.34468E-04  3320   0.461E-02
   1 F= -.96274686E+03 E0= -.96274686E+03  d E =-.273051E-21
```

VASP's list of core levels for the supercell without the hole has it at -128.7069 eV. So the hole adds (-962.747) − (-837.430) + (-128.707) + 0.547 = -253.477 eV to the level's depth.

The hole in Ba2 gave nothing, since the electrons didn't settle.

A hole in Pb1's 4f shell, on a 2×2×2 mesh. The settings with the hole are below, and then the last cycles without it and with it.

```
ENCUT = 450
LREAL = Auto
NBANDS = 213
ISMEAR = 0
SIGMA = 0.03
NELECT = 408.0
METAGGA = R2SCAN
ICORELEVEL = 2
CLNT = 5
CLN = 4
CLL = 3
CLZ = 1

       N       E                     dE             d eps       ncg     rms          rms(c)
DAV:   7    -0.832312129404E+03   -0.61123E-04   -0.22396E-03  3560   0.142E-01    0.821E-02
DAV:   8    -0.832312128263E+03    0.11414E-05   -0.28728E-04  2859   0.755E-02
   1 F= -.83231213E+03 E0= -.83231213E+03  d E =-.109075E-93
the core state eigenenergies are
  59-  1s -88307.9923  2s -15833.2459  2p -13588.0206  3s  -3816.1846  3p  -3170.7449
       3d  -2514.5959  4s   -870.9074  4p   -658.3102  4d   -412.0830  4f   -140.2122
       5p    -84.8092  5p    -84.8092

       N       E                     dE             d eps       ncg     rms          rms(c)
DAV:  11    -0.110357656317E+04    0.11411E-03   -0.76639E-04  3648   0.858E-02    0.551E-02
DAV:  12    -0.110357653101E+04    0.32161E-04   -0.11171E-04  2049   0.490E-02
   1 F= -.11035765E+04 E0= -.11035765E+04  d E =-.460760E-33
```

VASP's list of core levels for the supercell without the hole has it at -140.2122 eV. So the hole adds (-1103.577) − (-832.312) + (-140.212) + 0.547 = -410.930 eV to the level's depth.

| Site | Depth (eV) | Hole taken from | What it adds (eV) | Sum (eV) |
| --- | --- | --- | --- | --- |
| O1 | 517.508 | O11 | -644.971 | -127.463 |
| O2 | 517.401 | O33 | -644.849 | -127.449 |
| O3 | 517.351 | O3 | -644.869 | -127.519 |
| O4 | 517.361 | O3 | -644.869 | -127.508 |
| O5 | 517.443 | O30 | -644.960 | -127.517 |
| O6 | 517.418 | O33 | -644.849 | -127.431 |
| O7 | 517.430 | O7 | -644.827 | -127.397 |
| O8 | 517.491 | O11 | -644.971 | -127.480 |
| O9 | 517.418 | O33 | -644.849 | -127.432 |
| O10 | 517.409 | O36 | -644.955 | -127.546 |
| O11 | 517.565 | O11 | -644.971 | -127.406 |
| O12 | 517.424 | O36 | -644.955 | -127.531 |
| O13 | 517.408 | O7 | -644.827 | -127.419 |
| O14 | 517.400 | O33 | -644.849 | -127.450 |
| O15 | 517.430 | O16 | -645.077 | -127.647 |
| O16 | 517.429 | O16 | -645.077 | -127.647 |
| O17 | 517.431 | O33 | -644.849 | -127.418 |
| O18 | 517.396 | O33 | -644.849 | -127.453 |
| O19 | 517.537 | O11 | -644.971 | -127.434 |
| O20 | 517.547 | O11 | -644.971 | -127.425 |
| O21 | 517.443 | O30 | -644.960 | -127.517 |
| O22 | 517.417 | O36 | -644.955 | -127.538 |
| O23 | 517.413 | O7 | -644.827 | -127.414 |
| O24 | 517.408 | O36 | -644.955 | -127.547 |
| O25 | 517.555 | O11 | -644.971 | -127.416 |
| O26 | 517.437 | O30 | -644.960 | -127.523 |
| O27 | 517.365 | O3 | -644.869 | -127.504 |
| O28 | 517.351 | O3 | -644.869 | -127.518 |
| O29 | 517.388 | O33 | -644.849 | -127.461 |
| O30 | 517.451 | O30 | -644.960 | -127.509 |
| O31 | 517.512 | O11 | -644.971 | -127.459 |
| O32 | 517.428 | O7 | -644.827 | -127.400 |
| O33 | 517.385 | O33 | -644.849 | -127.464 |
| O34 | 517.410 | O36 | -644.955 | -127.545 |
| O35 | 517.491 | O11 | -644.971 | -127.480 |
| O36 | 517.407 | O36 | -644.955 | -127.548 |
| Se1 | 57.025 | Se1 | -99.729 | -42.704 |
| Se2 | 56.983 | Se3 | -99.771 | -42.788 |
| Se3 | 56.987 | Se3 | -99.771 | -42.785 |
| Se4 | 57.003 | Se1 | -99.729 | -42.726 |
| Se5 | 56.993 | Se8 | -99.733 | -42.739 |
| Se6 | 56.983 | Se3 | -99.771 | -42.789 |
| Se7 | 56.982 | Se3 | -99.771 | -42.790 |
| Se8 | 56.996 | Se8 | -99.733 | -42.736 |
| Se9 | 57.001 | Se1 | -99.729 | -42.728 |
| Se10 | 56.975 | Se3 | -99.771 | -42.796 |
| Se11 | 56.968 | Se3 | -99.771 | -42.803 |
| Se12 | 57.014 | Se1 | -99.729 | -42.715 |
| Sr1 | 130.301 | Sr2 | -253.473 | -123.172 |
| Sr2 | 130.324 | Sr2 | -253.473 | -123.149 |
| Sr3 | 130.333 | Sr4 | -253.477 | -123.144 |
| Sr4 | 130.307 | Sr4 | -253.477 | -123.170 |
| Pb1 | 141.726 | Pb1 | -410.930 | -269.204 |
| Pb2 | 141.729 | Pb1 | -410.930 | -269.200 |

### Ba3Sr2PbSe6O18, polymorph F1, ordering F1-24

Within 0.02 Å its space group is P1, and its cell of 60 atoms has these vectors in Å, which fix x, y and z: a₁ = (8.6802, -0.0149, -0.0108); a₂ = (-1.5010, 10.5900, -0.0208); a₃ = (-0.4807, -3.3591, 10.5753). Each atom's number in VASP's tables for this cell (a supercell has its own), its site and its fractional coordinates are:

(This output is printed above, under “Field gradients at the nuclei of Ba3Sr2PbSe6O18, polymorph F1”.)

(This table is printed above, under “NMR shieldings of Ba3Sr2PbSe6O18, polymorph F1”.)

The ground state in r²SCAN, on a 3×3×2 mesh, where the highest filled level is at 2.7189 and the lowest empty one at 6.9366 eV. Its core levels, by atom, are:

```
       N       E                     dE             d eps       ncg     rms          rms(c)
DAV:  11    -0.860681163216E+03    0.94496E-05   -0.18745E-05  4344   0.297E-02
   1 F= -.86068116E+03 E0= -.86068116E+03  d E =-.246834E-58

the core state eigenenergies are
   1-  1s   -514.6538
   2-  1s   -514.6849
   3-  1s   -514.6611
   4-  1s   -514.6137
   5-  1s   -514.6675
   6-  1s   -514.7151
   7-  1s   -514.6199
   8-  1s   -514.6411
   9-  1s   -514.8631
  10-  1s   -514.6650
  11-  1s   -514.6318
  12-  1s   -514.6706
  13-  1s   -514.6395
  14-  1s   -514.8023
  15-  1s   -514.6394
  16-  1s   -514.7090
  17-  1s   -514.8460
  18-  1s   -514.8233
  19-  1s   -514.6308
  20-  1s   -514.7991
  21-  1s   -514.6951
  22-  1s   -514.6902
  23-  1s   -514.6157
  24-  1s   -514.6129
  25-  1s   -514.8434
  26-  1s   -514.6764
  27-  1s   -514.6478
  28-  1s   -514.7223
  29-  1s   -514.6640
  30-  1s   -514.6903
  31-  1s   -514.7597
  32-  1s   -514.6729
  33-  1s   -514.6545
  34-  1s   -514.6387
  35-  1s   -514.7619
  36-  1s   -514.6928
  37-  1s -12571.2530  2s  -1625.0881  2p  -1432.9959  3s   -217.2788  3p   -155.9671
       3d    -54.1885
  38-  1s -12571.3564  2s  -1625.1904  2p  -1433.0981  3s   -217.3860  3p   -156.0743
       3d    -54.2954
  39-  1s -12571.3167  2s  -1625.1505  2p  -1433.0585  3s   -217.3386  3p   -156.0267
       3d    -54.2478
  40-  1s -12571.2892  2s  -1625.1216  2p  -1433.0297  3s   -217.3111  3p   -155.9992
       3d    -54.2200
  41-  1s -12571.2552  2s  -1625.0887  2p  -1432.9968  3s   -217.2755  3p   -155.9637
       3d    -54.1848
  42-  1s -12571.3226  2s  -1625.1548  2p  -1433.0628  3s   -217.3455  3p   -156.0336
       3d    -54.2543
  43-  1s -12571.3913  2s  -1625.2249  2p  -1433.1326  3s   -217.4215  3p   -156.1097
       3d    -54.3307
  44-  1s -12571.3158  2s  -1625.1480  2p  -1433.0564  3s   -217.3292  3p   -156.0172
       3d    -54.2379
  45-  1s -12571.3432  2s  -1625.1783  2p  -1433.0859  3s   -217.3734  3p   -156.0617
       3d    -54.2832
  46-  1s -12571.3100  2s  -1625.1442  2p  -1433.0516  3s   -217.3495  3p   -156.0379
       3d    -54.2592
  47-  1s -12571.2863  2s  -1625.1221  2p  -1433.0293  3s   -217.3288  3p   -156.0173
       3d    -54.2390
  48-  1s -12571.3439  2s  -1625.1770  2p  -1433.0849  3s   -217.3673  3p   -156.0555
       3d    -54.2764
  49-  1s -16009.4387  2s  -2176.3144  2p  -1937.5133  3s   -335.7542  3p   -257.4052
       3d   -127.6624
  50-  1s -16009.3752  2s  -2176.2514  2p  -1937.4502  3s   -335.6918  3p   -257.3429
       3d   -127.6001
  51-  1s -16009.3642  2s  -2176.2417  2p  -1937.4403  3s   -335.6853  3p   -257.3364
       3d   -127.5936
  52-  1s -16009.4030  2s  -2176.2800  2p  -1937.4787  3s   -335.7221  3p   -257.3732
       3d   -127.6305
  53-  1s -37374.7108  2s  -5927.1327  2p  -5320.5840  3s  -1254.3928  3p  -1058.7755
       3d   -775.0428  4s   -242.5256  4p   -178.8193  4d    -85.7962
  54-  1s -37374.8360  2s  -5927.2561  2p  -5320.7077  3s  -1254.5125  3p  -1058.8952
       3d   -775.1629  4s   -242.6386  4p   -178.9316  4d    -85.9069
  55-  1s -37374.8926  2s  -5927.3119  2p  -5320.7636  3s  -1254.5670  3p  -1058.9496
       3d   -775.2175  4s   -242.6904  4p   -178.9832  4d    -85.9579
  56-  1s -37374.9137  2s  -5927.3329  2p  -5320.7846  3s  -1254.5878  3p  -1058.9705
       3d   -775.2384  4s   -242.7113  4p   -179.0040  4d    -85.9788
  57-  1s -37374.8546  2s  -5927.2743  2p  -5320.7259  3s  -1254.5301  3p  -1058.9128
       3d   -775.1806  4s   -242.6551  4p   -178.9480  4d    -85.9230
  58-  1s -37374.8847  2s  -5927.3038  2p  -5320.7556  3s  -1254.5584  3p  -1058.9411
       3d   -775.2090  4s   -242.6810  4p   -178.9736  4d    -85.9482
  59-  1s -88306.9973  2s -15832.2460  2p -13587.0210  3s  -3815.1792  3p  -3169.7393
       3d  -2513.5910  4s   -869.8935  4p   -657.2953  4d   -411.0673  4f   -139.1957
       5p    -83.7778  5p    -83.7778
  60-  1s -88306.7771  2s -15832.0281  2p -13586.8030  3s  -3814.9637  3p  -3169.5239
       3d  -2513.3753  4s   -869.6816  4p   -657.0838  4d   -410.8562  4f   -138.9851
       5p    -83.5751  5p    -83.5751
```

The ground state in LAK, on a 3×3×2 mesh, where the highest filled level is at 2.8515 and the lowest empty one at 7.2207 eV. Its core levels, by atom, are:

```
       N       E                     dE             d eps       ncg     rms          rms(c)
DAV:  12     0.274612601042E+03   -0.10711E-04   -0.27019E-05  4608   0.312E-02
   1 F= 0.27461260E+03 E0= 0.27461260E+03  d E =-.130479E-67

the core state eigenenergies are
   1-  1s   -515.2294
   2-  1s   -515.2515
   3-  1s   -515.2403
   4-  1s   -515.1908
   5-  1s   -515.2358
   6-  1s   -515.2954
   7-  1s   -515.1883
   8-  1s   -515.2118
   9-  1s   -515.4214
  10-  1s   -515.2264
  11-  1s   -515.2043
  12-  1s   -515.2252
  13-  1s   -515.2052
  14-  1s   -515.3673
  15-  1s   -515.2153
  16-  1s   -515.2628
  17-  1s   -515.4039
  18-  1s   -515.3786
  19-  1s   -515.2054
  20-  1s   -515.3432
  21-  1s   -515.2536
  22-  1s   -515.2542
  23-  1s   -515.1827
  24-  1s   -515.1809
  25-  1s   -515.3918
  26-  1s   -515.2513
  27-  1s   -515.2127
  28-  1s   -515.3058
  29-  1s   -515.2357
  30-  1s   -515.2513
  31-  1s   -515.3071
  32-  1s   -515.2414
  33-  1s   -515.2223
  34-  1s   -515.2105
  35-  1s   -515.3187
  36-  1s   -515.2622
  37-  1s -12585.4299  2s  -1632.2708  2p  -1440.9901  3s   -220.6634  3p   -159.0496
       3d    -56.5033
  38-  1s -12585.5458  2s  -1632.3842  2p  -1441.1035  3s   -220.7785  3p   -159.1644
       3d    -56.6170
  39-  1s -12585.4998  2s  -1632.3385  2p  -1441.0581  3s   -220.7273  3p   -159.1133
       3d    -56.5663
  40-  1s -12585.4726  2s  -1632.3100  2p  -1441.0297  3s   -220.6995  3p   -159.0854
       3d    -56.5381
  41-  1s -12585.4391  2s  -1632.2775  2p  -1440.9972  3s   -220.6649  3p   -159.0510
       3d    -56.5041
  42-  1s -12585.5131  2s  -1632.3496  2p  -1441.0693  3s   -220.7392  3p   -159.1248
       3d    -56.5770
  43-  1s -12585.5828  2s  -1632.4203  2p  -1441.1396  3s   -220.8148  3p   -159.2006
       3d    -56.6530
  44-  1s -12585.4995  2s  -1632.3368  2p  -1441.0567  3s   -220.7191  3p   -159.1050
       3d    -56.5577
  45-  1s -12585.5280  2s  -1632.3676  2p  -1441.0869  3s   -220.7625  3p   -159.1485
       3d    -56.6017
  46-  1s -12585.5026  2s  -1632.3401  2p  -1441.0592  3s   -220.7414  3p   -159.1271
       3d    -56.5794
  47-  1s -12585.4751  2s  -1632.3150  2p  -1441.0338  3s   -220.7191  3p   -159.1050
       3d    -56.5579
  48-  1s -12585.5308  2s  -1632.3682  2p  -1441.0879  3s   -220.7579  3p   -159.1437
       3d    -56.5962
  49-  1s -16025.7623  2s  -2184.7675  2p  -1946.8766  3s   -339.6001  3p   -261.0377
       3d   -130.8072
  50-  1s -16025.7036  2s  -2184.7090  2p  -1946.8181  3s   -339.5421  3p   -260.9797
       3d   -130.7492
  51-  1s -16025.6977  2s  -2184.7044  2p  -1946.8133  3s   -339.5403  3p   -260.9780
       3d   -130.7475
  52-  1s -16025.7290  2s  -2184.7353  2p  -1946.8443  3s   -339.5703  3p   -261.0080
       3d   -130.7775
  53-  1s -37400.7755  2s  -5942.0740  2p  -5336.7321  3s  -1260.3239  3p  -1064.9359
       3d   -782.1147  4s   -245.6782  4p   -181.8630  4d    -88.3777
  54-  1s -37400.9012  2s  -5942.1976  2p  -5336.8560  3s  -1260.4434  3p  -1065.0554
       3d   -782.2347  4s   -245.7904  4p   -181.9745  4d    -88.4877
  55-  1s -37400.9587  2s  -5942.2541  2p  -5336.9126  3s  -1260.4984  3p  -1065.1104
       3d   -782.2898  4s   -245.8426  4p   -182.0264  4d    -88.5390
  56-  1s -37400.9836  2s  -5942.2789  2p  -5336.9374  3s  -1260.5228  3p  -1065.1348
       3d   -782.3143  4s   -245.8666  4p   -182.0504  4d    -88.5630
  57-  1s -37400.9226  2s  -5942.2186  2p  -5336.8770  3s  -1260.4638  3p  -1065.0758
       3d   -782.2552  4s   -245.8098  4p   -181.9938  4d    -88.5067
  58-  1s -37400.9507  2s  -5942.2459  2p  -5336.9045  3s  -1260.4896  3p  -1065.1016
       3d   -782.2811  4s   -245.8328  4p   -182.0165  4d    -88.5289
  59-  1s -88341.6153  2s -15854.6223  2p -13611.6362  3s  -3825.3690  3p  -3180.5262
       3d  -2525.7142  4s   -874.7160  4p   -662.0515  4d   -415.9360  4f   -143.5839
       5p    -85.2802  5p    -85.2802
  60-  1s -88341.3891  2s -15854.3986  2p -13611.4123  3s  -3825.1479  3p  -3180.3051
       3d  -2525.4929  4s   -874.4989  4p   -661.8349  4d   -415.7198  4f   -143.3681
       5p    -85.0748  5p    -85.0748
```

A level's depth is the highest filled level less its own energy:

| Site | Shell | Depth in r²SCAN (eV) | Depth in LAK (eV) |
| --- | --- | --- | --- |
| O1 | 1s | 517.373 | 518.081 |
| O2 | 1s | 517.404 | 518.103 |
| O3 | 1s | 517.380 | 518.092 |
| O4 | 1s | 517.333 | 518.042 |
| O5 | 1s | 517.386 | 518.087 |
| O6 | 1s | 517.434 | 518.147 |
| O7 | 1s | 517.339 | 518.040 |
| O8 | 1s | 517.360 | 518.063 |
| O9 | 1s | 517.582 | 518.273 |
| O10 | 1s | 517.384 | 518.078 |
| O11 | 1s | 517.351 | 518.056 |
| O12 | 1s | 517.389 | 518.077 |
| O13 | 1s | 517.358 | 518.057 |
| O14 | 1s | 517.521 | 518.219 |
| O15 | 1s | 517.358 | 518.067 |
| O16 | 1s | 517.428 | 518.114 |
| O17 | 1s | 517.565 | 518.255 |
| O18 | 1s | 517.542 | 518.230 |
| O19 | 1s | 517.350 | 518.057 |
| O20 | 1s | 517.518 | 518.195 |
| O21 | 1s | 517.414 | 518.105 |
| O22 | 1s | 517.409 | 518.106 |
| O23 | 1s | 517.335 | 518.034 |
| O24 | 1s | 517.332 | 518.032 |
| O25 | 1s | 517.562 | 518.243 |
| O26 | 1s | 517.395 | 518.103 |
| O27 | 1s | 517.367 | 518.064 |
| O28 | 1s | 517.441 | 518.157 |
| O29 | 1s | 517.383 | 518.087 |
| O30 | 1s | 517.409 | 518.103 |
| O31 | 1s | 517.479 | 518.159 |
| O32 | 1s | 517.392 | 518.093 |
| O33 | 1s | 517.373 | 518.074 |
| O34 | 1s | 517.358 | 518.062 |
| O35 | 1s | 517.481 | 518.170 |
| O36 | 1s | 517.412 | 518.114 |
| Se1 | 3d | 56.907 | 59.355 |
| Se2 | 3d | 57.014 | 59.468 |
| Se3 | 3d | 56.967 | 59.418 |
| Se4 | 3d | 56.939 | 59.390 |
| Se5 | 3d | 56.904 | 59.356 |
| Se6 | 3d | 56.973 | 59.428 |
| Se7 | 3d | 57.050 | 59.505 |
| Se8 | 3d | 56.957 | 59.409 |
| Se9 | 3d | 57.002 | 59.453 |
| Se10 | 3d | 56.978 | 59.431 |
| Se11 | 3d | 56.958 | 59.409 |
| Se12 | 3d | 56.995 | 59.448 |
| Sr1 | 3d | 130.381 | 133.659 |
| Sr2 | 3d | 130.319 | 133.601 |
| Sr3 | 3d | 130.312 | 133.599 |
| Sr4 | 3d | 130.349 | 133.629 |
| Ba1 | 3d | 777.762 | 784.966 |
| Ba2 | 3d | 777.882 | 785.086 |
| Ba3 | 3d | 777.936 | 785.141 |
| Ba4 | 3d | 777.957 | 785.166 |
| Ba5 | 3d | 777.899 | 785.107 |
| Ba6 | 3d | 777.928 | 785.133 |
| Pb1 | 4f | 141.915 | 146.435 |
| Pb2 | 4f | 141.704 | 146.220 |

Its holes are made in a supercell of 60 atoms, in which a hole's images lie at least 8.7 Å away. The electron leaves the cell, whose charge a uniform background cancels.

The charge's images are screened by the electrons' permittivity, which r²SCAN gives, for independent particles and at zero frequency, as:

```
  frequency dependent      REAL DIELECTRIC FUNCTION (independent particle, no local field effects) density-density
     E(ev)        X           Y           Z
  ------------------------------------------------
    0.000000    3.622346    3.773412    3.863051
```

Only the diagonal is shown and used.

With it, Ewald's sum for a point charge in this supercell gives 0.547 eV, which the images have taken off the hole's energy and is added back.

A hole in O4's 1s shell, on a 2×2×2 mesh. The settings with the hole are below, and then the last cycles without it and with it.

```
ENCUT = 450
LREAL = Auto
NBANDS = 207
ISMEAR = 0
SIGMA = 0.03
METAGGA = R2SCAN
ICORELEVEL = 2
CLNT = 1
CLN = 1
CLL = 0
CLZ = 1
NELECT = 396.0

       N       E                     dE             d eps       ncg     rms          rms(c)
DAV:   7    -0.832566068011E+03   -0.67333E-04   -0.11795E-03  4592   0.120E-01    0.654E-02
DAV:   8    -0.832566040735E+03    0.27276E-04   -0.26676E-04  3168   0.638E-02
   1 F= -.83256604E+03 E0= -.83256604E+03  d E =-.171165E-28
the core state eigenenergies are
   1-  1s   -515.9496

       N       E                     dE             d eps       ncg     rms          rms(c)
DAV:  12    -0.962014032458E+03    0.11402E-03   -0.21975E-03  4392   0.159E-01    0.811E-02
DAV:  13    -0.962014066988E+03   -0.34530E-04   -0.58681E-04  3672   0.801E-02
   1 F= -.96201407E+03 E0= -.96201407E+03  d E =-.191146E-24
```

VASP's list of core levels for the supercell without the hole has it at -515.9496 eV. So the hole adds (-962.014) − (-832.566) + (-515.950) + 0.547 = -644.850 eV to the level's depth.

A hole in O9's 1s shell, on a 2×2×2 mesh. The settings with the hole are below, and then the last cycles without it and with it.

```
ENCUT = 450
LREAL = Auto
NBANDS = 207
ISMEAR = 0
SIGMA = 0.03
METAGGA = R2SCAN
ICORELEVEL = 2
CLNT = 1
CLN = 1
CLL = 0
CLZ = 1
NELECT = 396.0

       N       E                     dE             d eps       ncg     rms          rms(c)
DAV:   7    -0.832561823168E+03   -0.58403E-04   -0.12473E-03  4632   0.123E-01    0.778E-02
DAV:   8    -0.832561807150E+03    0.16018E-04   -0.22327E-04  3064   0.716E-02
   1 F= -.83256181E+03 E0= -.83256181E+03  d E =-.417714E-30
the core state eigenenergies are
   1-  1s   -516.1912

       N       E                     dE             d eps       ncg     rms          rms(c)
DAV:  13    -0.961903795477E+03   -0.11407E-03   -0.17847E-03  3544   0.108E-01    0.914E-02
DAV:  14    -0.961903790465E+03    0.50120E-05   -0.81862E-05  2128   0.333E-02
   1 F= -.96190379E+03 E0= -.96190379E+03  d E =-.194201E-26
```

VASP's list of core levels for the supercell without the hole has it at -516.1912 eV. So the hole adds (-961.904) − (-832.562) + (-516.191) + 0.547 = -644.986 eV to the level's depth.

A hole in O20's 1s shell, on a 2×2×2 mesh. The settings with the hole are below, and then the last cycles without it and with it.

```
ENCUT = 450
LREAL = Auto
NBANDS = 207
ISMEAR = 0
SIGMA = 0.03
METAGGA = R2SCAN
ICORELEVEL = 2
CLNT = 1
CLN = 1
CLL = 0
CLZ = 1
NELECT = 396.0

       N       E                     dE             d eps       ncg     rms          rms(c)
DAV:   7    -0.832564157141E+03   -0.72505E-04   -0.13296E-03  4408   0.127E-01    0.714E-02
DAV:   8    -0.832564121368E+03    0.35773E-04   -0.17560E-04  2584   0.598E-02
   1 F= -.83256412E+03 E0= -.83256412E+03  d E =-.266164E-33
the core state eigenenergies are
   1-  1s   -516.1389

       N       E                     dE             d eps       ncg     rms          rms(c)
DAV:  13    -0.962051471662E+03   -0.15837E-03   -0.17694E-03  3488   0.105E-01    0.105E-01
DAV:  14    -0.962051450152E+03    0.21509E-04   -0.10350E-04  2088   0.336E-02
   1 F= -.96205145E+03 E0= -.96205145E+03  d E =-.100235E-19
```

VASP's list of core levels for the supercell without the hole has it at -516.1389 eV. So the hole adds (-962.051) − (-832.564) + (-516.139) + 0.547 = -645.079 eV to the level's depth.

A hole in O24's 1s shell, on a 2×2×2 mesh. The settings with the hole are below, and then the last cycles without it and with it.

```
ENCUT = 450
LREAL = Auto
NBANDS = 207
ISMEAR = 0
SIGMA = 0.03
METAGGA = R2SCAN
ICORELEVEL = 2
CLNT = 1
CLN = 1
CLL = 0
CLZ = 1
NELECT = 396.0

       N       E                     dE             d eps       ncg     rms          rms(c)
DAV:   7    -0.832563055550E+03   -0.64188E-04   -0.12343E-03  4448   0.119E-01    0.671E-02
DAV:   8    -0.832563029071E+03    0.26478E-04   -0.24014E-04  2936   0.637E-02
   1 F= -.83256303E+03 E0= -.83256303E+03  d E =-.164089E-29
the core state eigenenergies are
   1-  1s   -515.9421

       N       E                     dE             d eps       ncg     rms          rms(c)
DAV:  12    -0.962090296145E+03    0.43911E-04   -0.62876E-04  3824   0.809E-02    0.562E-02
DAV:  13    -0.962090299930E+03   -0.37855E-05   -0.15160E-04  2272   0.445E-02
   1 F= -.96209030E+03 E0= -.96209030E+03  d E =-.385591E-23
```

VASP's list of core levels for the supercell without the hole has it at -515.9421 eV. So the hole adds (-962.090) − (-832.563) + (-515.942) + 0.547 = -644.922 eV to the level's depth.

A hole in O25's 1s shell, on a 2×2×2 mesh. The settings with the hole are below, and then the last cycles without it and with it.

```
ENCUT = 450
LREAL = Auto
NBANDS = 207
ISMEAR = 0
SIGMA = 0.03
METAGGA = R2SCAN
ICORELEVEL = 2
CLNT = 1
CLN = 1
CLL = 0
CLZ = 1
NELECT = 396.0

       N       E                     dE             d eps       ncg     rms          rms(c)
DAV:   7    -0.832563108948E+03   -0.76315E-04   -0.16017E-03  4384   0.140E-01    0.766E-02
DAV:   8    -0.832563063507E+03    0.45440E-04   -0.21064E-04  2720   0.615E-02
   1 F= -.83256306E+03 E0= -.83256306E+03  d E =-.145440E-30
the core state eigenenergies are
   1-  1s   -516.1912

       N       E                     dE             d eps       ncg     rms          rms(c)
DAV:  13    -0.961984685760E+03   -0.48094E-04   -0.99301E-04  3568   0.974E-02    0.938E-02
DAV:  14    -0.961984650886E+03    0.34874E-04   -0.25569E-04  2720   0.506E-02
   1 F= -.96198465E+03 E0= -.96198465E+03  d E =-.102804E-24
```

VASP's list of core levels for the supercell without the hole has it at -516.1912 eV. So the hole adds (-961.985) − (-832.563) + (-516.191) + 0.547 = -645.065 eV to the level's depth.

A hole in O26's 1s shell, on a 2×2×2 mesh. The settings with the hole are below, and then the last cycles without it and with it.

```
ENCUT = 450
LREAL = Auto
NBANDS = 207
ISMEAR = 0
SIGMA = 0.03
METAGGA = R2SCAN
ICORELEVEL = 2
CLNT = 1
CLN = 1
CLL = 0
CLZ = 1
NELECT = 396.0

       N       E                     dE             d eps       ncg     rms          rms(c)
DAV:   7    -0.832563448713E+03   -0.51926E-04   -0.12775E-03  4800   0.128E-01    0.728E-02
DAV:   8    -0.832563435126E+03    0.13587E-04   -0.33046E-04  3472   0.711E-02
   1 F= -.83256344E+03 E0= -.83256344E+03  d E =-.162170E-31
the core state eigenenergies are
   1-  1s   -515.9981

       N       E                     dE             d eps       ncg     rms          rms(c)
DAV:  13    -0.961936097491E+03   -0.42064E-04   -0.95010E-04  3496   0.102E-01    0.534E-02
DAV:  14    -0.961936087323E+03    0.10168E-04   -0.15571E-04  2416   0.301E-02
   1 F= -.96193609E+03 E0= -.96193609E+03  d E =-.808812E-25
```

VASP's list of core levels for the supercell without the hole has it at -515.9981 eV. So the hole adds (-961.936) − (-832.563) + (-515.998) + 0.547 = -644.823 eV to the level's depth.

A hole in O31's 1s shell, on a 2×2×2 mesh. The settings with the hole are below, and then the last cycles without it and with it.

```
ENCUT = 450
LREAL = Auto
NBANDS = 207
ISMEAR = 0
SIGMA = 0.03
METAGGA = R2SCAN
ICORELEVEL = 2
CLNT = 1
CLN = 1
CLL = 0
CLZ = 1
NELECT = 396.0

       N       E                     dE             d eps       ncg     rms          rms(c)
DAV:   7    -0.832565475613E+03   -0.54475E-04   -0.14025E-03  4704   0.132E-01    0.771E-02
DAV:   8    -0.832565454368E+03    0.21245E-04   -0.22671E-04  3008   0.690E-02
   1 F= -.83256545E+03 E0= -.83256545E+03  d E =-.382962E-28
the core state eigenenergies are
   1-  1s   -516.0830

       N       E                     dE             d eps       ncg     rms          rms(c)
DAV:  13    -0.961977327719E+03   -0.50873E-04   -0.30173E-03  3552   0.140E-01    0.117E-01
DAV:  14    -0.961977304758E+03    0.22961E-04   -0.17514E-04  2624   0.462E-02
   1 F= -.96197730E+03 E0= -.96197730E+03  d E =-.162843E-12
```

VASP's list of core levels for the supercell without the hole has it at -516.0830 eV. So the hole adds (-961.977) − (-832.565) + (-516.083) + 0.547 = -644.948 eV to the level's depth.

A hole in O32's 1s shell, on a 2×2×2 mesh. The settings with the hole are below, and then the last cycles without it and with it.

```
ENCUT = 450
LREAL = Auto
NBANDS = 207
ISMEAR = 0
SIGMA = 0.03
METAGGA = R2SCAN
ICORELEVEL = 2
CLNT = 1
CLN = 1
CLL = 0
CLZ = 1
NELECT = 396.0

       N       E                     dE             d eps       ncg     rms          rms(c)
DAV:   7    -0.832564927058E+03   -0.60889E-04   -0.13663E-03  4728   0.133E-01    0.746E-02
DAV:   8    -0.832564909704E+03    0.17355E-04   -0.22709E-04  3104   0.673E-02
   1 F= -.83256491E+03 E0= -.83256491E+03  d E =-.218133E-30
the core state eigenenergies are
   1-  1s   -516.0037

       N       E                     dE             d eps       ncg     rms          rms(c)
DAV:  13    -0.961942291010E+03   -0.13962E-04   -0.11699E-03  3704   0.121E-01    0.588E-02
DAV:  14    -0.961942273491E+03    0.17519E-04   -0.13588E-04  2392   0.386E-02
   1 F= -.96194227E+03 E0= -.96194227E+03  d E =-.538696E-31
```

VASP's list of core levels for the supercell without the hole has it at -516.0037 eV. So the hole adds (-961.942) − (-832.565) + (-516.004) + 0.547 = -644.834 eV to the level's depth.

A hole in Se5's 3d shell, on a 2×2×2 mesh. The settings with the hole are below, and then the last cycles without it and with it.

```
ENCUT = 450
LREAL = Auto
NBANDS = 207
ISMEAR = 0
SIGMA = 0.03
METAGGA = R2SCAN
ICORELEVEL = 2
CLNT = 2
CLN = 3
CLL = 2
CLZ = 1
NELECT = 396.0

       N       E                     dE             d eps       ncg     rms          rms(c)
DAV:   6    -0.832572269265E+03    0.93885E-04   -0.11425E-03  4248   0.103E-01    0.128E-01
DAV:   7    -0.832572320390E+03   -0.51125E-04   -0.55322E-04  3584   0.761E-02
   1 F= -.83257232E+03 E0= -.83257232E+03  d E =-.508317E-29
the core state eigenenergies are
  37-  1s -12572.4705  2s  -1626.3065  2p  -1434.2142  3s   -218.4994  3p   -157.1878
       3d    -55.4095

       N       E                     dE             d eps       ncg     rms          rms(c)
DAV:  12    -0.877405844366E+03    0.73573E-04   -0.33310E-04  2960   0.531E-02    0.573E-02
DAV:  13    -0.877405832578E+03    0.11789E-04   -0.21297E-04  2520   0.474E-02
   1 F= -.87740583E+03 E0= -.87740583E+03  d E =-.229784E-11
```

VASP's list of core levels for the supercell without the hole has it at -55.4095 eV. So the hole adds (-877.406) − (-832.572) + (-55.410) + 0.547 = -99.696 eV to the level's depth.

A hole in Se7's 3d shell, on a 2×2×2 mesh. The settings with the hole are below, and then the last cycles without it and with it.

```
ENCUT = 450
LREAL = Auto
NBANDS = 207
ISMEAR = 0
SIGMA = 0.03
METAGGA = R2SCAN
ICORELEVEL = 2
CLNT = 2
CLN = 3
CLL = 2
CLZ = 1
NELECT = 396.0

       N       E                     dE             d eps       ncg     rms          rms(c)
DAV:   6    -0.832571331475E+03    0.94252E-04   -0.11269E-03  4256   0.103E-01    0.127E-01
DAV:   7    -0.832571382546E+03   -0.51071E-04   -0.54172E-04  3552   0.754E-02
   1 F= -.83257138E+03 E0= -.83257138E+03  d E =-.611534E-29
the core state eigenenergies are
  37-  1s -12572.6118  2s  -1626.4480  2p  -1434.3553  3s   -218.6509  3p   -157.3394
       3d    -55.5611

       N       E                     dE             d eps       ncg     rms          rms(c)
DAV:  12    -0.877312245233E+03    0.38862E-04   -0.60741E-04  3896   0.619E-02    0.855E-02
DAV:  13    -0.877312235138E+03    0.10096E-04   -0.26579E-04  2896   0.460E-02
   1 F= -.87731224E+03 E0= -.87731224E+03  d E =-.864301E-15
```

VASP's list of core levels for the supercell without the hole has it at -55.5611 eV. So the hole adds (-877.312) − (-832.571) + (-55.561) + 0.547 = -99.755 eV to the level's depth.

A hole in Se8's 3d shell, on a 2×2×2 mesh. The settings with the hole are below, and then the last cycles without it and with it.

```
ENCUT = 450
LREAL = Auto
NBANDS = 207
ISMEAR = 0
SIGMA = 0.03
METAGGA = R2SCAN
ICORELEVEL = 2
CLNT = 2
CLN = 3
CLL = 2
CLZ = 1
NELECT = 396.0

       N       E                     dE             d eps       ncg     rms          rms(c)
DAV:   6    -0.832572186839E+03    0.95188E-04   -0.11210E-03  4256   0.102E-01    0.130E-01
DAV:   7    -0.832572237961E+03   -0.51123E-04   -0.55649E-04  3544   0.768E-02
   1 F= -.83257224E+03 E0= -.83257224E+03  d E =-.544065E-29
the core state eigenenergies are
  37-  1s -12572.5319  2s  -1626.3666  2p  -1434.2746  3s   -218.5539  3p   -157.2421
       3d    -55.4634

       N       E                     dE             d eps       ncg     rms          rms(c)
DAV:  12    -0.877421676880E+03    0.75086E-04   -0.44868E-04  3432   0.641E-02    0.703E-02
DAV:  13    -0.877421665215E+03    0.11665E-04   -0.18931E-04  2384   0.417E-02
   1 F= -.87742167E+03 E0= -.87742167E+03  d E =-.192251E-12
```

VASP's list of core levels for the supercell without the hole has it at -55.4634 eV. So the hole adds (-877.422) − (-832.572) + (-55.463) + 0.547 = -99.766 eV to the level's depth.

A hole in Sr1's 3d shell, on a 2×2×2 mesh. The settings with the hole are below, and then the last cycles without it and with it.

```
ENCUT = 450
LREAL = Auto
NBANDS = 207
ISMEAR = 0
SIGMA = 0.03
METAGGA = R2SCAN
ICORELEVEL = 2
CLNT = 3
CLN = 3
CLL = 2
CLZ = 1
NELECT = 396.0

       N       E                     dE             d eps       ncg     rms          rms(c)
DAV:   7    -0.837281214239E+03   -0.41595E-04   -0.97365E-04  3912   0.102E-01    0.673E-02
DAV:   8    -0.837281200692E+03    0.13547E-04   -0.27382E-04  2760   0.545E-02
   1 F= -.83728120E+03 E0= -.83728120E+03  d E =-.603733E-28
the core state eigenenergies are
  49-  1s -16010.5968  2s  -2177.4709  2p  -1938.6701  3s   -336.9081  3p   -258.5590
       3d   -128.8162

       N       E                     dE             d eps       ncg     rms          rms(c)
DAV:  12    -0.962480920708E+03    0.11102E-03   -0.68327E-04  3472   0.719E-02    0.827E-02
DAV:  13    -0.962480922617E+03   -0.19085E-05   -0.21350E-04  2808   0.369E-02
   1 F= -.96248092E+03 E0= -.96248092E+03  d E =-.100639E-15
```

VASP's list of core levels for the supercell without the hole has it at -128.8162 eV. So the hole adds (-962.481) − (-837.281) + (-128.816) + 0.547 = -253.469 eV to the level's depth.

A hole in Sr2's 3d shell, on a 2×2×2 mesh. The settings with the hole are below, and then the last cycles without it and with it.

```
ENCUT = 450
LREAL = Auto
NBANDS = 207
ISMEAR = 0
SIGMA = 0.03
METAGGA = R2SCAN
ICORELEVEL = 2
CLNT = 3
CLN = 3
CLL = 2
CLZ = 1
NELECT = 396.0

       N       E                     dE             d eps       ncg     rms          rms(c)
DAV:   7    -0.837281027341E+03   -0.38159E-04   -0.79540E-04  3912   0.929E-02    0.649E-02
DAV:   8    -0.837281017586E+03    0.97550E-05   -0.21266E-04  2488   0.500E-02
   1 F= -.83728102E+03 E0= -.83728102E+03  d E =-.917337E-28
the core state eigenenergies are
  49-  1s -16010.5308  2s  -2177.4055  2p  -1938.6046  3s   -336.8435  3p   -258.4945
       3d   -128.7517

       N       E                     dE             d eps       ncg     rms          rms(c)
DAV:  12    -0.962552667412E+03    0.25958E-03   -0.17226E-03  4248   0.123E-01    0.953E-02
DAV:  13    -0.962552681665E+03   -0.14253E-04   -0.45435E-04  3536   0.545E-02
   1 F= -.96255268E+03 E0= -.96255268E+03  d E =-.110959E-20
```

VASP's list of core levels for the supercell without the hole has it at -128.7517 eV. So the hole adds (-962.553) − (-837.281) + (-128.752) + 0.547 = -253.476 eV to the level's depth.

A hole in Sr4's 3d shell, on a 2×2×2 mesh. The settings with the hole are below, and then the last cycles without it and with it.

```
ENCUT = 450
LREAL = Auto
NBANDS = 207
ISMEAR = 0
SIGMA = 0.03
METAGGA = R2SCAN
ICORELEVEL = 2
CLNT = 3
CLN = 3
CLL = 2
CLZ = 1
NELECT = 396.0

       N       E                     dE             d eps       ncg     rms          rms(c)
DAV:   7    -0.837281976110E+03   -0.32412E-04   -0.87608E-04  4080   0.988E-02    0.676E-02
DAV:   8    -0.837281965467E+03    0.10644E-04   -0.25505E-04  2632   0.535E-02
   1 F= -.83728197E+03 E0= -.83728197E+03  d E =-.361160E-29
the core state eigenenergies are
  49-  1s -16010.5595  2s  -2177.4347  2p  -1938.6337  3s   -336.8742  3p   -258.5252
       3d   -128.7824

       N       E                     dE             d eps       ncg     rms          rms(c)
DAV:  12    -0.962512797533E+03    0.17461E-03   -0.13063E-03  4224   0.108E-01    0.106E-01
DAV:  13    -0.962512766998E+03    0.30535E-04   -0.41022E-04  3272   0.516E-02
   1 F= -.96251277E+03 E0= -.96251277E+03  d E =-.630075E-25
```

VASP's list of core levels for the supercell without the hole has it at -128.7824 eV. So the hole adds (-962.513) − (-837.282) + (-128.782) + 0.547 = -253.466 eV to the level's depth.

A hole in Ba1's 3d shell, on a 2×2×2 mesh. The settings with the hole are below, and then the last cycles without it and with it.

```
ENCUT = 450
LREAL = Auto
NBANDS = 207
ISMEAR = 0
SIGMA = 0.03
METAGGA = R2SCAN
ICORELEVEL = 2
CLNT = 4
CLN = 3
CLL = 2
CLZ = 1
NELECT = 396.0

       N       E                     dE             d eps       ncg     rms          rms(c)
DAV:   7    -0.834012115232E+03   -0.21829E-04   -0.84887E-04  3144   0.935E-02    0.841E-02
DAV:   8    -0.834012109081E+03    0.61505E-05   -0.13147E-04  2184   0.770E-02
   1 F= -.83401211E+03 E0= -.83401211E+03  d E =-.274627E-17
the core state eigenenergies are
  53-  1s -37375.8101  2s  -5928.2319  2p  -5321.6832  3s  -1255.4918  3p  -1059.8745
       3d   -776.1418  4s   -243.6243  4p   -179.9180  4d    -86.8947

       N       E                     dE             d eps       ncg     rms          rms(c)
DAV:  38    -0.865324524824E+03    0.29951E-03   -0.12092E-03  4632   0.112E-01    0.367E-01
DAV:  39    -0.865324561136E+03   -0.36312E-04   -0.14300E-04  2216   0.308E-02
   1 F= -.86532456E+03 E0= -.86532456E+03  d E =-.164395E-16
```

VASP's list of core levels for the supercell without the hole has it at -776.1418 eV. So the hole adds (-865.325) − (-834.012) + (-776.142) + 0.547 = -806.907 eV to the level's depth.

A hole in Ba4's 3d shell, on a 2×2×2 mesh. The settings with the hole are below, and then the last cycles without it and with it.

```
ENCUT = 450
LREAL = Auto
NBANDS = 207
ISMEAR = 0
SIGMA = 0.03
METAGGA = R2SCAN
ICORELEVEL = 2
CLNT = 4
CLN = 3
CLL = 2
CLZ = 1
NELECT = 396.0

       N       E                     dE             d eps       ncg     rms          rms(c)
DAV:   7    -0.834002839145E+03   -0.38329E-04   -0.11579E-03  3352   0.107E-01    0.838E-02
DAV:   8    -0.834002830201E+03    0.89443E-05   -0.16395E-04  2304   0.762E-02
   1 F= -.83400283E+03 E0= -.83400283E+03  d E =-.323066E-15
the core state eigenenergies are
  53-  1s -37376.0133  2s  -5928.4324  2p  -5321.8841  3s  -1255.6871  3p  -1060.0698
       3d   -776.3377  4s   -243.8102  4p   -180.1029  4d    -87.0775

       N       E                     dE             d eps       ncg     rms          rms(c)
DAV:  32    -0.865145733423E+03    0.74236E-03   -0.40561E-04  2648   0.645E-02    0.345E-01
DAV:  33    -0.865145676952E+03    0.56471E-04   -0.41410E-04  3312   0.525E-02
   1 F= -.86514568E+03 E0= -.86514568E+03  d E =-.262015E-12
```

VASP's list of core levels for the supercell without the hole has it at -776.3377 eV. So the hole adds (-865.146) − (-834.003) + (-776.338) + 0.547 = -806.933 eV to the level's depth.

A hole in Pb1's 4f shell, on a 2×2×2 mesh. The settings with the hole are below, and then the last cycles without it and with it.

```
ENCUT = 450
LREAL = Auto
NBANDS = 213
ISMEAR = 0
SIGMA = 0.03
NELECT = 408.0
METAGGA = R2SCAN
ICORELEVEL = 2
CLNT = 5
CLN = 4
CLL = 3
CLZ = 1

       N       E                     dE             d eps       ncg     rms          rms(c)
DAV:   7    -0.832181197527E+03   -0.65038E-04   -0.21213E-03  3865   0.149E-01    0.837E-02
DAV:   8    -0.832181141292E+03    0.56235E-04   -0.40555E-04  3568   0.849E-02
   1 F= -.83218114E+03 E0= -.83218114E+03  d E =-.233408E-88
the core state eigenenergies are
  59-  1s -88308.2268  2s -15833.4779  2p -13588.2527  3s  -3816.4144  3p  -3170.9746
       3d  -2514.8259  4s   -871.1338  4p   -658.5361  4d   -412.3086  4f   -140.4374
       5p    -85.0266  5p    -85.0266

       N       E                     dE             d eps       ncg     rms          rms(c)
DAV:  11    -0.110323210896E+04    0.22311E-03   -0.12024E-03  3488   0.957E-02    0.714E-02
DAV:  12    -0.110323205717E+04    0.51790E-04   -0.12197E-04  2177   0.601E-02
   1 F= -.11032321E+04 E0= -.11032321E+04  d E =-.104939E-36
```

VASP's list of core levels for the supercell without the hole has it at -140.4374 eV. So the hole adds (-1103.232) − (-832.181) + (-140.437) + 0.547 = -410.941 eV to the level's depth.

A hole in Pb2's 4f shell, on a 2×2×2 mesh. The settings with the hole are below, and then the last cycles without it and with it.

```
ENCUT = 450
LREAL = Auto
NBANDS = 213
ISMEAR = 0
SIGMA = 0.03
NELECT = 408.0
METAGGA = R2SCAN
ICORELEVEL = 2
CLNT = 5
CLN = 4
CLL = 3
CLZ = 1

       N       E                     dE             d eps       ncg     rms          rms(c)
DAV:   7    -0.832167729303E+03   -0.68842E-04   -0.18425E-03  3963   0.132E-01    0.886E-02
DAV:   8    -0.832167673975E+03    0.55328E-04   -0.39129E-04  3488   0.855E-02
   1 F= -.83216767E+03 E0= -.83216767E+03  d E =-.663485E-89
the core state eigenenergies are
  59-  1s -88308.0048  2s -15833.2582  2p -13588.0329  3s  -3816.1973  3p  -3170.7575
       3d  -2514.6085  4s   -870.9203  4p   -658.3231  4d   -412.0959  4f   -140.2252
       5p    -84.8225  5p    -84.8225

       N       E                     dE             d eps       ncg     rms          rms(c)
DAV:  11    -0.110342031330E+04    0.15894E-03   -0.10334E-03  3832   0.948E-02    0.564E-02
DAV:  12    -0.110342026800E+04    0.45303E-04   -0.16376E-04  2313   0.509E-02
   1 F= -.11034203E+04 E0= -.11034203E+04  d E =-.737543E-32
```

VASP's list of core levels for the supercell without the hole has it at -140.2252 eV. So the hole adds (-1103.420) − (-832.168) + (-140.225) + 0.547 = -410.930 eV to the level's depth.

| Site | Depth (eV) | Hole taken from | What it adds (eV) | Sum (eV) |
| --- | --- | --- | --- | --- |
| O1 | 517.373 | O32 | -644.834 | -127.461 |
| O2 | 517.404 | O24 | -644.922 | -127.518 |
| O3 | 517.380 | O4 | -644.850 | -127.470 |
| O4 | 517.333 | O4 | -644.850 | -127.518 |
| O5 | 517.386 | O26 | -644.823 | -127.437 |
| O6 | 517.434 | O26 | -644.823 | -127.389 |
| O7 | 517.339 | O32 | -644.834 | -127.495 |
| O8 | 517.360 | O32 | -644.834 | -127.474 |
| O9 | 517.582 | O9 | -644.986 | -127.404 |
| O10 | 517.384 | O31 | -644.948 | -127.564 |
| O11 | 517.351 | O32 | -644.834 | -127.483 |
| O12 | 517.389 | O31 | -644.948 | -127.558 |
| O13 | 517.358 | O26 | -644.823 | -127.465 |
| O14 | 517.521 | O9 | -644.986 | -127.465 |
| O15 | 517.358 | O4 | -644.850 | -127.492 |
| O16 | 517.428 | O31 | -644.948 | -127.520 |
| O17 | 517.565 | O31 | -644.948 | -127.383 |
| O18 | 517.542 | O9 | -644.986 | -127.444 |
| O19 | 517.350 | O32 | -644.834 | -127.484 |
| O20 | 517.518 | O20 | -645.079 | -127.561 |
| O21 | 517.414 | O31 | -644.948 | -127.534 |
| O22 | 517.409 | O26 | -644.823 | -127.414 |
| O23 | 517.335 | O26 | -644.823 | -127.489 |
| O24 | 517.332 | O24 | -644.922 | -127.590 |
| O25 | 517.562 | O25 | -645.065 | -127.503 |
| O26 | 517.395 | O26 | -644.823 | -127.428 |
| O27 | 517.367 | O32 | -644.834 | -127.467 |
| O28 | 517.441 | O26 | -644.823 | -127.382 |
| O29 | 517.383 | O26 | -644.823 | -127.441 |
| O30 | 517.409 | O31 | -644.948 | -127.538 |
| O31 | 517.479 | O31 | -644.948 | -127.469 |
| O32 | 517.392 | O32 | -644.834 | -127.442 |
| O33 | 517.373 | O26 | -644.823 | -127.450 |
| O34 | 517.358 | O24 | -644.922 | -127.564 |
| O35 | 517.481 | O9 | -644.986 | -127.505 |
| O36 | 517.412 | O24 | -644.922 | -127.510 |
| Se1 | 56.907 | Se8 | -99.766 | -42.858 |
| Se2 | 57.014 | Se7 | -99.755 | -42.740 |
| Se3 | 56.967 | Se5 | -99.696 | -42.729 |
| Se4 | 56.939 | Se8 | -99.766 | -42.827 |
| Se5 | 56.904 | Se5 | -99.696 | -42.792 |
| Se6 | 56.973 | Se7 | -99.755 | -42.781 |
| Se7 | 57.050 | Se7 | -99.755 | -42.705 |
| Se8 | 56.957 | Se8 | -99.766 | -42.809 |
| Se9 | 57.002 | Se8 | -99.766 | -42.763 |
| Se10 | 56.978 | Se7 | -99.755 | -42.777 |
| Se11 | 56.958 | Se7 | -99.755 | -42.797 |
| Se12 | 56.995 | Se7 | -99.755 | -42.759 |
| Sr1 | 130.381 | Sr1 | -253.469 | -123.087 |
| Sr2 | 130.319 | Sr2 | -253.476 | -123.157 |
| Sr3 | 130.312 | Sr1 | -253.469 | -123.156 |
| Sr4 | 130.349 | Sr4 | -253.466 | -123.116 |
| Ba1 | 777.762 | Ba1 | -806.907 | -29.145 |
| Ba2 | 777.882 | Ba4 | -806.933 | -29.051 |
| Ba3 | 777.936 | Ba4 | -806.933 | -28.997 |
| Ba4 | 777.957 | Ba4 | -806.933 | -28.976 |
| Ba5 | 777.899 | Ba4 | -806.933 | -29.034 |
| Ba6 | 777.928 | Ba4 | -806.933 | -29.005 |
| Pb1 | 141.915 | Pb1 | -410.941 | -269.026 |
| Pb2 | 141.704 | Pb2 | -410.930 | -269.226 |

### BaSeO3, a competing phase

Within 0.02 Å its space group is Pnma, and its cell of 20 atoms has these vectors in Å, which fix x, y and z: a₁ = (0.0000, 0.0000, -4.6883); a₂ = (0.0000, -5.6241, 0.0000); a₃ = (-12.9917, 0.0000, 0.0000). Each atom's number in VASP's tables for this cell (a supercell has its own), its site and its fractional coordinates are:

(This output is printed above, under “NMR shieldings of Ba3Sr2PbSe6O18, polymorph F1”.)

(This table is printed above, under “NMR shieldings of Ba3Sr2PbSe6O18, polymorph F1”.)

The ground state in r²SCAN, on a 5×4×2 mesh, where the highest filled level is at 2.6621 and the lowest empty one at 7.2084 eV. Its core levels, by atom, are:

```
       N       E                     dE             d eps       ncg     rms          rms(c)
DAV:   8    -0.281943838063E+03    0.15100E-05   -0.35933E-06  2696   0.187E-02
   1 F= -.28194384E+03 E0= -.28194384E+03  d E =-.127983E-13

the core state eigenenergies are
   1-  1s   -514.5226
   2-  1s   -514.5226
   3-  1s   -514.5231
   4-  1s   -514.5231
   5-  1s   -514.5226
   6-  1s   -514.5226
   7-  1s   -514.5231
   8-  1s   -514.5226
   9-  1s   -514.5231
  10-  1s   -514.5226
  11-  1s   -514.5226
  12-  1s   -514.5226
  13-  1s -12571.1738  2s  -1625.0055  2p  -1432.9134  3s   -217.2004  3p   -155.8885
       3d    -54.1092
  14-  1s -12571.1738  2s  -1625.0055  2p  -1432.9134  3s   -217.2004  3p   -155.8885
       3d    -54.1092
  15-  1s -12571.1738  2s  -1625.0055  2p  -1432.9134  3s   -217.2004  3p   -155.8885
       3d    -54.1092
  16-  1s -12571.1738  2s  -1625.0055  2p  -1432.9134  3s   -217.2004  3p   -155.8885
       3d    -54.1092
  17-  1s -37374.8236  2s  -5927.2418  2p  -5320.6937  3s  -1254.4939  3p  -1058.8766
       3d   -775.1448  4s   -242.6121  4p   -178.9043  4d    -85.8779
  18-  1s -37374.8236  2s  -5927.2418  2p  -5320.6937  3s  -1254.4939  3p  -1058.8766
       3d   -775.1448  4s   -242.6121  4p   -178.9043  4d    -85.8779
  19-  1s -37374.8236  2s  -5927.2418  2p  -5320.6937  3s  -1254.4939  3p  -1058.8766
       3d   -775.1448  4s   -242.6121  4p   -178.9043  4d    -85.8779
  20-  1s -37374.8236  2s  -5927.2418  2p  -5320.6937  3s  -1254.4939  3p  -1058.8766
       3d   -775.1448  4s   -242.6121  4p   -178.9043  4d    -85.8779
```

The ground state in LAK, on a 5×4×2 mesh, where the highest filled level is at 2.7920 and the lowest empty one at 7.4683 eV. Its core levels, by atom, are:

```
       N       E                     dE             d eps       ncg     rms          rms(c)
DAV:  11     0.103373932161E+03   -0.12603E-05   -0.54179E-06  2472   0.262E-02
   1 F= 0.10337393E+03 E0= 0.10337393E+03  d E =-.208152E-17

the core state eigenenergies are
   1-  1s   -515.0988
   2-  1s   -515.0988
   3-  1s   -515.1039
   4-  1s   -515.1039
   5-  1s   -515.0988
   6-  1s   -515.0988
   7-  1s   -515.1039
   8-  1s   -515.0988
   9-  1s   -515.1039
  10-  1s   -515.0988
  11-  1s   -515.0988
  12-  1s   -515.0988
  13-  1s -12585.3739  2s  -1632.2090  2p  -1440.9286  3s   -220.6005  3p   -158.9861
       3d    -56.4379
  14-  1s -12585.3739  2s  -1632.2089  2p  -1440.9286  3s   -220.6005  3p   -158.9861
       3d    -56.4379
  15-  1s -12585.3739  2s  -1632.2090  2p  -1440.9286  3s   -220.6005  3p   -158.9861
       3d    -56.4379
  16-  1s -12585.3739  2s  -1632.2089  2p  -1440.9286  3s   -220.6005  3p   -158.9861
       3d    -56.4379
  17-  1s -37400.8993  2s  -5942.1930  2p  -5336.8518  3s  -1260.4333  3p  -1065.0454
       3d   -782.2252  4s   -245.7707  4p   -181.9539  4d    -88.4653
  18-  1s -37400.8993  2s  -5942.1930  2p  -5336.8518  3s  -1260.4333  3p  -1065.0454
       3d   -782.2252  4s   -245.7707  4p   -181.9539  4d    -88.4653
  19-  1s -37400.8993  2s  -5942.1930  2p  -5336.8518  3s  -1260.4333  3p  -1065.0454
       3d   -782.2252  4s   -245.7707  4p   -181.9539  4d    -88.4653
  20-  1s -37400.8993  2s  -5942.1930  2p  -5336.8518  3s  -1260.4333  3p  -1065.0454
       3d   -782.2252  4s   -245.7707  4p   -181.9539  4d    -88.4653
```

A level's depth is the highest filled level less its own energy:

| Site | Shell | Depth in r²SCAN (eV) | Depth in LAK (eV) |
| --- | --- | --- | --- |
| O1 | 1s | 517.185 | 517.891 |
| O2 | 1s | 517.185 | 517.896 |
| Se1 | 3d | 56.771 | 59.230 |
| Ba1 | 3d | 777.807 | 785.017 |

Its holes are made in a supercell of 80 atoms, in which a hole's images lie at least 10.9 Å away. The electron leaves the cell, whose charge a uniform background cancels.

The charge's images are screened by the electrons' permittivity, which r²SCAN gives, for independent particles and at zero frequency, as:

```
  frequency dependent      REAL DIELECTRIC FUNCTION (independent particle, no local field effects) density-density
     E(ev)        X           Y           Z          XY          YZ          ZX
  --------------------------------------------------------------------------------------------------------------
    0.000000    3.403812    3.695207    3.610033    0.000000   -0.000000    0.000000
```

With it, Ewald's sum for a point charge in this supercell gives 0.507 eV, which the images have taken off the hole's energy and is added back.

A hole in O2's 1s shell, on a 2×2×2 mesh. The settings with the hole are below, and then the last cycles without it and with it.

```
ENCUT = 450
LREAL = Auto
NBANDS = 284
ISMEAR = 0
SIGMA = 0.03
METAGGA = R2SCAN
ICORELEVEL = 2
CLNT = 1
CLN = 1
CLL = 0
CLZ = 1
NELECT = 544.0

       N       E                     dE             d eps       ncg     rms          rms(c)
DAV:   6    -0.110300420118E+04   -0.85590E-04   -0.96909E-04  4928   0.908E-02    0.107E-01
DAV:   7    -0.110300423797E+04   -0.36793E-04   -0.13618E-04  2040   0.298E-02
   1 F= -.11030042E+04 E0= -.11030042E+04  d E =-.187766E-11
the core state eigenenergies are
   1-  1s   -516.2747

       N       E                     dE             d eps       ncg     rms          rms(c)
DAV:  14    -0.123211241589E+04    0.87452E-04   -0.12578E-03  3984   0.123E-01    0.788E-02
DAV:  15    -0.123211234483E+04    0.71056E-04   -0.49334E-04  3128   0.655E-02
   1 F= -.12321123E+04 E0= -.12321123E+04  d E =-.880231E-24
```

VASP's list of core levels for the supercell without the hole has it at -516.2747 eV. So the hole adds (-1232.112) − (-1103.004) + (-516.275) + 0.507 = -644.876 eV to the level's depth.

A hole in Se1's 3d shell, on a 2×2×2 mesh. The settings with the hole are below, and then the last cycles without it and with it.

```
ENCUT = 450
LREAL = Auto
NBANDS = 284
ISMEAR = 0
SIGMA = 0.03
METAGGA = R2SCAN
ICORELEVEL = 2
CLNT = 2
CLN = 3
CLL = 2
CLZ = 1
NELECT = 544.0

       N       E                     dE             d eps       ncg     rms          rms(c)
DAV:   6    -0.110301218347E+04   -0.16052E-03   -0.79588E-04  3520   0.620E-02    0.930E-02
DAV:   7    -0.110301221140E+04   -0.27934E-04   -0.87038E-05  1920   0.271E-02
   1 F= -.11030122E+04 E0= -.11030122E+04  d E =-.101695E-16
the core state eigenenergies are
  49-  1s -12572.8016  2s  -1626.6359  2p  -1434.5434  3s   -218.8372  3p   -157.5256
       3d    -55.7469

       N       E                     dE             d eps       ncg     rms          rms(c)
DAV:  13    -0.114743324858E+04    0.27885E-03   -0.66550E-04  3528   0.108E-01    0.256E-02
DAV:  14    -0.114743324498E+04    0.36093E-05   -0.47403E-04  3200   0.512E-02
   1 F= -.11474332E+04 E0= -.11474332E+04  d E =-.874211E-12
```

VASP's list of core levels for the supercell without the hole has it at -55.7469 eV. So the hole adds (-1147.433) − (-1103.012) + (-55.747) + 0.507 = -99.661 eV to the level's depth.

A hole in Ba1's 3d shell, on a 2×2×2 mesh. The settings with the hole are below, and then the last cycles without it and with it.

```
ENCUT = 450
LREAL = Auto
NBANDS = 284
ISMEAR = 0
SIGMA = 0.03
METAGGA = R2SCAN
ICORELEVEL = 2
CLNT = 3
CLN = 3
CLL = 2
CLZ = 1
NELECT = 544.0

       N       E                     dE             d eps       ncg     rms          rms(c)
DAV:   6    -0.110443674264E+04   -0.13402E-03   -0.13738E-03  4800   0.109E-01    0.906E-02
DAV:   7    -0.110443677587E+04   -0.33228E-04   -0.96665E-05  1912   0.323E-02
   1 F= -.11044368E+04 E0= -.11044368E+04  d E =-.219673E-16
the core state eigenenergies are
  65-  1s -37376.3698  2s  -5928.7877  2p  -5322.2397  3s  -1256.0395  3p  -1060.4222
       3d   -776.6905  4s   -244.1571  4p   -180.4492  4d    -87.4226

       N       E                     dE             d eps       ncg     rms          rms(c)
DAV:  26    -0.113513499032E+04    0.69684E-03   -0.26131E-03  4104   0.124E-01    0.166E-01
DAV:  27    -0.113513502692E+04   -0.36600E-04   -0.48109E-04  3168   0.492E-02
   1 F= -.11351350E+04 E0= -.11351350E+04  d E =-.907205E-12
```

VASP's list of core levels for the supercell without the hole has it at -776.6905 eV. So the hole adds (-1135.135) − (-1104.437) + (-776.691) + 0.507 = -806.882 eV to the level's depth.

| Site | Depth (eV) | Hole taken from | What it adds (eV) | Sum (eV) |
| --- | --- | --- | --- | --- |
| O1 | 517.185 | O2 | -644.876 | -127.691 |
| O2 | 517.185 | O2 | -644.876 | -127.691 |
| Se1 | 56.771 | Se1 | -99.661 | -42.890 |
| Ba1 | 777.807 | Ba1 | -806.882 | -29.075 |

### SrSeO3, a competing phase

Within 0.02 Å its space group is P21/m, and its cell of 10 atoms has these vectors in Å, which fix x, y and z: a₁ = (4.4522, 0.0000, 0.0094); a₂ = (0.0000, 5.4410, 0.0000); a₃ = (-1.8959, 0.0000, 6.1930). Each atom's number in VASP's tables for this cell (a supercell has its own), its site and its fractional coordinates are:

(This output is printed above, under “NMR shieldings of Ba3Sr2PbSe6O18, polymorph F1”.)

(This table is printed above, under “NMR shieldings of Ba3Sr2PbSe6O18, polymorph F1”.)

The ground state in r²SCAN, on a 6×4×4 mesh, where the highest filled level is at 2.8140 and the lowest empty one at 6.9873 eV. Its core levels, by atom, are:

```
       N       E                     dE             d eps       ncg     rms          rms(c)
DAV:  10    -0.124956999097E+03    0.14844E-05   -0.70250E-07  2784   0.838E-03
   1 F= -.12495700E+03 E0= -.12495700E+03  d E =-.107082E-11

the core state eigenenergies are
   1-  1s   -514.5649
   2-  1s   -514.5649
   3-  1s   -514.5649
   4-  1s   -514.5649
   5-  1s   -514.5423
   6-  1s   -514.5423
   7-  1s -12571.1797  2s  -1625.0176  2p  -1432.9248  3s   -217.2218  3p   -155.9104
       3d    -54.1326
   8-  1s -12571.1797  2s  -1625.0176  2p  -1432.9248  3s   -217.2218  3p   -155.9104
       3d    -54.1326
   9-  1s -16009.2065  2s  -2176.0853  2p  -1937.2837  3s   -335.5328  3p   -257.1840
       3d   -127.4412
  10-  1s -16009.2065  2s  -2176.0853  2p  -1937.2837  3s   -335.5328  3p   -257.1840
       3d   -127.4412
```

The ground state in LAK, on a 6×4×4 mesh, where the highest filled level is at 2.9408 and the lowest empty one at 7.2787 eV. Its core levels, by atom, are:

```
       N       E                     dE             d eps       ncg     rms          rms(c)
DAV:  13     0.107189472889E+02    0.17510E-05   -0.15337E-06  2644   0.102E-02
   1 F= 0.10718947E+02 E0= 0.10718947E+02  d E =-.259369E-25

the core state eigenenergies are
   1-  1s   -515.1434
   2-  1s   -515.1434
   3-  1s   -515.1434
   4-  1s   -515.1434
   5-  1s   -515.1230
   6-  1s   -515.1230
   7-  1s -12585.3707  2s  -1632.2137  2p  -1440.9324  3s   -220.6178  3p   -159.0041
       3d    -56.4582
   8-  1s -12585.3707  2s  -1632.2137  2p  -1440.9324  3s   -220.6178  3p   -159.0042
       3d    -56.4582
   9-  1s -16025.5685  2s  -2184.5756  2p  -1946.6844  3s   -339.4139  3p   -260.8516
       3d   -130.6210
  10-  1s -16025.5685  2s  -2184.5756  2p  -1946.6844  3s   -339.4139  3p   -260.8516
       3d   -130.6210
```

A level's depth is the highest filled level less its own energy:

| Site | Shell | Depth in r²SCAN (eV) | Depth in LAK (eV) |
| --- | --- | --- | --- |
| O1 | 1s | 517.379 | 518.084 |
| O2 | 1s | 517.356 | 518.064 |
| Se1 | 3d | 56.947 | 59.399 |
| Sr1 | 3d | 130.255 | 133.562 |

Its holes are made in a supercell of 40 atoms, in which a hole's images lie at least 8.6 Å away. The electron leaves the cell, whose charge a uniform background cancels.

The charge's images are screened by the electrons' permittivity, which r²SCAN gives, for independent particles and at zero frequency, as:

```
  frequency dependent      REAL DIELECTRIC FUNCTION (independent particle, no local field effects) density-density
     E(ev)        X           Y           Z          XY          YZ          ZX
  --------------------------------------------------------------------------------------------------------------
    0.000000    3.693175    3.748461    3.419331    0.000000    0.000000    0.275711
```

With it, Ewald's sum for a point charge in this supercell gives 0.677 eV, which the images have taken off the hole's energy and is added back.

A hole in O2's 1s shell, on a 2×2×2 mesh. The settings with the hole are below, and then the last cycles without it and with it.

```
ENCUT = 450
LREAL = Auto
NBANDS = 144
ISMEAR = 0
SIGMA = 0.03
METAGGA = R2SCAN
ICORELEVEL = 2
CLNT = 1
CLN = 1
CLL = 0
CLZ = 1
NELECT = 272.0

       N       E                     dE             d eps       ncg     rms          rms(c)
DAV:   7    -0.461162106688E+03   -0.43332E-04   -0.43830E-04  2104   0.725E-02    0.367E-02
DAV:   8    -0.461162096493E+03    0.10196E-04   -0.42192E-05  1016   0.392E-02
   1 F= -.46116210E+03 E0= -.46116210E+03  d E =-.124490E-28
the core state eigenenergies are
   1-  1s   -515.8157

       N       E                     dE             d eps       ncg     rms          rms(c)
DAV:  11    -0.590886726908E+03   -0.98696E-04   -0.69276E-04  2224   0.106E-01    0.757E-02
DAV:  12    -0.590886708620E+03    0.18289E-04   -0.37968E-04  2008   0.846E-02
   1 F= -.59088671E+03 E0= -.59088671E+03  d E =-.589559E-15
```

VASP's list of core levels for the supercell without the hole has it at -515.8157 eV. So the hole adds (-590.887) − (-461.162) + (-515.816) + 0.677 = -644.863 eV to the level's depth.

A hole in Se1's 3d shell, on a 2×2×2 mesh. The settings with the hole are below, and then the last cycles without it and with it.

```
ENCUT = 450
LREAL = Auto
NBANDS = 144
ISMEAR = 0
SIGMA = 0.03
METAGGA = R2SCAN
ICORELEVEL = 2
CLNT = 2
CLN = 3
CLL = 2
CLZ = 1
NELECT = 272.0

       N       E                     dE             d eps       ncg     rms          rms(c)
DAV:   6    -0.461171067676E+03    0.46473E-04   -0.94436E-04  1792   0.963E-02    0.649E-02
DAV:   7    -0.461171101316E+03   -0.33640E-04   -0.22485E-04  1592   0.457E-02
   1 F= -.46117110E+03 E0= -.46117110E+03  d E =-.371387E-27
the core state eigenenergies are
  25-  1s -12572.3381  2s  -1626.1787  2p  -1434.0855  3s   -218.3891  3p   -157.0780
       3d    -55.3009

       N       E                     dE             d eps       ncg     rms          rms(c)
DAV:  10    -0.506246483885E+03    0.87352E-04   -0.13223E-03  2160   0.126E-01    0.605E-02
DAV:  11    -0.506246491004E+03   -0.71192E-05   -0.20467E-04  1520   0.426E-02
   1 F= -.50624649E+03 E0= -.50624649E+03  d E =-.219583E-23
```

VASP's list of core levels for the supercell without the hole has it at -55.3009 eV. So the hole adds (-506.246) − (-461.171) + (-55.301) + 0.677 = -99.699 eV to the level's depth.

A hole in Sr1's 3d shell, on a 2×2×2 mesh. The settings with the hole are below, and then the last cycles without it and with it.

```
ENCUT = 450
LREAL = Auto
NBANDS = 144
ISMEAR = 0
SIGMA = 0.03
METAGGA = R2SCAN
ICORELEVEL = 2
CLNT = 3
CLN = 3
CLL = 2
CLZ = 1
NELECT = 272.0

       N       E                     dE             d eps       ncg     rms          rms(c)
DAV:   7    -0.465881371881E+03   -0.61829E-04   -0.45831E-04  1744   0.671E-02    0.484E-02
DAV:   8    -0.465881358511E+03    0.13370E-04   -0.51954E-05  1016   0.333E-02
   1 F= -.46588136E+03 E0= -.46588136E+03  d E =-.659962E-27
the core state eigenenergies are
  33-  1s -16010.2748  2s  -2177.1521  2p  -1938.3507  3s   -336.5970  3p   -258.2481
       3d   -128.5053

       N       E                     dE             d eps       ncg     rms          rms(c)
DAV:  11    -0.591528808105E+03    0.10701E-03   -0.40162E-03  1880   0.187E-01    0.127E-01
DAV:  12    -0.591528790688E+03    0.17417E-04   -0.37075E-04  1880   0.624E-02
   1 F= -.59152879E+03 E0= -.59152879E+03  d E =-.101792E-22
```

VASP's list of core levels for the supercell without the hole has it at -128.5053 eV. So the hole adds (-591.529) − (-465.881) + (-128.505) + 0.677 = -253.475 eV to the level's depth.

| Site | Depth (eV) | Hole taken from | What it adds (eV) | Sum (eV) |
| --- | --- | --- | --- | --- |
| O1 | 517.379 | O2 | -644.863 | -127.484 |
| O2 | 517.356 | O2 | -644.863 | -127.507 |
| Se1 | 56.947 | Se1 | -99.699 | -42.752 |
| Sr1 | 130.255 | Sr1 | -253.475 | -123.220 |

### PbSeO3, a competing phase

Within 0.02 Å its space group is P21/m, and its cell of 10 atoms has these vectors in Å, which fix x, y and z: a₁ = (4.5351, 0.0000, 0.0017); a₂ = (0.0000, 5.4901, 0.0000); a₃ = (-1.8279, 0.0000, 6.2594). Each atom's number in VASP's tables for this cell (a supercell has its own), its site and its fractional coordinates are:

(This output is printed above, under “NMR shieldings of Ba3Sr2PbSe6O18, polymorph F1”.)

(This table is printed above, under “NMR shieldings of Ba3Sr2PbSe6O18, polymorph F1”.)

The ground state in r²SCAN, on a 5×4×4 mesh, where the highest filled level is at 2.4475 and the lowest empty one at 6.1249 eV. Its core levels, by atom, are:

```
       N       E                     dE             d eps       ncg     rms          rms(c)
DAV:  10    -0.188044239206E+03    0.11203E-06   -0.10439E-06  2508   0.153E-02
   1 F= -.18804424E+03 E0= -.18804424E+03  d E =-.590392E-44

the core state eigenenergies are
   1-  1s   -515.5049
   2-  1s   -515.5049
   3-  1s   -515.5049
   4-  1s   -515.5049
   5-  1s   -515.3193
   6-  1s   -515.3193
   7-  1s -12571.9675  2s  -1625.8013  2p  -1433.7097  3s   -217.9775  3p   -156.6654
       3d    -54.8863
   8-  1s -12571.9675  2s  -1625.8013  2p  -1433.7097  3s   -217.9775  3p   -156.6654
       3d    -54.8863
   9-  1s -88307.3166  2s -15832.5681  2p -13587.3429  3s  -3815.5039  3p  -3170.0641
       3d  -2513.9155  4s   -870.2222  4p   -657.6244  4d   -411.3968  4f   -139.5257
       5p    -84.1163  5p    -84.1163
  10-  1s -88307.3166  2s -15832.5681  2p -13587.3429  3s  -3815.5039  3p  -3170.0641
       3d  -2513.9155  4s   -870.2222  4p   -657.6244  4d   -411.3968  4f   -139.5257
       5p    -84.1163  5p    -84.1163
```

The ground state in LAK, on a 5×4×4 mesh, where the highest filled level is at 2.6194 and the lowest empty one at 6.4747 eV. Its core levels, by atom, are:

```
       N       E                     dE             d eps       ncg     rms          rms(c)
DAV:   9     0.978991999422E+02    0.13538E-05   -0.13686E-06  2436   0.194E-02
   1 F= 0.97899200E+02 E0= 0.97899200E+02  d E =-.739893E-63

the core state eigenenergies are
   1-  1s   -515.9927
   2-  1s   -515.9927
   3-  1s   -515.9927
   4-  1s   -515.9927
   5-  1s   -515.8139
   6-  1s   -515.8139
   7-  1s -12586.1041  2s  -1632.9440  2p  -1441.6639  3s   -221.3251  3p   -159.7111
       3d    -57.1646
   8-  1s -12586.1040  2s  -1632.9439  2p  -1441.6639  3s   -221.3250  3p   -159.7111
       3d    -57.1646
   9-  1s -88341.8898  2s -15854.9001  2p -13611.9137  3s  -3825.6500  3p  -3180.8072
       3d  -2525.9949  4s   -875.0018  4p   -662.3379  4d   -416.2229  4f   -143.8714
       5p    -85.5791  5p    -85.5791
  10-  1s -88341.8898  2s -15854.9001  2p -13611.9137  3s  -3825.6500  3p  -3180.8072
       3d  -2525.9949  4s   -875.0018  4p   -662.3379  4d   -416.2229  4f   -143.8714
       5p    -85.5791  5p    -85.5791
```

A level's depth is the highest filled level less its own energy:

| Site | Shell | Depth in r²SCAN (eV) | Depth in LAK (eV) |
| --- | --- | --- | --- |
| O1 | 1s | 517.952 | 518.612 |
| O2 | 1s | 517.767 | 518.433 |
| Se1 | 3d | 57.334 | 59.784 |
| Pb1 | 4f | 141.973 | 146.491 |

Its holes are made in a supercell of 40 atoms, in which a hole's images lie at least 8.8 Å away. The electron leaves the cell, whose charge a uniform background cancels.

The charge's images are screened by the electrons' permittivity, which r²SCAN gives, for independent particles and at zero frequency, as:

```
  frequency dependent      REAL DIELECTRIC FUNCTION (independent particle, no local field effects) density-density
     E(ev)        X           Y           Z          XY          YZ          ZX
  --------------------------------------------------------------------------------------------------------------
    0.000000    4.685206    4.612868    4.477005    0.000000    0.000000    0.249768
```

With it, Ewald's sum for a point charge in this supercell gives 0.526 eV, which the images have taken off the hole's energy and is added back.

A hole in O1's 1s shell, on a 2×2×2 mesh. The settings with the hole are below, and then the last cycles without it and with it.

```
ENCUT = 450
LREAL = Auto
NBANDS = 120
ISMEAR = 0
SIGMA = 0.03
METAGGA = R2SCAN
ICORELEVEL = 2
CLNT = 1
CLN = 1
CLL = 0
CLZ = 1
NELECT = 224.0

       N       E                     dE             d eps       ncg     rms          rms(c)
DAV:   7    -0.754506283711E+03   -0.21594E-04   -0.80825E-04  2992   0.133E-01    0.823E-02
DAV:   8    -0.754506269903E+03    0.13808E-04   -0.56110E-05  1288   0.484E-02
   1 F= -.75450627E+03 E0= -.75450627E+03  d E =-.126990E-18
the core state eigenenergies are
   1-  1s   -515.6084

       N       E                     dE             d eps       ncg     rms          rms(c)
DAV:  13    -0.884740454550E+03   -0.36269E-05   -0.78729E-04  2240   0.940E-02    0.919E-02
DAV:  14    -0.884740457244E+03   -0.26937E-05   -0.31538E-05  1152   0.233E-02
   1 F= -.88474046E+03 E0= -.88474046E+03  d E =-.160327E-14
```

VASP's list of core levels for the supercell without the hole has it at -515.6084 eV. So the hole adds (-884.740) − (-754.506) + (-515.608) + 0.526 = -645.316 eV to the level's depth.

A hole in O2's 1s shell, on a 2×2×2 mesh. The settings with the hole are below, and then the last cycles without it and with it.

```
ENCUT = 450
LREAL = Auto
NBANDS = 120
ISMEAR = 0
SIGMA = 0.03
METAGGA = R2SCAN
ICORELEVEL = 2
CLNT = 1
CLN = 1
CLL = 0
CLZ = 1
NELECT = 224.0

       N       E                     dE             d eps       ncg     rms          rms(c)
DAV:   7    -0.754510821820E+03   -0.26393E-04   -0.51882E-04  2016   0.103E-01    0.101E-01
DAV:   8    -0.754510814084E+03    0.77360E-05   -0.34037E-05   928   0.311E-02
   1 F= -.75451081E+03 E0= -.75451081E+03  d E =-.977882E-20
the core state eigenenergies are
   1-  1s   -515.4368

       N       E                     dE             d eps       ncg     rms          rms(c)
DAV:  13    -0.884895335301E+03    0.29442E-04   -0.42240E-04  1544   0.728E-02    0.677E-02
DAV:  14    -0.884895349772E+03   -0.14470E-04   -0.38310E-05   864   0.291E-02
   1 F= -.88489535E+03 E0= -.88489535E+03  d E =-.316756E-19
```

VASP's list of core levels for the supercell without the hole has it at -515.4368 eV. So the hole adds (-884.895) − (-754.511) + (-515.437) + 0.526 = -645.295 eV to the level's depth.

A hole in Se1's 3d shell, on a 2×2×2 mesh. The settings with the hole are below, and then the last cycles without it and with it.

```
ENCUT = 450
LREAL = Auto
NBANDS = 120
ISMEAR = 0
SIGMA = 0.03
METAGGA = R2SCAN
ICORELEVEL = 2
CLNT = 2
CLN = 3
CLL = 2
CLZ = 1
NELECT = 224.0

       N       E                     dE             d eps       ncg     rms          rms(c)
DAV:   6    -0.754517757535E+03    0.62659E-04   -0.88354E-04  1768   0.753E-02    0.883E-02
DAV:   7    -0.754517778178E+03   -0.20643E-04   -0.11358E-04  1072   0.416E-02
   1 F= -.75451778E+03 E0= -.75451778E+03  d E =-.308486E-18
the core state eigenenergies are
  25-  1s -12571.9555  2s  -1625.7913  2p  -1433.6995  3s   -217.9724  3p   -156.6605
       3d    -54.8819

       N       E                     dE             d eps       ncg     rms          rms(c)
DAV:  10    -0.800151069159E+03    0.12101E-03   -0.21834E-03  1592   0.150E-01    0.132E-01
DAV:  11    -0.800151046540E+03    0.22619E-04   -0.30380E-04  1608   0.742E-02
   1 F= -.80015105E+03 E0= -.80015105E+03  d E =-.505102E-11
```

VASP's list of core levels for the supercell without the hole has it at -54.8819 eV. So the hole adds (-800.151) − (-754.518) + (-54.882) + 0.526 = -99.989 eV to the level's depth.

A hole in Pb1's 4f shell, on a 2×2×2 mesh. The settings with the hole are below, and then the last cycles without it and with it.

```
ENCUT = 450
LREAL = Auto
NBANDS = 126
ISMEAR = 0
SIGMA = 0.03
NELECT = 236.0
METAGGA = R2SCAN
ICORELEVEL = 2
CLNT = 3
CLN = 4
CLL = 3
CLZ = 1

       N       E                     dE             d eps       ncg     rms          rms(c)
DAV:   6    -0.754103702932E+03    0.25086E-03   -0.34193E-03  2504   0.181E-01    0.892E-02
DAV:   7    -0.754103711000E+03   -0.80677E-05   -0.25218E-04  1644   0.591E-02
   1 F= -.75410371E+03 E0= -.75410371E+03  d E =-.121650E-12
the core state eigenenergies are
  33-  1s -88307.3249  2s -15832.5791  2p -13587.3538  3s  -3815.5190  3p  -3170.0792
       3d  -2513.9301  4s   -870.2433  4p   -657.6462  4d   -411.4192  4f   -139.5486
       5p    -84.1477  5p    -84.1477

       N       E                     dE             d eps       ncg     rms          rms(c)
DAV:  10    -0.102614154427E+04    0.13269E-04   -0.25466E-03  2060   0.199E-01    0.277E-01
DAV:  11    -0.102614153661E+04    0.76553E-05   -0.38706E-04  1818   0.103E-01
   1 F= -.10261415E+04 E0= -.10261415E+04  d E =-.877192E-94
```

VASP's list of core levels for the supercell without the hole has it at -139.5486 eV. So the hole adds (-1026.142) − (-754.104) + (-139.549) + 0.526 = -411.060 eV to the level's depth.

| Site | Depth (eV) | Hole taken from | What it adds (eV) | Sum (eV) |
| --- | --- | --- | --- | --- |
| O1 | 517.952 | O1 | -645.316 | -127.364 |
| O2 | 517.767 | O2 | -645.295 | -127.528 |
| Se1 | 57.334 | Se1 | -99.989 | -42.655 |
| Pb1 | 141.973 | Pb1 | -411.060 | -269.087 |

### Shifts

The mean of O's sums in BaSeO3, weighted by atoms, is -127.691 eV. So O1's line lies at -127.463 − (-127.691) = +0.23 eV from it. The column without the hole is the same difference of the depths alone, and the error bar is how much that changes in LAK.

| Element | Reference | Mean of its sums (eV) |
| --- | --- | --- |
| O | BaSeO3 | -127.691 |
| Se | BaSeO3 | -42.890 |
| Sr | SrSeO3 | -123.220 |
| Pb | PbSeO3 | -269.087 |

| Line | Phase | Site | Atoms | Reference | Shift (eV) | That shell's level, without the hole (eV) | Own hole |
| --- | --- | --- | --- | --- | --- | --- | --- |
| O 1s | F1-1 | O1 | 1 | BaSeO3 | +0.23 ± 0.02 | +0.32 | no |
| O 1s | F1-1 | O2 | 1 | BaSeO3 | +0.24 ± 0.01 | +0.22 | no |
| O 1s | F1-1 | O3 | 1 | BaSeO3 | +0.17 ± <0.01 | +0.17 | yes |
| O 1s | F1-1 | O4 | 1 | BaSeO3 | +0.18 ± <0.01 | +0.18 | no |
| O 1s | F1-1 | O5 | 1 | BaSeO3 | +0.17 ± 0.01 | +0.26 | no |
| O 1s | F1-1 | O6 | 1 | BaSeO3 | +0.26 ± <0.01 | +0.23 | no |
| O 1s | F1-1 | O7 | 1 | BaSeO3 | +0.29 ± 0.01 | +0.25 | yes |
| O 1s | F1-1 | O8 | 1 | BaSeO3 | +0.21 ± 0.02 | +0.31 | no |
| O 1s | F1-1 | O9 | 1 | BaSeO3 | +0.26 ± 0.01 | +0.23 | no |
| O 1s | F1-1 | O10 | 1 | BaSeO3 | +0.15 ± <0.01 | +0.22 | no |
| O 1s | F1-1 | O11 | 1 | BaSeO3 | +0.28 ± 0.02 | +0.38 | yes |
| O 1s | F1-1 | O12 | 1 | BaSeO3 | +0.16 ± 0.01 | +0.24 | no |
| O 1s | F1-1 | O13 | 1 | BaSeO3 | +0.27 ± <0.01 | +0.22 | no |
| O 1s | F1-1 | O14 | 1 | BaSeO3 | +0.24 ± <0.01 | +0.21 | no |
| O 1s | F1-1 | O15 | 1 | BaSeO3 | +0.04 ± 0.02 | +0.25 | no |
| O 1s | F1-1 | O16 | 1 | BaSeO3 | +0.04 ± 0.02 | +0.24 | yes |
| O 1s | F1-1 | O17 | 1 | BaSeO3 | +0.27 ± <0.01 | +0.25 | no |
| O 1s | F1-1 | O18 | 1 | BaSeO3 | +0.24 ± <0.01 | +0.21 | no |
| O 1s | F1-1 | O19 | 1 | BaSeO3 | +0.26 ± 0.02 | +0.35 | no |
| O 1s | F1-1 | O20 | 1 | BaSeO3 | +0.27 ± 0.02 | +0.36 | no |
| O 1s | F1-1 | O21 | 1 | BaSeO3 | +0.17 ± 0.02 | +0.26 | no |
| O 1s | F1-1 | O22 | 1 | BaSeO3 | +0.15 ± 0.01 | +0.23 | no |
| O 1s | F1-1 | O23 | 1 | BaSeO3 | +0.28 ± <0.01 | +0.23 | no |
| O 1s | F1-1 | O24 | 1 | BaSeO3 | +0.14 ± 0.01 | +0.22 | no |
| O 1s | F1-1 | O25 | 1 | BaSeO3 | +0.27 ± 0.02 | +0.37 | no |
| O 1s | F1-1 | O26 | 1 | BaSeO3 | +0.17 ± 0.02 | +0.25 | no |
| O 1s | F1-1 | O27 | 1 | BaSeO3 | +0.19 ± <0.01 | +0.18 | no |
| O 1s | F1-1 | O28 | 1 | BaSeO3 | +0.17 ± <0.01 | +0.17 | no |
| O 1s | F1-1 | O29 | 1 | BaSeO3 | +0.23 ± <0.01 | +0.20 | no |
| O 1s | F1-1 | O30 | 1 | BaSeO3 | +0.18 ± 0.01 | +0.27 | yes |
| O 1s | F1-1 | O31 | 1 | BaSeO3 | +0.23 ± 0.02 | +0.33 | no |
| O 1s | F1-1 | O32 | 1 | BaSeO3 | +0.29 ± <0.01 | +0.24 | no |
| O 1s | F1-1 | O33 | 1 | BaSeO3 | +0.23 ± 0.01 | +0.20 | yes |
| O 1s | F1-1 | O34 | 1 | BaSeO3 | +0.15 ± 0.01 | +0.22 | no |
| O 1s | F1-1 | O35 | 1 | BaSeO3 | +0.21 ± 0.02 | +0.31 | no |
| O 1s | F1-1 | O36 | 1 | BaSeO3 | +0.14 ± 0.01 | +0.22 | yes |
| O 1s | F1-24 | O1 | 1 | BaSeO3 | +0.23 ± <0.01 | +0.19 | no |
| O 1s | F1-24 | O2 | 1 | BaSeO3 | +0.17 ± 0.01 | +0.22 | no |
| O 1s | F1-24 | O3 | 1 | BaSeO3 | +0.22 ± <0.01 | +0.20 | no |
| O 1s | F1-24 | O4 | 1 | BaSeO3 | +0.17 ± <0.01 | +0.15 | yes |
| O 1s | F1-24 | O5 | 1 | BaSeO3 | +0.25 ± 0.01 | +0.20 | no |
| O 1s | F1-24 | O6 | 1 | BaSeO3 | +0.30 ± 0.01 | +0.25 | no |
| O 1s | F1-24 | O7 | 1 | BaSeO3 | +0.20 ± 0.01 | +0.15 | no |
| O 1s | F1-24 | O8 | 1 | BaSeO3 | +0.22 ± <0.01 | +0.18 | no |
| O 1s | F1-24 | O9 | 1 | BaSeO3 | +0.29 ± 0.02 | +0.40 | yes |
| O 1s | F1-24 | O10 | 1 | BaSeO3 | +0.13 ± 0.01 | +0.20 | no |
| O 1s | F1-24 | O11 | 1 | BaSeO3 | +0.21 ± <0.01 | +0.17 | no |
| O 1s | F1-24 | O12 | 1 | BaSeO3 | +0.13 ± 0.02 | +0.20 | no |
| O 1s | F1-24 | O13 | 1 | BaSeO3 | +0.23 ± 0.01 | +0.17 | no |
| O 1s | F1-24 | O14 | 1 | BaSeO3 | +0.23 ± 0.01 | +0.34 | no |
| O 1s | F1-24 | O15 | 1 | BaSeO3 | +0.20 ± <0.01 | +0.17 | no |
| O 1s | F1-24 | O16 | 1 | BaSeO3 | +0.17 ± 0.02 | +0.24 | no |
| O 1s | F1-24 | O17 | 1 | BaSeO3 | +0.31 ± 0.02 | +0.38 | no |
| O 1s | F1-24 | O18 | 1 | BaSeO3 | +0.25 ± 0.02 | +0.36 | no |
| O 1s | F1-24 | O19 | 1 | BaSeO3 | +0.21 ± <0.01 | +0.16 | no |
| O 1s | F1-24 | O20 | 1 | BaSeO3 | +0.13 ± 0.03 | +0.33 | yes |
| O 1s | F1-24 | O21 | 1 | BaSeO3 | +0.16 ± 0.02 | +0.23 | no |
| O 1s | F1-24 | O22 | 1 | BaSeO3 | +0.28 ± 0.01 | +0.22 | no |
| O 1s | F1-24 | O23 | 1 | BaSeO3 | +0.20 ± 0.01 | +0.15 | no |
| O 1s | F1-24 | O24 | 1 | BaSeO3 | +0.10 ± 0.01 | +0.15 | yes |
| O 1s | F1-24 | O25 | 1 | BaSeO3 | +0.19 ± 0.03 | +0.38 | yes |
| O 1s | F1-24 | O26 | 1 | BaSeO3 | +0.26 ± <0.01 | +0.21 | yes |
| O 1s | F1-24 | O27 | 1 | BaSeO3 | +0.22 ± 0.01 | +0.18 | no |
| O 1s | F1-24 | O28 | 1 | BaSeO3 | +0.31 ± 0.01 | +0.26 | no |
| O 1s | F1-24 | O29 | 1 | BaSeO3 | +0.25 ± <0.01 | +0.20 | no |
| O 1s | F1-24 | O30 | 1 | BaSeO3 | +0.15 ± 0.01 | +0.22 | no |
| O 1s | F1-24 | O31 | 1 | BaSeO3 | +0.22 ± 0.03 | +0.29 | yes |
| O 1s | F1-24 | O32 | 1 | BaSeO3 | +0.25 ± 0.01 | +0.21 | yes |
| O 1s | F1-24 | O33 | 1 | BaSeO3 | +0.24 ± 0.01 | +0.19 | no |
| O 1s | F1-24 | O34 | 1 | BaSeO3 | +0.13 ± <0.01 | +0.17 | no |
| O 1s | F1-24 | O35 | 1 | BaSeO3 | +0.19 ± 0.02 | +0.30 | no |
| O 1s | F1-24 | O36 | 1 | BaSeO3 | +0.18 ± 0.01 | +0.23 | no |
| O 1s | BaSeO3 | O1 | 8 | BaSeO3 | +0.00 ± <0.01 | +0.00 | no |
| O 1s | BaSeO3 | O2 | 4 | BaSeO3 | +0.00 ± <0.01 | +0.00 | yes |
| O 1s | SrSeO3 | O1 | 4 | BaSeO3 | +0.21 ± <0.01 | +0.19 | no |
| O 1s | SrSeO3 | O2 | 2 | BaSeO3 | +0.18 ± <0.01 | +0.17 | yes |
| O 1s | PbSeO3 | O1 | 4 | BaSeO3 | +0.33 ± 0.05 | +0.77 | yes |
| O 1s | PbSeO3 | O2 | 2 | BaSeO3 | +0.16 ± 0.04 | +0.58 | yes |
| Se 3d | F1-1 | Se1 | 1 | BaSeO3 | +0.19 ± 0.01 | +0.25 | yes |
| Se 3d | F1-1 | Se2 | 1 | BaSeO3 | +0.10 ± 0.01 | +0.21 | no |
| Se 3d | F1-1 | Se3 | 1 | BaSeO3 | +0.11 ± 0.01 | +0.22 | yes |
| Se 3d | F1-1 | Se4 | 1 | BaSeO3 | +0.16 ± 0.01 | +0.23 | no |
| Se 3d | F1-1 | Se5 | 1 | BaSeO3 | +0.15 ± 0.01 | +0.22 | no |
| Se 3d | F1-1 | Se6 | 1 | BaSeO3 | +0.10 ± 0.01 | +0.21 | no |
| Se 3d | F1-1 | Se7 | 1 | BaSeO3 | +0.10 ± 0.01 | +0.21 | no |
| Se 3d | F1-1 | Se8 | 1 | BaSeO3 | +0.15 ± 0.01 | +0.22 | yes |
| Se 3d | F1-1 | Se9 | 1 | BaSeO3 | +0.16 ± 0.01 | +0.23 | no |
| Se 3d | F1-1 | Se10 | 1 | BaSeO3 | +0.09 ± 0.01 | +0.20 | no |
| Se 3d | F1-1 | Se11 | 1 | BaSeO3 | +0.09 ± 0.01 | +0.20 | no |
| Se 3d | F1-1 | Se12 | 1 | BaSeO3 | +0.17 ± 0.01 | +0.24 | no |
| Se 3d | F1-24 | Se1 | 1 | BaSeO3 | +0.03 ± 0.01 | +0.14 | no |
| Se 3d | F1-24 | Se2 | 1 | BaSeO3 | +0.15 ± <0.01 | +0.24 | no |
| Se 3d | F1-24 | Se3 | 1 | BaSeO3 | +0.16 ± 0.01 | +0.20 | no |
| Se 3d | F1-24 | Se4 | 1 | BaSeO3 | +0.06 ± 0.01 | +0.17 | no |
| Se 3d | F1-24 | Se5 | 1 | BaSeO3 | +0.10 ± 0.01 | +0.13 | yes |
| Se 3d | F1-24 | Se6 | 1 | BaSeO3 | +0.11 ± <0.01 | +0.20 | no |
| Se 3d | F1-24 | Se7 | 1 | BaSeO3 | +0.18 ± <0.01 | +0.28 | yes |
| Se 3d | F1-24 | Se8 | 1 | BaSeO3 | +0.08 ± 0.01 | +0.19 | yes |
| Se 3d | F1-24 | Se9 | 1 | BaSeO3 | +0.13 ± 0.01 | +0.23 | no |
| Se 3d | F1-24 | Se10 | 1 | BaSeO3 | +0.11 ± 0.01 | +0.21 | no |
| Se 3d | F1-24 | Se11 | 1 | BaSeO3 | +0.09 ± 0.01 | +0.19 | no |
| Se 3d | F1-24 | Se12 | 1 | BaSeO3 | +0.13 ± 0.01 | +0.22 | no |
| Se 3d | SrSeO3 | Se1 | 2 | BaSeO3 | +0.14 ± 0.01 | +0.18 | yes |
| Se 3d | PbSeO3 | Se1 | 2 | BaSeO3 | +0.23 ± 0.01 | +0.56 | yes |
| Sr 3d | F1-1 | Sr1 | 1 | SrSeO3 | +0.05 ± 0.02 | +0.05 | no |
| Sr 3d | F1-1 | Sr2 | 1 | SrSeO3 | +0.07 ± 0.03 | +0.07 | yes |
| Sr 3d | F1-1 | Sr3 | 1 | SrSeO3 | +0.08 ± 0.03 | +0.08 | no |
| Sr 3d | F1-1 | Sr4 | 1 | SrSeO3 | +0.05 ± 0.02 | +0.05 | yes |
| Sr 3d | F1-24 | Sr1 | 1 | SrSeO3 | +0.13 ± 0.03 | +0.13 | yes |
| Sr 3d | F1-24 | Sr2 | 1 | SrSeO3 | +0.06 ± 0.02 | +0.06 | yes |
| Sr 3d | F1-24 | Sr3 | 1 | SrSeO3 | +0.06 ± 0.02 | +0.06 | no |
| Sr 3d | F1-24 | Sr4 | 1 | SrSeO3 | +0.10 ± 0.03 | +0.09 | yes |
| Pb 4f | F1-1 | Pb1 | 1 | PbSeO3 | -0.12 ± <0.01 | -0.25 | yes |
| Pb 4f | F1-1 | Pb2 | 1 | PbSeO3 | -0.11 ± <0.01 | -0.24 | no |
| Pb 4f | F1-24 | Pb1 | 1 | PbSeO3 | +0.06 ± <0.01 | -0.06 | yes |
| Pb 4f | F1-24 | Pb2 | 1 | PbSeO3 | -0.14 ± <0.01 | -0.27 | yes |

The spacing of two elements' lines needs no valence top, and no correction for images while both holes stay compact, so its change from a competing phase is the surer mark. Its error bar is how much the same change, taken from the depths alone, differs in LAK.

| Lines | Phase | Competing phase | Difference of the mean sums (eV) | The same in the competing phase (eV) | Change (eV) |
| --- | --- | --- | --- | --- | --- |
| Se 3d − O 1s | F1-1 | BaSeO3 | 84.725 | 84.801 | -0.08 ± <0.01 |
| Se 3d − O 1s | F1-1 | SrSeO3 | 84.725 | 84.739 | -0.01 ± <0.01 |
| Se 3d − O 1s | F1-1 | PbSeO3 | 84.725 | 84.764 | -0.04 ± 0.04 |
| Se 3d − O 1s | F1-24 | BaSeO3 | 84.703 | 84.801 | -0.10 ± <0.01 |
| Se 3d − O 1s | F1-24 | SrSeO3 | 84.703 | 84.739 | -0.04 ± 0.01 |
| Se 3d − O 1s | F1-24 | PbSeO3 | 84.703 | 84.764 | -0.06 ± 0.03 |
| Sr 3d − O 1s | F1-1 | SrSeO3 | 4.325 | 4.271 | +0.05 ± 0.02 |
| Sr 3d − O 1s | F1-24 | SrSeO3 | 4.352 | 4.271 | +0.08 ± 0.02 |
| Pb 4f − O 1s | F1-1 | PbSeO3 | -141.718 | -141.668 | -0.05 ± 0.04 |
| Pb 4f − O 1s | F1-24 | PbSeO3 | -141.646 | -141.668 | +0.02 ± 0.04 |
| Sr 3d − Se 3d | F1-1 | SrSeO3 | -80.401 | -80.468 | +0.07 ± 0.02 |
| Sr 3d − Se 3d | F1-24 | SrSeO3 | -80.351 | -80.468 | +0.12 ± 0.03 |
| Pb 4f − Se 3d | F1-1 | PbSeO3 | -226.444 | -226.432 | -0.01 ± <0.01 |
| Pb 4f − Se 3d | F1-24 | PbSeO3 | -226.348 | -226.432 | +0.08 ± <0.01 |

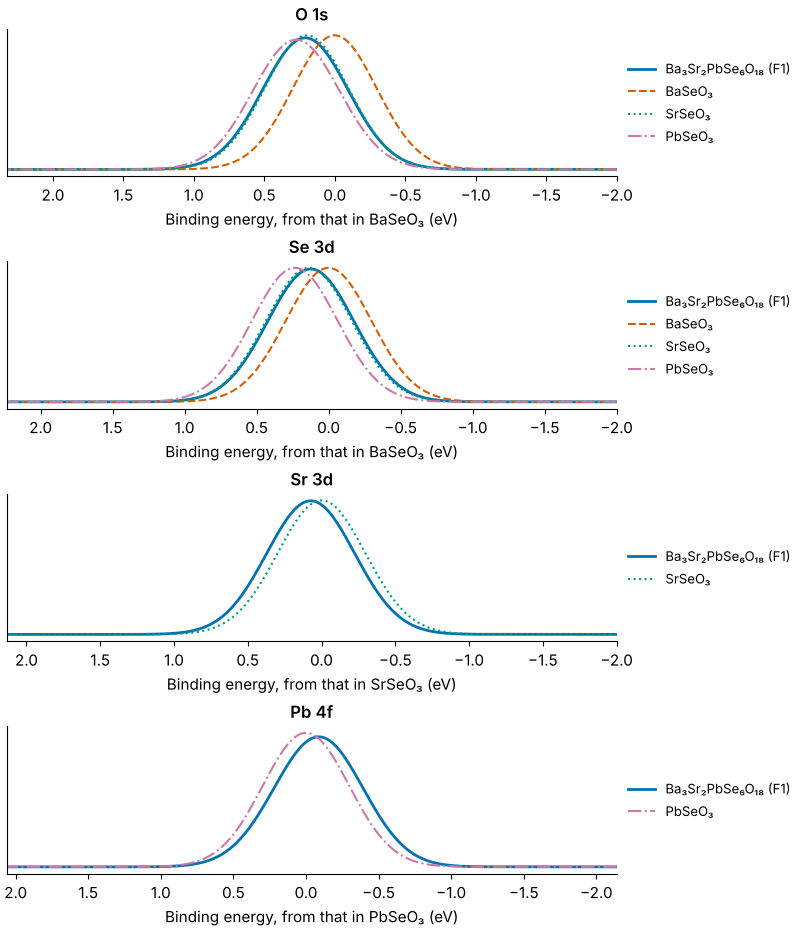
The core-level photoemission lines of Ba3Sr2PbSe6O18 (F1) and of its competing phases, with a core hole, in r²SCAN. Each crystal's energies are counted from its own valence top, or Fermi level if it has no gap, so unless both are metals, an offset between two crystals' lines includes the difference between those zeros. Each panel's zero is the mean line of the phase that its axis names. Lines are drawn 0.7 eV wide, without spin–orbit partners or satellites.

### Wall times

Each is the whole time from the start to the converged result. Like runs can differ several times over from one machine to another.

```
VASP, r²SCAN, core levels, Ba3Sr2PbSe6O18 (F1-1), 60 atoms, 500 eV, 3×3×2 k-points: 22.4 min on 16 virtual CPU cores (AMD EPYC)
VASP, LAK, core levels, Ba3Sr2PbSe6O18 (F1-1), 60 atoms, 500 eV, 3×3×2 k-points: 25.9 min on 16 virtual CPU cores (AMD EPYC)
VASP, r²SCAN, permittivity, Ba3Sr2PbSe6O18 (F1-1), 60 atoms, 450 eV, 3×2×2 k-points: 11.6 min on 16 virtual CPU cores (AMD EPYC)
VASP, r²SCAN, ground state, a hole in O3's 1s and its K edge, Ba3Sr2PbSe6O18 (F1-1), 60 atoms, 450 eV, 2×2×2 k-points, then 752 bands on 3×3×3: 19.9 min on 16 virtual CPU cores (AMD EPYC)
VASP, r²SCAN, ground state, a hole in O7's 1s and its K edge, Ba3Sr2PbSe6O18 (F1-1), 60 atoms, 450 eV, 2×2×2 k-points, then 752 bands on 3×3×3: 19.2 min on 16 virtual CPU cores (AMD EPYC)
VASP, r²SCAN, ground state, a hole in O11's 1s and its K edge, Ba3Sr2PbSe6O18 (F1-1), 60 atoms, 450 eV, 2×2×2 k-points, then 752 bands on 3×3×3: 55.2 min on 16 virtual CPU cores (Intel(R) Xeon(R) Processor)
VASP, r²SCAN, ground state, a hole in O16's 1s and its K edge, Ba3Sr2PbSe6O18 (F1-1), 60 atoms, 450 eV, 2×2×2 k-points, then 752 bands on 3×3×3: 28.3 min on 16 virtual CPU cores (Intel(R) Xeon(R) Processor @ 2.80GHz)
VASP, r²SCAN, ground state, a hole in O30's 1s and its K edge, Ba3Sr2PbSe6O18 (F1-1), 60 atoms, 450 eV, 2×2×2 k-points, then 752 bands on 3×3×3: 9.1 min on 16 virtual CPU cores (AMD EPYC)
VASP, r²SCAN, ground state, a hole in O33's 1s and its K edge, Ba3Sr2PbSe6O18 (F1-1), 60 atoms, 450 eV, 2×2×2 k-points, then 752 bands on 3×3×3: 19.8 min on 16 virtual CPU cores (AMD EPYC)
VASP, r²SCAN, ground state, a hole in O36's 1s and its K edge, Ba3Sr2PbSe6O18 (F1-1), 60 atoms, 450 eV, 2×2×2 k-points, then 752 bands on 3×3×3: 23.2 min on 16 virtual CPU cores (AMD EPYC)
VASP, r²SCAN, ground state and a hole in Se1's 3d, Ba3Sr2PbSe6O18 (F1-1), 60 atoms, 450 eV, 2×2×2 k-points: 6.6 min on 16 virtual CPU cores (AMD EPYC)
VASP, r²SCAN, ground state and a hole in Se3's 3d, Ba3Sr2PbSe6O18 (F1-1), 60 atoms, 450 eV, 2×2×2 k-points: 7.0 min on 16 virtual CPU cores (Intel(R) Xeon(R) Processor)
VASP, r²SCAN, ground state and a hole in Se8's 3d, Ba3Sr2PbSe6O18 (F1-1), 60 atoms, 450 eV, 2×2×2 k-points: 7.6 min on 16 virtual CPU cores (Intel(R) Xeon(R) Processor)
VASP, r²SCAN, ground state and a hole in Sr2's 3d, Ba3Sr2PbSe6O18 (F1-1), 60 atoms, 450 eV, 2×2×2 k-points: 6.9 min on 16 virtual CPU cores (Intel(R) Xeon(R) Processor)
VASP, r²SCAN, ground state and a hole in Sr4's 3d, Ba3Sr2PbSe6O18 (F1-1), 60 atoms, 450 eV, 2×2×2 k-points: 3.1 min on 16 virtual CPU cores (AMD EPYC)
VASP, r²SCAN, ground state and a hole in Pb1's 4f, Ba3Sr2PbSe6O18 (F1-1), 60 atoms, 450 eV, 2×2×2 k-points: 8.0 min on 16 virtual CPU cores (AMD EPYC)
VASP, r²SCAN, core levels, Ba3Sr2PbSe6O18 (F1-24), 60 atoms, 500 eV, 3×3×2 k-points: 26.1 min on 16 virtual CPU cores (Intel(R) Xeon(R) Processor)
VASP, LAK, core levels, Ba3Sr2PbSe6O18 (F1-24), 60 atoms, 500 eV, 3×3×2 k-points: 25.5 min on 16 virtual CPU cores (AMD EPYC)
VASP, r²SCAN, permittivity, Ba3Sr2PbSe6O18 (F1-24), 60 atoms, 450 eV, 3×2×2 k-points: 26.2 min on 16 virtual CPU cores (AMD EPYC)
VASP, r²SCAN, ground state, a hole in O4's 1s and its K edge, Ba3Sr2PbSe6O18 (F1-24), 60 atoms, 450 eV, 2×2×2 k-points, then 752 bands on 3×3×3: 16.6 min on 16 virtual CPU cores (Intel(R) Xeon(R) Processor)
VASP, r²SCAN, ground state, a hole in O9's 1s and its K edge, Ba3Sr2PbSe6O18 (F1-24), 60 atoms, 450 eV, 2×2×2 k-points, then 752 bands on 3×3×3: 68.4 min on 16 virtual CPU cores (Intel(R) Xeon(R) Processor)
VASP, r²SCAN, ground state, a hole in O20's 1s and its K edge, Ba3Sr2PbSe6O18 (F1-24), 60 atoms, 450 eV, 2×2×2 k-points, then 752 bands on 3×3×3: 24.1 min on 16 virtual CPU cores (Intel(R) Xeon(R) Processor)
VASP, r²SCAN, ground state, a hole in O24's 1s and its K edge, Ba3Sr2PbSe6O18 (F1-24), 60 atoms, 450 eV, 2×2×2 k-points, then 752 bands on 3×3×3: 27.2 min on 16 virtual CPU cores (Intel(R) Xeon(R) Processor @ 2.80GHz)
VASP, r²SCAN, ground state, a hole in O25's 1s and its K edge, Ba3Sr2PbSe6O18 (F1-24), 60 atoms, 450 eV, 2×2×2 k-points, then 752 bands on 3×3×3: 19.7 min on 16 virtual CPU cores (AMD EPYC)
VASP, r²SCAN, ground state, a hole in O26's 1s and its K edge, Ba3Sr2PbSe6O18 (F1-24), 60 atoms, 450 eV, 2×2×2 k-points, then 752 bands on 3×3×3: 18.4 min on 16 virtual CPU cores (AMD EPYC)
VASP, r²SCAN, ground state, a hole in O31's 1s and its K edge, Ba3Sr2PbSe6O18 (F1-24), 60 atoms, 450 eV, 2×2×2 k-points, then 752 bands on 3×3×3: 28.0 min on 16 virtual CPU cores (AMD EPYC)
VASP, r²SCAN, ground state, a hole in O32's 1s and its K edge, Ba3Sr2PbSe6O18 (F1-24), 60 atoms, 450 eV, 2×2×2 k-points, then 752 bands on 3×3×3: 21.3 min on 16 virtual CPU cores (AMD EPYC)
VASP, r²SCAN, ground state and a hole in Se5's 3d, Ba3Sr2PbSe6O18 (F1-24), 60 atoms, 450 eV, 2×2×2 k-points: 7.4 min on 16 virtual CPU cores (Intel(R) Xeon(R) Processor)
VASP, r²SCAN, ground state and a hole in Se7's 3d, Ba3Sr2PbSe6O18 (F1-24), 60 atoms, 450 eV, 2×2×2 k-points: 5.9 min on 16 virtual CPU cores (Intel(R) Xeon(R) Processor)
VASP, r²SCAN, ground state and a hole in Se8's 3d, Ba3Sr2PbSe6O18 (F1-24), 60 atoms, 450 eV, 2×2×2 k-points: 7.5 min on 16 virtual CPU cores (Intel(R) Xeon(R) Processor)
VASP, r²SCAN, ground state and a hole in Sr1's 3d, Ba3Sr2PbSe6O18 (F1-24), 60 atoms, 450 eV, 2×2×2 k-points: 4.8 min on 16 virtual CPU cores (AMD EPYC)
VASP, r²SCAN, ground state and a hole in Sr2's 3d, Ba3Sr2PbSe6O18 (F1-24), 60 atoms, 450 eV, 2×2×2 k-points: 8.7 min on 16 virtual CPU cores (AMD EPYC)
VASP, r²SCAN, ground state and a hole in Sr4's 3d, Ba3Sr2PbSe6O18 (F1-24), 60 atoms, 450 eV, 2×2×2 k-points: 7.6 min on 16 virtual CPU cores (AMD EPYC)
VASP, r²SCAN, ground state and a hole in Ba1's 3d, Ba3Sr2PbSe6O18 (F1-24), 60 atoms, 450 eV, 2×2×2 k-points: 48.1 min on 16 virtual CPU cores (Intel(R) Xeon(R) Processor @ 2.80GHz)
VASP, r²SCAN, ground state and a hole in Ba4's 3d, Ba3Sr2PbSe6O18 (F1-24), 60 atoms, 450 eV, 2×2×2 k-points: 40.4 min on 16 virtual CPU cores (AMD EPYC)
VASP, r²SCAN, ground state and a hole in Pb1's 4f, Ba3Sr2PbSe6O18 (F1-24), 60 atoms, 450 eV, 2×2×2 k-points: 7.6 min on 16 virtual CPU cores (AMD EPYC)
VASP, r²SCAN, ground state and a hole in Pb2's 4f, Ba3Sr2PbSe6O18 (F1-24), 60 atoms, 450 eV, 2×2×2 k-points: 4.2 min on 16 virtual CPU cores (AMD EPYC)
VASP, r²SCAN, core levels, BaSeO3, 20 atoms, 500 eV, 5×4×2 k-points: 2.0 min on 16 virtual CPU cores (AMD EPYC)
VASP, LAK, core levels, BaSeO3, 20 atoms, 500 eV, 5×4×2 k-points: 9.1 min on 16 virtual CPU cores (AMD EPYC)
VASP, r²SCAN, permittivity, BaSeO3, 20 atoms, 450 eV, 5×4×2 k-points: 3.6 min on 16 virtual CPU cores (AMD EPYC)
VASP, r²SCAN, ground state, a hole in O2's 1s and its K edge, BaSeO3, 80 atoms, 450 eV, 2×2×2 k-points, then 1040 bands on 3×3×2: 22.8 min on 16 virtual CPU cores (AMD EPYC)
VASP, r²SCAN, ground state and a hole in Se1's 3d, BaSeO3, 80 atoms, 450 eV, 2×2×2 k-points: 6.8 min on 16 virtual CPU cores (AMD EPYC)
VASP, r²SCAN, ground state and a hole in Ba1's 3d, BaSeO3, 80 atoms, 450 eV, 2×2×2 k-points: 30.3 min on 16 virtual CPU cores (AMD EPYC)
VASP, r²SCAN, core levels, SrSeO3, 10 atoms, 500 eV, 6×4×4 k-points: 1.1 min on 16 virtual CPU cores (AMD EPYC)
VASP, LAK, core levels, SrSeO3, 10 atoms, 500 eV, 6×4×4 k-points: 1.0 min on 16 virtual CPU cores (Intel(R) Xeon(R) Processor)
VASP, r²SCAN, permittivity, SrSeO3, 10 atoms, 450 eV, 5×4×4 k-points: 1.1 min on 16 virtual CPU cores (AMD EPYC)
VASP, r²SCAN, ground state, a hole in O2's 1s and its K edge, SrSeO3, 40 atoms, 450 eV, 2×2×2 k-points, then 480 bands on 3×3×3: 11.3 min on 16 virtual CPU cores (Intel(R) Xeon(R) Processor)
VASP, r²SCAN, ground state and a hole in Se1's 3d, SrSeO3, 40 atoms, 450 eV, 2×2×2 k-points: 3.0 min on 16 virtual CPU cores (AMD EPYC)
VASP, r²SCAN, ground state and a hole in Sr1's 3d, SrSeO3, 40 atoms, 450 eV, 2×2×2 k-points: 1.1 min on 16 virtual CPU cores (AMD EPYC)
VASP, r²SCAN, core levels, PbSeO3, 10 atoms, 500 eV, 5×4×4 k-points: 1.0 min on 16 virtual CPU cores (Intel(R) Xeon(R) Processor)
VASP, LAK, core levels, PbSeO3, 10 atoms, 500 eV, 5×4×4 k-points: 1.1 min on 16 virtual CPU cores (AMD EPYC)
VASP, r²SCAN, permittivity, PbSeO3, 10 atoms, 450 eV, 5×4×4 k-points: 0.98 min on 16 virtual CPU cores (AMD EPYC)
VASP, r²SCAN, ground state, a hole in O1's 1s and its K edge, PbSeO3, 40 atoms, 450 eV, 2×2×2 k-points, then 464 bands on 3×3×3: 8.1 min on 16 virtual CPU cores (AMD EPYC)
VASP, r²SCAN, ground state, a hole in O2's 1s and its K edge, PbSeO3, 40 atoms, 450 eV, 2×2×2 k-points, then 464 bands on 3×3×3: 8.4 min on 16 virtual CPU cores (AMD EPYC)
VASP, r²SCAN, ground state and a hole in Se1's 3d, PbSeO3, 40 atoms, 450 eV, 2×2×2 k-points: 2.6 min on 16 virtual CPU cores (Intel(R) Xeon(R) Processor @ 2.80GHz)
VASP, r²SCAN, ground state and a hole in Pb1's 4f, PbSeO3, 40 atoms, 450 eV, 2×2×2 k-points: 3.0 min on 16 virtual CPU cores (AMD EPYC)
```

## Valence photoemission of Ba3Sr2PbSe6O18, polymorph F1

An X-ray ejects a valence electron from close to a nucleus, where its orbital is much as in the free atom. So the spectrum is the density of filled states, with each element's s, p, d and f parts weighted by that atomic shell's cross-section: I(E) = Σ (σ/s) × D(E), with s the share that is explained below. The weights fall at different rates as the photons harden, so two photon energies tell the orbitals apart.

The states are from r²SCAN, at a cutoff of 500 eV, on the structure that r²SCAN+rVV10 relaxed, and are repeated in LAK, a meta-GGA of another design, for an error bar. Their energies are Kohn–Sham levels, which put localised bands at too small a binding energy. Spin–orbit splitting, satellites, lifetimes and the angle of emission are left out. Spectra are broadened to 0.6 eV at half height.

A cross-section is for a whole electron, while D(E) counts only the part of each state that lies inside the atoms' spheres. So each cross-section is divided by the share of the free atom's orbital that lies inside the same sphere. That is rough where the share is small, as for a cation's empty outer shells.

Nothing bound by more than 34 eV is shown.

Orderings of polymorph F1: F1-1, P1, 60 atoms, standing for orderings with 42% of the polymorph's weight at 300 K; F1-24, P1, 60 atoms, standing for orderings with 29% of the polymorph's weight at 300 K.

For reference, BaSeO3, SrSeO3 and PbSeO3 are relaxed in the same way and put through the same calculation. They made up the lowest mixture of competing phases at 0 K in the learned potential of the structure search. DFT may favour another mixture, so a sample that split could hold other phases, with other spectra.

The cross-sections are calculated for free atoms in their ground configurations, in the Hartree–Fock–Slater model, without relativity. For each electron of a shell l they are σ = (4π²αω/3)[l R(l − 1)² + (l + 1) R(l + 1)²]/(2l + 1), with R the radial dipole integral to the continuum. Each orbital is given the cross-section of the element's outermost shell of that kind. Where the filled s or p shell beneath is in the valence too, states within 6 eV of that deep band's peak are given the deep shell's cross-section instead. A d or f part with no such shell in the valence is mostly the neighbours' tails, and gets no weight.

| Shell | Level in the free atom (eV) | Barns per electron at 1.5 keV | Barns per electron at 6 keV | Radius set for the sphere (Å) | Share inside it |
| --- | --- | --- | --- | --- | --- |
| O 2s | -29.2 | 934 | 18.3 | 0.85 | 0.85 |
| O 2p | -14.2 | 63.5 | 0.31 | 0.85 | 0.778 |
| Se 4s | -20.4 | 1070 | 63.6 | 1.2 | 0.805 |
| Se 4p | -9.6 | 695 | 18 | 1.2 | 0.602 |
| Sr 5s | -5.0 | 171 | 10.7 | 1.45 | 0.14 |
| Sr 4s | -45.0 | 1970 | 124 | 1.45 | 0.99 |
| Sr 5p | -2.9 | 72.1 | 2.2 | 1.45 | 0.0359 |
| Sr 4p | -27.7 | 1700 | 52.2 | 1.45 | 0.968 |
| Sr 4d | -4.0 | 280 | 2.1 | 1.45 | 0.616 |
| Ba 6s | -4.5 | 146 | 10.2 | 1.45 | 0.0748 |
| Ba 5s | -36.0 | 1490 | 103 | 1.45 | 0.961 |
| Ba 6p | -2.7 | 70.7 | 3.51 | 1.45 | 0.0259 |
| Ba 5p | -22.9 | 1370 | 68.1 | 1.45 | 0.907 |
| Ba 5d | -4.9 | 552 | 9.43 | 1.45 | 0.538 |
| Pb 6s | -12.1 | 567 | 44.1 | 1.45 | 0.658 |
| Pb 6p | -5.8 | 339 | 24.6 | 1.45 | 0.385 |
| Pb 5d | -30.8 | 3830 | 153 | 1.45 | 0.992 |

### Ba3Sr2PbSe6O18, polymorph F1, ordering F1-1

In r²SCAN, on a 3×3×3 mesh, the highest filled level is at 2.7523 eV. The settings and the last cycles are below, and then, as a sample of VASP's projections, those of the highest filled band at the first k-point. The atoms are 36 O, 12 Se, 4 Sr, 6 Ba, 2 Pb, in that order.

```
ENCUT = 500
ISMEAR = 0
SIGMA = 0.03
METAGGA = R2SCAN
LORBIT = 1
RWIGS = 0.85 1.2 1.45 1.45 1.45

       N       E                     dE             d eps       ncg     rms          rms(c)
DAV:   7    -0.860783820980E+03    0.20990E-03   -0.21834E-03 10864   0.238E-01    0.895E-02
DAV:   8    -0.860783791894E+03    0.29086E-04   -0.30540E-04  8424   0.847E-02
   1 F= -.86078379E+03 E0= -.86078379E+03  d E =-.169252E-81

band   210 # energy    2.65214862 # occ.  2.00000000
ion      s     py     pz     px    dxy    dyz    dz2    dxz  x2-y2  fy3x2   fxyz   fyz2    fz3   fxz2   fzx2    fx3    tot
    1  0.000  0.003  0.009  0.008  0.000  0.000  0.000  0.000  0.000  0.000  0.000  0.000  0.000  0.000  0.000  0.000  0.020
    2  0.000  0.000  0.007  0.008  0.000  0.000  0.000  0.000  0.000  0.000  0.000  0.000  0.000  0.000  0.000  0.000  0.015
    3  0.000  0.000  0.001  0.000  0.000  0.000  0.000  0.000  0.000  0.000  0.000  0.000  0.000  0.000  0.000  0.000  0.001
    4  0.000  0.004  0.000  0.002  0.000  0.000  0.000  0.000  0.000  0.000  0.000  0.000  0.000  0.000  0.000  0.000  0.006
    5  0.000  0.015  0.008  0.001  0.000  0.000  0.000  0.000  0.000  0.000  0.000  0.000  0.000  0.000  0.000  0.000  0.023
    6  0.000  0.001  0.000  0.000  0.000  0.000  0.000  0.000  0.000  0.000  0.000  0.000  0.000  0.000  0.000  0.000  0.001
    7  0.000  0.000  0.002  0.000  0.000  0.000  0.000  0.000  0.000  0.000  0.000  0.000  0.000  0.000  0.000  0.000  0.002
    8  0.000  0.000  0.004  0.015  0.000  0.000  0.000  0.000  0.000  0.000  0.000  0.000  0.000  0.000  0.000  0.000  0.020
    9  0.000  0.000  0.000  0.000  0.000  0.000  0.000  0.000  0.000  0.000  0.000  0.000  0.000  0.000  0.000  0.000  0.000
   10  0.000  0.004  0.001  0.003  0.000  0.000  0.000  0.000  0.000  0.000  0.000  0.000  0.000  0.000  0.000  0.000  0.008
   11  0.000  0.020  0.002  0.002  0.000  0.000  0.000  0.000  0.000  0.000  0.000  0.000  0.000  0.000  0.000  0.000  0.024
   12  0.000  0.008  0.000  0.000  0.000  0.000  0.000  0.000  0.000  0.000  0.000  0.000  0.000  0.000  0.000  0.000  0.008
   13  0.000  0.004  0.001  0.001  0.000  0.000  0.000  0.000  0.000  0.000  0.000  0.000  0.000  0.000  0.000  0.000  0.006
   14  0.000  0.001  0.000  0.000  0.000  0.000  0.000  0.000  0.000  0.000  0.000  0.000  0.000  0.000  0.000  0.000  0.001
   15  0.000  0.019  0.015  0.035  0.000  0.000  0.000  0.000  0.000  0.000  0.000  0.000  0.000  0.000  0.000  0.000  0.069
   16  0.000  0.017  0.017  0.037  0.000  0.000  0.000  0.000  0.000  0.000  0.000  0.000  0.000  0.000  0.000  0.000  0.071
   17  0.000  0.000  0.000  0.000  0.000  0.000  0.000  0.000  0.000  0.000  0.000  0.000  0.000  0.000  0.000  0.000  0.000
   18  0.000  0.000  0.006  0.008  0.000  0.000  0.000  0.000  0.000  0.000  0.000  0.000  0.000  0.000  0.000  0.000  0.014
   19  0.000  0.005  0.000  0.015  0.000  0.000  0.000  0.000  0.000  0.000  0.000  0.000  0.000  0.000  0.000  0.000  0.020
   20  0.000  0.006  0.000  0.016  0.000  0.000  0.000  0.000  0.000  0.000  0.000  0.000  0.000  0.000  0.000  0.000  0.022
   21  0.000  0.017  0.008  0.001  0.000  0.000  0.000  0.000  0.000  0.000  0.000  0.000  0.000  0.000  0.000  0.000  0.025
   22  0.000  0.011  0.000  0.000  0.000  0.000  0.000  0.000  0.000  0.000  0.000  0.000  0.000  0.000  0.000  0.000  0.011
   23  0.000  0.004  0.001  0.001  0.000  0.000  0.000  0.000  0.000  0.000  0.000  0.000  0.000  0.000  0.000  0.000  0.006
   24  0.000  0.004  0.001  0.004  0.000  0.000  0.000  0.000  0.000  0.000  0.000  0.000  0.000  0.000  0.000  0.000  0.008
   25  0.000  0.025  0.002  0.003  0.000  0.000  0.000  0.000  0.000  0.000  0.000  0.000  0.000  0.000  0.000  0.000  0.031
   26  0.000  0.006  0.003  0.006  0.000  0.000  0.000  0.000  0.000  0.000  0.000  0.000  0.000  0.000  0.000  0.000  0.015
   27  0.000  0.006  0.000  0.002  0.000  0.000  0.000  0.000  0.000  0.000  0.000  0.000  0.000  0.000  0.000  0.000  0.009
   28  0.000  0.000  0.000  0.000  0.000  0.000  0.000  0.000  0.000  0.000  0.000  0.000  0.000  0.000  0.000  0.000  0.000
   29  0.000  0.000  0.000  0.004  0.000  0.000  0.000  0.000  0.000  0.000  0.000  0.000  0.000  0.000  0.000  0.000  0.005
   30  0.000  0.008  0.004  0.009  0.000  0.000  0.000  0.000  0.000  0.000  0.000  0.000  0.000  0.000  0.000  0.000  0.022
   31  0.000  0.000  0.005  0.020  0.000  0.000  0.000  0.000  0.000  0.000  0.000  0.000  0.000  0.000  0.000  0.000  0.025
   32  0.000  0.000  0.002  0.000  0.000  0.000  0.000  0.000  0.000  0.000  0.000  0.000  0.000  0.000  0.000  0.000  0.003
   33  0.000  0.000  0.000  0.006  0.000  0.000  0.000  0.000  0.000  0.000  0.000  0.000  0.000  0.000  0.000  0.000  0.007
   34  0.000  0.002  0.000  0.000  0.000  0.000  0.000  0.000  0.000  0.000  0.000  0.000  0.000  0.000  0.000  0.000  0.003
   35  0.000  0.003  0.008  0.010  0.000  0.000  0.000  0.000  0.000  0.000  0.000  0.000  0.000  0.000  0.000  0.000  0.021
   36  0.000  0.002  0.000  0.000  0.000  0.000  0.000  0.000  0.000  0.000  0.000  0.000  0.000  0.000  0.000  0.000  0.003
   37  0.001  0.002  0.000  0.001  0.000  0.000  0.000  0.000  0.001  0.000  0.000  0.000  0.000  0.000  0.000  0.000  0.006
   38  0.000  0.000  0.000  0.000  0.000  0.000  0.000  0.000  0.000  0.000  0.000  0.000  0.000  0.000  0.000  0.000  0.000
   39  0.005  0.004  0.001  0.006  0.002  0.001  0.002  0.000  0.000  0.000  0.000  0.001  0.000  0.000  0.000  0.000  0.022
   40  0.002  0.002  0.000  0.002  0.001  0.000  0.000  0.001  0.000  0.000  0.000  0.000  0.000  0.000  0.000  0.000  0.009
   41  0.002  0.001  0.000  0.002  0.000  0.001  0.000  0.000  0.000  0.000  0.000  0.000  0.000  0.000  0.000  0.000  0.007
   42  0.005  0.004  0.001  0.006  0.002  0.001  0.002  0.000  0.000  0.000  0.000  0.001  0.001  0.000  0.000  0.000  0.023
   43  0.000  0.000  0.000  0.000  0.000  0.000  0.000  0.000  0.000  0.000  0.000  0.000  0.000  0.000  0.000  0.000  0.000
   44  0.002  0.001  0.000  0.002  0.000  0.001  0.000  0.000  0.000  0.000  0.000  0.000  0.000  0.000  0.000  0.000  0.007
   45  0.002  0.002  0.000  0.003  0.001  0.000  0.000  0.001  0.000  0.000  0.000  0.000  0.000  0.000  0.000  0.000  0.010
   46  0.001  0.002  0.000  0.002  0.001  0.000  0.000  0.000  0.000  0.000  0.000  0.000  0.000  0.000  0.000  0.000  0.008
   47  0.001  0.001  0.000  0.001  0.001  0.000  0.000  0.000  0.000  0.000  0.000  0.000  0.000  0.000  0.000  0.000  0.005
   48  0.002  0.002  0.000  0.001  0.000  0.000  0.000  0.000  0.001  0.000  0.000  0.000  0.000  0.000  0.000  0.000  0.008
   49  0.000  0.000  0.000  0.000  0.000  0.000  0.000  0.000  0.000  0.000  0.000  0.000  0.000  0.000  0.000  0.000  0.000
   50  0.000  0.000  0.000  0.000  0.000  0.000  0.000  0.000  0.000  0.000  0.000  0.000  0.000  0.000  0.000  0.000  0.001
   51  0.000  0.000  0.000  0.000  0.000  0.000  0.000  0.000  0.000  0.000  0.000  0.000  0.000  0.000  0.000  0.000  0.001
   52  0.000  0.000  0.000  0.000  0.000  0.000  0.000  0.000  0.000  0.000  0.000  0.000  0.000  0.000  0.000  0.000  0.001
   53  0.000  0.000  0.000  0.000  0.000  0.000  0.000  0.000  0.000  0.000  0.000  0.000  0.000  0.000  0.000  0.000  0.001
   54  0.000  0.000  0.000  0.000  0.000  0.000  0.000  0.000  0.000  0.000  0.000  0.000  0.000  0.000  0.000  0.000  0.001
   55  0.000  0.000  0.000  0.000  0.000  0.000  0.000  0.000  0.000  0.000  0.000  0.000  0.000  0.000  0.000  0.000  0.001
   56  0.000  0.000  0.000  0.000  0.000  0.000  0.000  0.000  0.000  0.000  0.000  0.000  0.000  0.000  0.000  0.000  0.001
   57  0.000  0.000  0.000  0.000  0.000  0.000  0.000  0.000  0.000  0.000  0.000  0.000  0.000  0.000  0.000  0.000  0.001
   58  0.000  0.000  0.000  0.000  0.000  0.000  0.000  0.000  0.000  0.000  0.000  0.000  0.000  0.000  0.000  0.000  0.001
   59  0.050  0.001  0.000  0.000  0.000  0.000  0.000  0.000  0.000  0.000  0.000  0.000  0.000  0.000  0.000  0.000  0.051
   60  0.060  0.001  0.000  0.000  0.000  0.000  0.000  0.000  0.000  0.000  0.000  0.000  0.000  0.000  0.000  0.000  0.061
tot    0.138  0.218  0.113  0.246  0.009  0.004  0.005  0.005  0.003  0.002  0.001  0.002  0.002  0.001  0.000  0.001  0.751
```

In LAK, on a 3×3×3 mesh, the highest filled level is at 2.8822 eV. The settings and the last cycles are below, and then, as a sample of VASP's projections, those of the highest filled band at the first k-point. The atoms are 36 O, 12 Se, 4 Sr, 6 Ba, 2 Pb, in that order.

```
ENCUT = 500
ISMEAR = 0
SIGMA = 0.03
METAGGA = LAK
LORBIT = 1
RWIGS = 0.85 1.2 1.45 1.45 1.45

       N       E                     dE             d eps       ncg     rms          rms(c)
DAV:   8     0.274513368671E+03   -0.14571E-03   -0.24475E-03 12728   0.180E-01    0.359E-01
DAV:   9     0.274513364046E+03   -0.46246E-05   -0.53839E-04  9664   0.125E-01
   1 F= 0.27451336E+03 E0= 0.27451336E+03  d E =-.790829E-97

band   210 # energy    2.77038254 # occ.  2.00000000
ion      s     py     pz     px    dxy    dyz    dz2    dxz  x2-y2  fy3x2   fxyz   fyz2    fz3   fxz2   fzx2    fx3    tot
    1  0.000  0.003  0.008  0.007  0.000  0.000  0.000  0.000  0.000  0.000  0.000  0.000  0.000  0.000  0.000  0.000  0.018
    2  0.000  0.000  0.007  0.008  0.000  0.000  0.000  0.000  0.000  0.000  0.000  0.000  0.000  0.000  0.000  0.000  0.015
    3  0.000  0.000  0.001  0.000  0.000  0.000  0.000  0.000  0.000  0.000  0.000  0.000  0.000  0.000  0.000  0.000  0.001
    4  0.000  0.004  0.000  0.002  0.000  0.000  0.000  0.000  0.000  0.000  0.000  0.000  0.000  0.000  0.000  0.000  0.006
    5  0.000  0.015  0.008  0.001  0.000  0.000  0.000  0.000  0.000  0.000  0.000  0.000  0.000  0.000  0.000  0.000  0.023
    6  0.000  0.001  0.000  0.000  0.000  0.000  0.000  0.000  0.000  0.000  0.000  0.000  0.000  0.000  0.000  0.000  0.001
    7  0.000  0.000  0.002  0.000  0.000  0.000  0.000  0.000  0.000  0.000  0.000  0.000  0.000  0.000  0.000  0.000  0.002
    8  0.000  0.000  0.004  0.014  0.000  0.000  0.000  0.000  0.000  0.000  0.000  0.000  0.000  0.000  0.000  0.000  0.018
    9  0.000  0.000  0.000  0.000  0.000  0.000  0.000  0.000  0.000  0.000  0.000  0.000  0.000  0.000  0.000  0.000  0.000
   10  0.000  0.004  0.001  0.004  0.000  0.000  0.000  0.000  0.000  0.000  0.000  0.000  0.000  0.000  0.000  0.000  0.008
   11  0.000  0.019  0.002  0.003  0.000  0.000  0.000  0.000  0.000  0.000  0.000  0.000  0.000  0.000  0.000  0.000  0.024
   12  0.000  0.008  0.000  0.000  0.000  0.000  0.000  0.000  0.000  0.000  0.000  0.000  0.000  0.000  0.000  0.000  0.008
   13  0.000  0.004  0.001  0.001  0.000  0.000  0.000  0.000  0.000  0.000  0.000  0.000  0.000  0.000  0.000  0.000  0.006
   14  0.000  0.001  0.000  0.001  0.000  0.000  0.000  0.000  0.000  0.000  0.000  0.000  0.000  0.000  0.000  0.000  0.001
   15  0.000  0.019  0.015  0.034  0.000  0.000  0.000  0.000  0.000  0.000  0.000  0.000  0.000  0.000  0.000  0.000  0.068
   16  0.000  0.017  0.016  0.037  0.000  0.000  0.000  0.000  0.000  0.000  0.000  0.000  0.000  0.000  0.000  0.000  0.071
   17  0.000  0.000  0.000  0.000  0.000  0.000  0.000  0.000  0.000  0.000  0.000  0.000  0.000  0.000  0.000  0.000  0.001
   18  0.000  0.000  0.006  0.008  0.000  0.000  0.000  0.000  0.000  0.000  0.000  0.000  0.000  0.000  0.000  0.000  0.014
   19  0.000  0.005  0.000  0.015  0.000  0.000  0.000  0.000  0.000  0.000  0.000  0.000  0.000  0.000  0.000  0.000  0.020
   20  0.000  0.006  0.000  0.016  0.000  0.000  0.000  0.000  0.000  0.000  0.000  0.000  0.000  0.000  0.000  0.000  0.023
   21  0.000  0.017  0.007  0.001  0.000  0.000  0.000  0.000  0.000  0.000  0.000  0.000  0.000  0.000  0.000  0.000  0.026
   22  0.000  0.012  0.000  0.000  0.000  0.000  0.000  0.000  0.000  0.000  0.000  0.000  0.000  0.000  0.000  0.000  0.012
   23  0.000  0.003  0.001  0.002  0.000  0.000  0.000  0.000  0.000  0.000  0.000  0.000  0.000  0.000  0.000  0.000  0.006
   24  0.000  0.004  0.000  0.004  0.000  0.000  0.000  0.000  0.000  0.000  0.000  0.000  0.000  0.000  0.000  0.000  0.009
   25  0.000  0.025  0.002  0.004  0.000  0.000  0.000  0.000  0.000  0.000  0.000  0.000  0.000  0.000  0.000  0.000  0.032
   26  0.000  0.005  0.003  0.006  0.000  0.000  0.000  0.000  0.000  0.000  0.000  0.000  0.000  0.000  0.000  0.000  0.014
   27  0.000  0.007  0.000  0.002  0.000  0.000  0.000  0.000  0.000  0.000  0.000  0.000  0.000  0.000  0.000  0.000  0.009
   28  0.000  0.000  0.000  0.000  0.000  0.000  0.000  0.000  0.000  0.000  0.000  0.000  0.000  0.000  0.000  0.000  0.000
   29  0.000  0.000  0.000  0.004  0.000  0.000  0.000  0.000  0.000  0.000  0.000  0.000  0.000  0.000  0.000  0.000  0.004
   30  0.000  0.008  0.004  0.009  0.000  0.000  0.000  0.000  0.000  0.000  0.000  0.000  0.000  0.000  0.000  0.000  0.022
   31  0.000  0.000  0.004  0.019  0.000  0.000  0.000  0.000  0.000  0.000  0.000  0.000  0.000  0.000  0.000  0.000  0.024
   32  0.000  0.000  0.003  0.000  0.000  0.000  0.000  0.000  0.000  0.000  0.000  0.000  0.000  0.000  0.000  0.000  0.003
   33  0.000  0.000  0.000  0.006  0.000  0.000  0.000  0.000  0.000  0.000  0.000  0.000  0.000  0.000  0.000  0.000  0.007
   34  0.000  0.002  0.000  0.000  0.000  0.000  0.000  0.000  0.000  0.000  0.000  0.000  0.000  0.000  0.000  0.000  0.002
   35  0.000  0.003  0.008  0.009  0.000  0.000  0.000  0.000  0.000  0.000  0.000  0.000  0.000  0.000  0.000  0.000  0.020
   36  0.000  0.002  0.000  0.000  0.000  0.000  0.000  0.000  0.000  0.000  0.000  0.000  0.000  0.000  0.000  0.000  0.003
   37  0.001  0.002  0.000  0.001  0.000  0.000  0.000  0.000  0.001  0.000  0.000  0.000  0.000  0.000  0.000  0.000  0.006
   38  0.000  0.000  0.000  0.000  0.000  0.000  0.000  0.000  0.000  0.000  0.000  0.000  0.000  0.000  0.000  0.000  0.000
   39  0.005  0.004  0.001  0.006  0.002  0.001  0.002  0.000  0.000  0.000  0.000  0.001  0.000  0.000  0.000  0.000  0.024
   40  0.002  0.002  0.000  0.002  0.000  0.000  0.000  0.001  0.000  0.000  0.000  0.000  0.000  0.000  0.000  0.000  0.008
   41  0.002  0.001  0.000  0.002  0.000  0.001  0.000  0.000  0.000  0.000  0.000  0.000  0.000  0.000  0.000  0.000  0.008
   42  0.006  0.004  0.001  0.007  0.002  0.001  0.002  0.000  0.000  0.000  0.000  0.001  0.001  0.000  0.000  0.000  0.025
   43  0.000  0.000  0.000  0.000  0.000  0.000  0.000  0.000  0.000  0.000  0.000  0.000  0.000  0.000  0.000  0.000  0.000
   44  0.002  0.001  0.000  0.002  0.000  0.001  0.000  0.001  0.000  0.000  0.000  0.000  0.000  0.000  0.000  0.000  0.008
   45  0.002  0.002  0.000  0.002  0.001  0.000  0.000  0.001  0.000  0.000  0.000  0.000  0.000  0.000  0.000  0.000  0.010
   46  0.001  0.002  0.000  0.002  0.001  0.000  0.000  0.000  0.000  0.000  0.000  0.000  0.000  0.000  0.000  0.000  0.008
   47  0.001  0.001  0.000  0.001  0.001  0.000  0.000  0.000  0.000  0.000  0.000  0.000  0.000  0.000  0.000  0.000  0.005
   48  0.002  0.002  0.000  0.002  0.000  0.000  0.000  0.000  0.001  0.000  0.000  0.000  0.000  0.000  0.000  0.000  0.009
   49  0.000  0.000  0.000  0.000  0.000  0.000  0.000  0.000  0.000  0.000  0.000  0.000  0.000  0.000  0.000  0.000  0.000
   50  0.000  0.000  0.000  0.000  0.000  0.000  0.000  0.000  0.000  0.000  0.000  0.000  0.000  0.000  0.000  0.000  0.001
   51  0.000  0.000  0.000  0.000  0.000  0.000  0.000  0.000  0.000  0.000  0.000  0.000  0.000  0.000  0.000  0.000  0.001
   52  0.000  0.000  0.000  0.000  0.000  0.000  0.000  0.000  0.000  0.000  0.000  0.000  0.000  0.000  0.000  0.000  0.001
   53  0.000  0.000  0.000  0.000  0.000  0.000  0.000  0.000  0.000  0.000  0.000  0.000  0.000  0.000  0.000  0.000  0.001
   54  0.000  0.000  0.000  0.000  0.000  0.000  0.000  0.000  0.000  0.000  0.000  0.000  0.000  0.000  0.000  0.000  0.001
   55  0.000  0.000  0.000  0.000  0.000  0.000  0.000  0.000  0.000  0.000  0.000  0.000  0.000  0.000  0.000  0.000  0.001
   56  0.000  0.000  0.000  0.000  0.000  0.000  0.000  0.000  0.000  0.000  0.000  0.000  0.000  0.000  0.000  0.000  0.001
   57  0.000  0.000  0.000  0.000  0.000  0.000  0.000  0.000  0.000  0.000  0.000  0.000  0.000  0.000  0.000  0.000  0.001
   58  0.000  0.000  0.000  0.000  0.000  0.000  0.000  0.000  0.000  0.000  0.000  0.000  0.000  0.000  0.000  0.000  0.001
   59  0.047  0.000  0.000  0.000  0.000  0.000  0.000  0.000  0.000  0.000  0.000  0.000  0.000  0.000  0.000  0.000  0.048
   60  0.059  0.001  0.000  0.000  0.000  0.000  0.000  0.000  0.000  0.000  0.000  0.000  0.000  0.000  0.000  0.000  0.060
tot    0.135  0.220  0.110  0.246  0.010  0.005  0.005  0.005  0.003  0.002  0.001  0.002  0.002  0.001  0.000  0.001  0.747
```

The filled states of r²SCAN, per eV and atom, summed from VASP's projections with a Gaussian of standard deviation 0.15 eV, and the two spectra in barns per eV and atom, are below. Rows with next to no filled states are left out.

| Binding energy (eV) | O s | O p | Se s | Se p | Se d | Se f | Sr s | Sr p | Sr d | Ba s | Ba p | Ba d | Pb s | Pb p | Pb d | At 1.5 keV | At 6 keV |
| --- | --- | --- | --- | --- | --- | --- | --- | --- | --- | --- | --- | --- | --- | --- | --- | --- | --- |
| -0.4 | 0.000 | 0.001 | 0.000 | 0.000 | 0.000 | 0.000 | 0.000 | 0.000 | 0.000 | 0.000 | 0.000 | 0.000 | 0.000 | 0.000 | 0.000 | 5.39 | 0.218 |
| -0.2 | 0.000 | 0.018 | 0.001 | 0.002 | 0.001 | 0.000 | 0.000 | 0.000 | 0.000 | 0.000 | 0.000 | 0.000 | 0.002 | 0.000 | 0.000 | 20.8 | 0.811 |
| 0.0 | 0.000 | 0.099 | 0.005 | 0.014 | 0.004 | 0.002 | 0.000 | 0.000 | 0.000 | 0.000 | 0.001 | 0.000 | 0.012 | 0.000 | 0.000 | 51.1 | 1.9 |
| 0.2 | 0.001 | 0.208 | 0.012 | 0.035 | 0.009 | 0.004 | 0.000 | 0.001 | 0.001 | 0.000 | 0.002 | 0.001 | 0.014 | 0.001 | 0.000 | 87.2 | 3.02 |
| 0.4 | 0.001 | 0.296 | 0.016 | 0.050 | 0.012 | 0.005 | 0.000 | 0.001 | 0.001 | 0.000 | 0.003 | 0.002 | 0.008 | 0.001 | 0.000 | 113 | 3.64 |
| 0.6 | 0.001 | 0.398 | 0.015 | 0.047 | 0.012 | 0.007 | 0.000 | 0.001 | 0.001 | 0.000 | 0.004 | 0.002 | 0.005 | 0.001 | 0.000 | 122 | 3.61 |
| 0.8 | 0.001 | 0.548 | 0.009 | 0.029 | 0.010 | 0.009 | 0.000 | 0.001 | 0.002 | 0.000 | 0.005 | 0.003 | 0.004 | 0.001 | 0.000 | 122 | 3.23 |
| 1.0 | 0.001 | 0.741 | 0.004 | 0.014 | 0.012 | 0.012 | 0.000 | 0.002 | 0.003 | 0.000 | 0.007 | 0.004 | 0.004 | 0.001 | 0.001 | 124 | 2.98 |
| 1.2 | 0.001 | 0.834 | 0.003 | 0.009 | 0.017 | 0.013 | 0.000 | 0.003 | 0.005 | 0.000 | 0.010 | 0.005 | 0.003 | 0.002 | 0.001 | 128 | 3 |
| 1.4 | 0.001 | 0.808 | 0.002 | 0.009 | 0.022 | 0.012 | 0.001 | 0.004 | 0.006 | 0.000 | 0.011 | 0.006 | 0.003 | 0.003 | 0.001 | 125 | 2.98 |
| 1.6 | 0.001 | 0.619 | 0.002 | 0.007 | 0.021 | 0.009 | 0.001 | 0.003 | 0.004 | 0.001 | 0.009 | 0.005 | 0.003 | 0.002 | 0.001 | 107 | 2.66 |
| 1.8 | 0.001 | 0.375 | 0.001 | 0.004 | 0.015 | 0.005 | 0.000 | 0.002 | 0.002 | 0.001 | 0.006 | 0.003 | 0.002 | 0.002 | 0.001 | 88.4 | 2.28 |
| 2.0 | 0.001 | 0.399 | 0.001 | 0.004 | 0.021 | 0.004 | 0.000 | 0.002 | 0.002 | 0.001 | 0.007 | 0.003 | 0.002 | 0.002 | 0.001 | 87.7 | 2.32 |
| 2.2 | 0.001 | 0.600 | 0.001 | 0.006 | 0.034 | 0.005 | 0.001 | 0.003 | 0.004 | 0.001 | 0.011 | 0.005 | 0.001 | 0.003 | 0.001 | 98.7 | 2.64 |
| 2.4 | 0.002 | 0.579 | 0.001 | 0.007 | 0.033 | 0.005 | 0.001 | 0.003 | 0.004 | 0.002 | 0.010 | 0.005 | 0.001 | 0.005 | 0.001 | 97.8 | 2.65 |
| 2.6 | 0.002 | 0.420 | 0.000 | 0.006 | 0.024 | 0.003 | 0.002 | 0.002 | 0.002 | 0.002 | 0.006 | 0.003 | 0.001 | 0.006 | 0.000 | 77.6 | 2.16 |
| 2.8 | 0.001 | 0.231 | 0.000 | 0.004 | 0.013 | 0.002 | 0.002 | 0.001 | 0.001 | 0.001 | 0.003 | 0.001 | 0.000 | 0.005 | 0.000 | 48.2 | 1.38 |
| 3.0 | 0.000 | 0.064 | 0.000 | 0.001 | 0.004 | 0.000 | 0.000 | 0.000 | 0.000 | 0.000 | 0.001 | 0.000 | 0.000 | 0.001 | 0.000 | 22.1 | 0.646 |
| 3.2 | 0.000 | 0.005 | 0.000 | 0.000 | 0.000 | 0.000 | 0.000 | 0.000 | 0.000 | 0.000 | 0.000 | 0.000 | 0.000 | 0.000 | 0.000 | 7.01 | 0.209 |
| 3.6 | 0.000 | 0.001 | 0.000 | 0.001 | 0.000 | 0.000 | 0.000 | 0.000 | 0.000 | 0.000 | 0.000 | 0.000 | 0.000 | 0.000 | 0.000 | 11.7 | 0.368 |
| 3.8 | 0.001 | 0.019 | 0.000 | 0.011 | 0.000 | 0.000 | 0.000 | 0.000 | 0.000 | 0.000 | 0.000 | 0.000 | 0.003 | 0.000 | 0.000 | 41.2 | 1.26 |
| 4.0 | 0.006 | 0.088 | 0.002 | 0.051 | 0.002 | 0.000 | 0.000 | 0.000 | 0.000 | 0.000 | 0.002 | 0.000 | 0.009 | 0.000 | 0.000 | 94.3 | 2.77 |
| 4.2 | 0.011 | 0.172 | 0.005 | 0.102 | 0.003 | 0.000 | 0.000 | 0.001 | 0.001 | 0.000 | 0.003 | 0.001 | 0.007 | 0.001 | 0.000 | 150 | 4.23 |
| 4.4 | 0.014 | 0.207 | 0.005 | 0.123 | 0.004 | 0.000 | 0.000 | 0.001 | 0.001 | 0.000 | 0.003 | 0.001 | 0.003 | 0.001 | 0.000 | 185 | 5 |
| 4.6 | 0.018 | 0.211 | 0.003 | 0.116 | 0.004 | 0.000 | 0.000 | 0.001 | 0.001 | 0.000 | 0.003 | 0.001 | 0.003 | 0.001 | 0.000 | 204 | 5.32 |
| 4.8 | 0.026 | 0.276 | 0.001 | 0.144 | 0.006 | 0.000 | 0.000 | 0.001 | 0.001 | 0.000 | 0.005 | 0.001 | 0.003 | 0.001 | 0.000 | 224 | 5.72 |
| 5.0 | 0.027 | 0.267 | 0.001 | 0.141 | 0.005 | 0.000 | 0.000 | 0.001 | 0.001 | 0.000 | 0.007 | 0.001 | 0.003 | 0.001 | 0.000 | 248 | 6.31 |
| 5.2 | 0.031 | 0.283 | 0.001 | 0.162 | 0.004 | 0.000 | 0.000 | 0.002 | 0.001 | 0.000 | 0.009 | 0.001 | 0.005 | 0.001 | 0.000 | 281 | 7.17 |
| 5.4 | 0.040 | 0.362 | 0.001 | 0.215 | 0.003 | 0.000 | 0.000 | 0.003 | 0.002 | 0.000 | 0.011 | 0.002 | 0.004 | 0.001 | 0.001 | 302 | 7.67 |
| 5.6 | 0.035 | 0.324 | 0.001 | 0.193 | 0.003 | 0.000 | 0.000 | 0.003 | 0.002 | 0.000 | 0.007 | 0.002 | 0.002 | 0.002 | 0.001 | 260 | 6.55 |
| 5.8 | 0.015 | 0.145 | 0.000 | 0.086 | 0.001 | 0.000 | 0.000 | 0.001 | 0.001 | 0.000 | 0.003 | 0.001 | 0.001 | 0.001 | 0.000 | 158 | 3.96 |
| 6.0 | 0.002 | 0.023 | 0.000 | 0.014 | 0.000 | 0.000 | 0.000 | 0.000 | 0.000 | 0.000 | 0.000 | 0.000 | 0.000 | 0.000 | 0.000 | 63.6 | 1.63 |
| 6.2 | 0.000 | 0.001 | 0.000 | 0.001 | 0.000 | 0.000 | 0.000 | 0.000 | 0.000 | 0.000 | 0.000 | 0.000 | 0.000 | 0.000 | 0.000 | 21.3 | 0.762 |
| 6.4 | 0.000 | 0.003 | 0.000 | 0.001 | 0.000 | 0.000 | 0.000 | 0.000 | 0.000 | 0.000 | 0.000 | 0.000 | 0.007 | 0.000 | 0.000 | 23.2 | 1.4 |
| 6.6 | 0.002 | 0.020 | 0.001 | 0.007 | 0.001 | 0.000 | 0.000 | 0.000 | 0.000 | 0.000 | 0.000 | 0.000 | 0.046 | 0.000 | 0.000 | 41.9 | 2.68 |
| 6.8 | 0.003 | 0.026 | 0.002 | 0.010 | 0.001 | 0.000 | 0.000 | 0.000 | 0.000 | 0.000 | 0.000 | 0.000 | 0.060 | 0.000 | 0.000 | 46.1 | 2.94 |
| 7.0 | 0.001 | 0.007 | 0.000 | 0.003 | 0.000 | 0.000 | 0.000 | 0.000 | 0.000 | 0.000 | 0.000 | 0.000 | 0.016 | 0.000 | 0.000 | 28.2 | 1.79 |
| 7.2 | 0.000 | 0.000 | 0.000 | 0.000 | 0.000 | 0.000 | 0.000 | 0.000 | 0.000 | 0.000 | 0.000 | 0.000 | 0.001 | 0.000 | 0.000 | 9.52 | 0.604 |
| 9.2 | 0.000 | 0.000 | 0.000 | 0.000 | 0.000 | 0.000 | 0.000 | 0.000 | 0.000 | 0.000 | 0.000 | 0.000 | 0.000 | 0.000 | 0.000 | 17.7 | 0.82 |
| 9.4 | 0.003 | 0.001 | 0.004 | 0.000 | 0.000 | 0.000 | 0.000 | 0.000 | 0.000 | 0.000 | 0.008 | 0.000 | 0.000 | 0.000 | 0.000 | 78.3 | 3.64 |
| 9.6 | 0.026 | 0.010 | 0.032 | 0.001 | 0.000 | 0.000 | 0.000 | 0.000 | 0.000 | 0.000 | 0.058 | 0.000 | 0.000 | 0.000 | 0.000 | 220 | 10.2 |
| 9.8 | 0.071 | 0.027 | 0.088 | 0.004 | 0.000 | 0.000 | 0.000 | 0.001 | 0.000 | 0.000 | 0.166 | 0.000 | 0.001 | 0.000 | 0.000 | 415 | 19.3 |
| 10.0 | 0.091 | 0.035 | 0.113 | 0.005 | 0.000 | 0.000 | 0.000 | 0.002 | 0.000 | 0.000 | 0.246 | 0.000 | 0.001 | 0.000 | 0.000 | 580 | 27.2 |
| 10.2 | 0.070 | 0.031 | 0.089 | 0.005 | 0.000 | 0.000 | 0.000 | 0.001 | 0.000 | 0.000 | 0.290 | 0.000 | 0.001 | 0.000 | 0.000 | 699 | 33.3 |
| 10.4 | 0.038 | 0.025 | 0.052 | 0.004 | 0.000 | 0.000 | 0.000 | 0.001 | 0.000 | 0.000 | 0.490 | 0.000 | 0.000 | 0.000 | 0.000 | 797 | 38.5 |
| 10.6 | 0.043 | 0.033 | 0.075 | 0.004 | 0.000 | 0.000 | 0.000 | 0.001 | 0.000 | 0.000 | 0.503 | 0.000 | 0.000 | 0.000 | 0.000 | 808 | 39.2 |
| 10.8 | 0.063 | 0.043 | 0.120 | 0.004 | 0.000 | 0.000 | 0.000 | 0.002 | 0.000 | 0.000 | 0.303 | 0.000 | 0.001 | 0.000 | 0.000 | 690 | 33.4 |
| 11.0 | 0.060 | 0.039 | 0.115 | 0.003 | 0.000 | 0.000 | 0.000 | 0.002 | 0.000 | 0.000 | 0.188 | 0.000 | 0.001 | 0.000 | 0.000 | 498 | 24 |
| 11.2 | 0.033 | 0.021 | 0.063 | 0.002 | 0.000 | 0.000 | 0.000 | 0.001 | 0.000 | 0.000 | 0.096 | 0.000 | 0.000 | 0.000 | 0.000 | 292 | 14.1 |
| 11.4 | 0.007 | 0.005 | 0.014 | 0.000 | 0.000 | 0.000 | 0.000 | 0.000 | 0.000 | 0.000 | 0.023 | 0.000 | 0.000 | 0.000 | 0.000 | 126 | 6.05 |
| 11.6 | 0.001 | 0.000 | 0.001 | 0.000 | 0.000 | 0.000 | 0.000 | 0.000 | 0.000 | 0.000 | 0.002 | 0.000 | 0.000 | 0.000 | 0.000 | 36.1 | 1.74 |
| 14.4 | 0.000 | 0.000 | 0.000 | 0.000 | 0.000 | 0.000 | 0.000 | 0.008 | 0.000 | 0.000 | 0.000 | 0.000 | 0.000 | 0.000 | 0.000 | 169 | 5.2 |
| 14.6 | 0.003 | 0.001 | 0.001 | 0.001 | 0.000 | 0.000 | 0.000 | 0.175 | 0.000 | 0.000 | 0.000 | 0.000 | 0.000 | 0.000 | 0.000 | 534 | 16.4 |
| 14.8 | 0.012 | 0.005 | 0.004 | 0.002 | 0.000 | 0.000 | 0.000 | 0.760 | 0.000 | 0.000 | 0.000 | 0.000 | 0.000 | 0.000 | 0.001 | 968 | 30.1 |
| 15.0 | 0.009 | 0.004 | 0.004 | 0.002 | 0.000 | 0.000 | 0.000 | 0.695 | 0.000 | 0.000 | 0.000 | 0.000 | 0.000 | 0.000 | 0.005 | 1180 | 39 |
| 15.2 | 0.002 | 0.001 | 0.001 | 0.000 | 0.000 | 0.000 | 0.000 | 0.130 | 0.000 | 0.000 | 0.000 | 0.000 | 0.000 | 0.000 | 0.129 | 1470 | 53.9 |
| 15.4 | 0.003 | 0.001 | 0.001 | 0.001 | 0.000 | 0.000 | 0.000 | 0.006 | 0.000 | 0.000 | 0.000 | 0.000 | 0.000 | 0.000 | 0.685 | 1940 | 75.8 |
| 15.6 | 0.003 | 0.001 | 0.000 | 0.000 | 0.000 | 0.000 | 0.000 | 0.001 | 0.000 | 0.000 | 0.000 | 0.000 | 0.000 | 0.000 | 0.662 | 1800 | 71.3 |
| 15.8 | 0.000 | 0.000 | 0.000 | 0.000 | 0.000 | 0.000 | 0.000 | 0.000 | 0.000 | 0.000 | 0.000 | 0.000 | 0.000 | 0.000 | 0.116 | 958 | 38 |
| 16.0 | 0.000 | 0.000 | 0.000 | 0.000 | 0.000 | 0.000 | 0.000 | 0.000 | 0.000 | 0.000 | 0.000 | 0.000 | 0.000 | 0.000 | 0.004 | 280 | 11.1 |
| 18.0 | 0.026 | 0.001 | 0.000 | 0.003 | 0.001 | 0.000 | 0.000 | 0.000 | 0.000 | 0.000 | 0.000 | 0.000 | 0.000 | 0.000 | 0.000 | 203 | 4.19 |
| 18.2 | 0.344 | 0.008 | 0.000 | 0.037 | 0.012 | 0.002 | 0.000 | 0.002 | 0.000 | 0.000 | 0.001 | 0.000 | 0.000 | 0.000 | 0.001 | 576 | 11.9 |
| 18.4 | 1.072 | 0.026 | 0.000 | 0.114 | 0.036 | 0.006 | 0.000 | 0.008 | 0.000 | 0.001 | 0.002 | 0.000 | 0.000 | 0.000 | 0.004 | 952 | 19.8 |
| 18.6 | 0.980 | 0.022 | 0.000 | 0.103 | 0.033 | 0.005 | 0.000 | 0.011 | 0.000 | 0.001 | 0.003 | 0.000 | 0.000 | 0.000 | 0.004 | 928 | 19.3 |
| 18.8 | 0.297 | 0.006 | 0.000 | 0.031 | 0.010 | 0.002 | 0.000 | 0.005 | 0.000 | 0.000 | 0.001 | 0.000 | 0.000 | 0.000 | 0.001 | 538 | 11.3 |
| 19.0 | 0.024 | 0.001 | 0.000 | 0.003 | 0.001 | 0.000 | 0.000 | 0.001 | 0.000 | 0.000 | 0.000 | 0.000 | 0.000 | 0.000 | 0.000 | 185 | 3.88 |
| 20.6 | 0.001 | 0.000 | 0.001 | 0.000 | 0.000 | 0.000 | 0.000 | 0.000 | 0.000 | 0.000 | 0.000 | 0.000 | 0.000 | 0.000 | 0.000 | 58.2 | 2.03 |
| 20.8 | 0.042 | 0.004 | 0.022 | 0.002 | 0.000 | 0.001 | 0.000 | 0.000 | 0.000 | 0.000 | 0.000 | 0.000 | 0.000 | 0.000 | 0.000 | 220 | 7.68 |
| 21.0 | 0.300 | 0.025 | 0.158 | 0.015 | 0.001 | 0.004 | 0.000 | 0.001 | 0.000 | 0.001 | 0.001 | 0.000 | 0.000 | 0.000 | 0.000 | 464 | 16.2 |
| 21.2 | 0.454 | 0.038 | 0.241 | 0.022 | 0.001 | 0.007 | 0.000 | 0.002 | 0.000 | 0.002 | 0.001 | 0.000 | 0.000 | 0.000 | 0.000 | 545 | 19 |
| 21.4 | 0.152 | 0.012 | 0.081 | 0.007 | 0.000 | 0.002 | 0.000 | 0.001 | 0.000 | 0.001 | 0.000 | 0.000 | 0.000 | 0.000 | 0.000 | 358 | 12.5 |
| 21.6 | 0.011 | 0.001 | 0.006 | 0.001 | 0.000 | 0.000 | 0.000 | 0.000 | 0.000 | 0.000 | 0.000 | 0.000 | 0.000 | 0.000 | 0.000 | 131 | 4.59 |
| 25.2 | 0.000 | 0.000 | 0.000 | 0.000 | 0.000 | 0.000 | 0.000 | 0.000 | 0.000 | 0.012 | 0.000 | 0.000 | 0.000 | 0.000 | 0.000 | 122 | 8.49 |
| 25.4 | 0.001 | 0.000 | 0.000 | 0.000 | 0.000 | 0.000 | 0.000 | 0.000 | 0.000 | 0.185 | 0.000 | 0.000 | 0.000 | 0.000 | 0.000 | 315 | 21.9 |
| 25.6 | 0.002 | 0.000 | 0.000 | 0.000 | 0.000 | 0.000 | 0.000 | 0.000 | 0.000 | 0.477 | 0.000 | 0.000 | 0.000 | 0.000 | 0.000 | 439 | 30.5 |
| 25.8 | 0.001 | 0.000 | 0.000 | 0.000 | 0.000 | 0.000 | 0.000 | 0.000 | 0.000 | 0.214 | 0.000 | 0.000 | 0.000 | 0.000 | 0.000 | 332 | 23 |
| 26.0 | 0.000 | 0.000 | 0.000 | 0.000 | 0.000 | 0.000 | 0.000 | 0.000 | 0.000 | 0.017 | 0.000 | 0.000 | 0.000 | 0.000 | 0.000 | 136 | 9.4 |
| 33.0 | 0.000 | 0.000 | 0.000 | 0.000 | 0.000 | 0.000 | 0.001 | 0.000 | 0.000 | 0.000 | 0.000 | 0.000 | 0.000 | 0.000 | 0.000 | 41.2 | 2.58 |
| 33.2 | 0.000 | 0.000 | 0.000 | 0.000 | 0.000 | 0.000 | 0.025 | 0.000 | 0.000 | 0.000 | 0.000 | 0.000 | 0.000 | 0.000 | 0.000 | 160 | 10 |
| 33.4 | 0.000 | 0.000 | 0.000 | 0.000 | 0.000 | 0.000 | 0.214 | 0.000 | 0.000 | 0.000 | 0.000 | 0.000 | 0.000 | 0.000 | 0.000 | 335 | 21 |
| 33.6 | 0.000 | 0.000 | 0.000 | 0.000 | 0.000 | 0.000 | 0.307 | 0.000 | 0.000 | 0.000 | 0.000 | 0.000 | 0.000 | 0.000 | 0.000 | 380 | 23.9 |
| 33.8 | 0.000 | 0.000 | 0.000 | 0.000 | 0.000 | 0.000 | 0.075 | 0.000 | 0.000 | 0.000 | 0.000 | 0.000 | 0.000 | 0.000 | 0.000 | 237 | 14.9 |
| 34.0 | 0.000 | 0.000 | 0.000 | 0.000 | 0.000 | 0.000 | 0.003 | 0.000 | 0.000 | 0.000 | 0.000 | 0.000 | 0.000 | 0.000 | 0.000 | 112 | 7.05 |

The peaks at 1.5 keV are below. A peak's place in LAK is the energy that has the same share of the electrons above it.

| Phase | Binding energy (eV) | In LAK (eV) | Height (b/eV per atom) | Made of |
| --- | --- | --- | --- | --- |
| F1-1 | 1.3 ± <0.1 | 1.3 | 128 | O p 49%, Ba p 21% |
| F1-1 | 5.4 ± <0.1 | 5.4 | 302 | Se p 70%, O s 12% |
| F1-1 | 6.7 ± 0.1 | 6.6 | 47.3 | Pb s 72%, Se p 15% |
| F1-1 | 10.5 ± <0.1 | 10.5 | 819 | Ba p 80%, Se s 12% |
| F1-1 | 15.5 ± 0.2 | 15.7 | 1990 | Pb d 97% |
| F1-1 | 18.5 ± 0.5 | 19.0 | 1000 | O s 87% |
| F1-1 | 21.2 ± 0.4 | 21.6 | 545 | O s 58%, Se s 37% |
| F1-1 | 25.6 ± <0.1 | 25.6 | 439 | Ba s 100% |
| F1-1 | 33.5 ± 0.3 | 33.8 | 385 | Sr s 100% |

### Ba3Sr2PbSe6O18, polymorph F1, ordering F1-24

In r²SCAN, on a 3×3×3 mesh, the highest filled level is at 2.7221 eV. The settings and the last cycles are below, and then, as a sample of VASP's projections, those of the highest filled band at the first k-point. The atoms are 36 O, 12 Se, 4 Sr, 6 Ba, 2 Pb, in that order.

```
ENCUT = 500
ISMEAR = 0
SIGMA = 0.03
METAGGA = R2SCAN
LORBIT = 1
RWIGS = 0.85 1.2 1.45 1.45 1.45

       N       E                     dE             d eps       ncg     rms          rms(c)
DAV:   8    -0.860680108998E+03    0.58738E-04   -0.90038E-04 11976   0.107E-01    0.402E-02
DAV:   9    -0.860680089093E+03    0.19905E-04   -0.11483E-04  6144   0.678E-02
   1 F= -.86068009E+03 E0= -.86068009E+03  d E =-.108058E-61

band   210 # energy    2.64188118 # occ.  2.00000000
ion      s     py     pz     px    dxy    dyz    dz2    dxz  x2-y2  fy3x2   fxyz   fyz2    fz3   fxz2   fzx2    fx3    tot
    1  0.000  0.000  0.000  0.001  0.000  0.000  0.000  0.000  0.000  0.000  0.000  0.000  0.000  0.000  0.000  0.000  0.001
    2  0.000  0.002  0.004  0.007  0.000  0.000  0.000  0.000  0.000  0.000  0.000  0.000  0.000  0.000  0.000  0.000  0.013
    3  0.000  0.001  0.002  0.001  0.000  0.000  0.000  0.000  0.000  0.000  0.000  0.000  0.000  0.000  0.000  0.000  0.004
    4  0.000  0.000  0.000  0.000  0.000  0.000  0.000  0.000  0.000  0.000  0.000  0.000  0.000  0.000  0.000  0.000  0.000
    5  0.000  0.000  0.013  0.002  0.000  0.000  0.000  0.000  0.000  0.000  0.000  0.000  0.000  0.000  0.000  0.000  0.015
    6  0.000  0.000  0.002  0.002  0.000  0.000  0.000  0.000  0.000  0.000  0.000  0.000  0.000  0.000  0.000  0.000  0.004
    7  0.000  0.000  0.001  0.000  0.000  0.000  0.000  0.000  0.000  0.000  0.000  0.000  0.000  0.000  0.000  0.000  0.001
    8  0.000  0.001  0.000  0.000  0.000  0.000  0.000  0.000  0.000  0.000  0.000  0.000  0.000  0.000  0.000  0.000  0.001
    9  0.000  0.006  0.000  0.002  0.000  0.000  0.000  0.000  0.000  0.000  0.000  0.000  0.000  0.000  0.000  0.000  0.009
   10  0.000  0.009  0.003  0.006  0.000  0.000  0.000  0.000  0.000  0.000  0.000  0.000  0.000  0.000  0.000  0.000  0.018
   11  0.000  0.000  0.001  0.001  0.000  0.000  0.000  0.000  0.000  0.000  0.000  0.000  0.000  0.000  0.000  0.000  0.002
   12  0.000  0.001  0.003  0.006  0.000  0.000  0.000  0.000  0.000  0.000  0.000  0.000  0.000  0.000  0.000  0.000  0.011
   13  0.000  0.001  0.001  0.003  0.000  0.000  0.000  0.000  0.000  0.000  0.000  0.000  0.000  0.000  0.000  0.000  0.005
   14  0.000  0.000  0.001  0.000  0.000  0.000  0.000  0.000  0.000  0.000  0.000  0.000  0.000  0.000  0.000  0.000  0.001
   15  0.000  0.028  0.000  0.003  0.000  0.000  0.000  0.000  0.000  0.000  0.000  0.000  0.000  0.000  0.000  0.000  0.031
   16  0.001  0.005  0.026  0.036  0.000  0.000  0.000  0.000  0.000  0.000  0.000  0.000  0.000  0.000  0.000  0.000  0.068
   17  0.000  0.000  0.000  0.004  0.000  0.000  0.000  0.000  0.000  0.000  0.000  0.000  0.000  0.000  0.000  0.000  0.005
   18  0.000  0.015  0.004  0.005  0.000  0.000  0.000  0.000  0.000  0.000  0.000  0.000  0.000  0.000  0.000  0.000  0.024
   19  0.000  0.001  0.001  0.001  0.000  0.000  0.000  0.000  0.000  0.000  0.000  0.000  0.000  0.000  0.000  0.000  0.002
   20  0.000  0.029  0.000  0.023  0.000  0.000  0.000  0.000  0.000  0.000  0.000  0.000  0.000  0.000  0.000  0.000  0.053
   21  0.000  0.031  0.002  0.000  0.000  0.000  0.000  0.000  0.000  0.000  0.000  0.000  0.000  0.000  0.000  0.000  0.034
   22  0.000  0.017  0.001  0.001  0.000  0.000  0.000  0.000  0.000  0.000  0.000  0.000  0.000  0.000  0.000  0.000  0.018
   23  0.000  0.001  0.000  0.000  0.000  0.000  0.000  0.000  0.000  0.000  0.000  0.000  0.000  0.000  0.000  0.000  0.002
   24  0.000  0.001  0.001  0.002  0.000  0.000  0.000  0.000  0.000  0.000  0.000  0.000  0.000  0.000  0.000  0.000  0.003
   25  0.000  0.045  0.001  0.013  0.000  0.000  0.000  0.000  0.000  0.000  0.000  0.000  0.000  0.000  0.000  0.000  0.059
   26  0.000  0.000  0.001  0.001  0.000  0.000  0.000  0.000  0.000  0.000  0.000  0.000  0.000  0.000  0.000  0.000  0.001
   27  0.000  0.004  0.003  0.004  0.000  0.000  0.000  0.000  0.000  0.000  0.000  0.000  0.000  0.000  0.000  0.000  0.011
   28  0.000  0.000  0.000  0.000  0.000  0.000  0.000  0.000  0.000  0.000  0.000  0.000  0.000  0.000  0.000  0.000  0.001
   29  0.000  0.001  0.000  0.002  0.000  0.000  0.000  0.000  0.000  0.000  0.000  0.000  0.000  0.000  0.000  0.000  0.003
   30  0.000  0.009  0.009  0.013  0.000  0.000  0.000  0.000  0.000  0.000  0.000  0.000  0.000  0.000  0.000  0.000  0.031
   31  0.000  0.001  0.009  0.028  0.000  0.000  0.000  0.000  0.000  0.000  0.000  0.000  0.000  0.000  0.000  0.000  0.038
   32  0.000  0.001  0.004  0.001  0.000  0.000  0.000  0.000  0.000  0.000  0.000  0.000  0.000  0.000  0.000  0.000  0.006
   33  0.000  0.000  0.000  0.009  0.000  0.000  0.000  0.000  0.000  0.000  0.000  0.000  0.000  0.000  0.000  0.000  0.009
   34  0.000  0.000  0.001  0.002  0.000  0.000  0.000  0.000  0.000  0.000  0.000  0.000  0.000  0.000  0.000  0.000  0.002
   35  0.000  0.005  0.017  0.019  0.000  0.000  0.000  0.000  0.000  0.000  0.000  0.000  0.000  0.000  0.000  0.000  0.040
   36  0.000  0.004  0.000  0.003  0.000  0.000  0.000  0.000  0.000  0.000  0.000  0.000  0.000  0.000  0.000  0.000  0.007
   37  0.000  0.001  0.000  0.000  0.000  0.000  0.000  0.000  0.000  0.000  0.000  0.000  0.000  0.000  0.000  0.000  0.002
   38  0.001  0.001  0.000  0.001  0.000  0.000  0.000  0.000  0.000  0.000  0.000  0.000  0.000  0.000  0.000  0.000  0.004
   39  0.003  0.001  0.000  0.002  0.002  0.000  0.001  0.000  0.000  0.000  0.000  0.001  0.000  0.000  0.000  0.000  0.012
   40  0.000  0.000  0.000  0.000  0.000  0.000  0.000  0.000  0.000  0.000  0.000  0.000  0.000  0.000  0.000  0.000  0.000
   41  0.000  0.000  0.000  0.000  0.000  0.000  0.000  0.000  0.000  0.000  0.000  0.000  0.000  0.000  0.000  0.000  0.001
   42  0.005  0.005  0.001  0.006  0.000  0.002  0.002  0.000  0.001  0.000  0.000  0.000  0.001  0.000  0.000  0.000  0.023
   43  0.000  0.001  0.000  0.000  0.000  0.000  0.000  0.000  0.000  0.000  0.000  0.000  0.000  0.000  0.000  0.000  0.001
   44  0.004  0.002  0.000  0.004  0.000  0.002  0.000  0.001  0.000  0.000  0.000  0.000  0.000  0.000  0.000  0.000  0.016
   45  0.004  0.003  0.001  0.005  0.002  0.000  0.000  0.002  0.000  0.000  0.000  0.000  0.000  0.000  0.000  0.000  0.018
   46  0.001  0.002  0.001  0.002  0.001  0.000  0.000  0.000  0.000  0.000  0.000  0.000  0.000  0.000  0.000  0.000  0.009
   47  0.000  0.000  0.000  0.000  0.000  0.000  0.000  0.000  0.000  0.000  0.000  0.000  0.000  0.000  0.000  0.000  0.001
   48  0.004  0.004  0.001  0.003  0.001  0.001  0.000  0.000  0.002  0.000  0.000  0.000  0.000  0.000  0.000  0.000  0.017
   49  0.000  0.000  0.000  0.000  0.000  0.000  0.000  0.000  0.000  0.000  0.000  0.000  0.000  0.000  0.000  0.000  0.000
   50  0.000  0.000  0.000  0.000  0.000  0.000  0.000  0.000  0.000  0.000  0.000  0.000  0.000  0.000  0.000  0.000  0.000
   51  0.000  0.000  0.000  0.000  0.000  0.000  0.000  0.000  0.000  0.000  0.000  0.000  0.000  0.000  0.000  0.000  0.001
   52  0.000  0.000  0.000  0.000  0.000  0.000  0.000  0.000  0.000  0.000  0.000  0.000  0.000  0.000  0.000  0.000  0.000
   53  0.000  0.000  0.000  0.000  0.000  0.000  0.000  0.000  0.000  0.000  0.000  0.000  0.000  0.000  0.000  0.000  0.001
   54  0.000  0.000  0.000  0.000  0.000  0.000  0.000  0.000  0.000  0.000  0.000  0.000  0.000  0.000  0.000  0.000  0.001
   55  0.000  0.000  0.000  0.000  0.000  0.000  0.000  0.000  0.000  0.000  0.000  0.000  0.000  0.000  0.000  0.000  0.001
   56  0.000  0.000  0.000  0.000  0.000  0.000  0.000  0.000  0.000  0.000  0.000  0.000  0.000  0.000  0.000  0.000  0.001
   57  0.000  0.000  0.000  0.000  0.000  0.000  0.000  0.000  0.000  0.000  0.000  0.000  0.000  0.000  0.000  0.000  0.001
   58  0.000  0.000  0.000  0.000  0.000  0.000  0.000  0.000  0.000  0.000  0.000  0.000  0.000  0.000  0.000  0.000  0.001
   59  0.018  0.000  0.000  0.000  0.000  0.000  0.000  0.000  0.000  0.000  0.000  0.000  0.000  0.000  0.000  0.000  0.018
   60  0.090  0.002  0.000  0.001  0.000  0.000  0.000  0.000  0.000  0.000  0.000  0.000  0.000  0.000  0.000  0.000  0.093
tot    0.134  0.243  0.115  0.226  0.009  0.005  0.004  0.004  0.004  0.002  0.000  0.002  0.002  0.001  0.001  0.001  0.756
```

In LAK, on a 3×3×3 mesh, the highest filled level is at 2.8533 eV. The settings and the last cycles are below, and then, as a sample of VASP's projections, those of the highest filled band at the first k-point. The atoms are 36 O, 12 Se, 4 Sr, 6 Ba, 2 Pb, in that order.

```
ENCUT = 500
ISMEAR = 0
SIGMA = 0.03
METAGGA = LAK
LORBIT = 1
RWIGS = 0.85 1.2 1.45 1.45 1.45

       N       E                     dE             d eps       ncg     rms          rms(c)
DAV:   9     0.274613638372E+03   -0.67934E-04   -0.73884E-04 11176   0.968E-02    0.395E-01
DAV:  10     0.274613611328E+03   -0.27044E-04   -0.14862E-04  6448   0.712E-02
   1 F= 0.27461361E+03 E0= 0.27461361E+03  d E =-.216088E-70

band   210 # energy    2.76077493 # occ.  2.00000000
ion      s     py     pz     px    dxy    dyz    dz2    dxz  x2-y2  fy3x2   fxyz   fyz2    fz3   fxz2   fzx2    fx3    tot
    1  0.000  0.000  0.000  0.001  0.000  0.000  0.000  0.000  0.000  0.000  0.000  0.000  0.000  0.000  0.000  0.000  0.001
    2  0.000  0.002  0.004  0.008  0.000  0.000  0.000  0.000  0.000  0.000  0.000  0.000  0.000  0.000  0.000  0.000  0.014
    3  0.000  0.001  0.002  0.001  0.000  0.000  0.000  0.000  0.000  0.000  0.000  0.000  0.000  0.000  0.000  0.000  0.004
    4  0.000  0.000  0.000  0.000  0.000  0.000  0.000  0.000  0.000  0.000  0.000  0.000  0.000  0.000  0.000  0.000  0.000
    5  0.000  0.000  0.013  0.003  0.000  0.000  0.000  0.000  0.000  0.000  0.000  0.000  0.000  0.000  0.000  0.000  0.016
    6  0.000  0.000  0.002  0.001  0.000  0.000  0.000  0.000  0.000  0.000  0.000  0.000  0.000  0.000  0.000  0.000  0.004
    7  0.000  0.000  0.001  0.000  0.000  0.000  0.000  0.000  0.000  0.000  0.000  0.000  0.000  0.000  0.000  0.000  0.001
    8  0.000  0.001  0.000  0.001  0.000  0.000  0.000  0.000  0.000  0.000  0.000  0.000  0.000  0.000  0.000  0.000  0.002
    9  0.000  0.005  0.000  0.002  0.000  0.000  0.000  0.000  0.000  0.000  0.000  0.000  0.000  0.000  0.000  0.000  0.008
   10  0.000  0.009  0.002  0.006  0.000  0.000  0.000  0.000  0.000  0.000  0.000  0.000  0.000  0.000  0.000  0.000  0.018
   11  0.000  0.000  0.001  0.001  0.000  0.000  0.000  0.000  0.000  0.000  0.000  0.000  0.000  0.000  0.000  0.000  0.002
   12  0.000  0.002  0.003  0.006  0.000  0.000  0.000  0.000  0.000  0.000  0.000  0.000  0.000  0.000  0.000  0.000  0.011
   13  0.000  0.001  0.001  0.003  0.000  0.000  0.000  0.000  0.000  0.000  0.000  0.000  0.000  0.000  0.000  0.000  0.005
   14  0.000  0.000  0.001  0.000  0.000  0.000  0.000  0.000  0.000  0.000  0.000  0.000  0.000  0.000  0.000  0.000  0.001
   15  0.000  0.029  0.000  0.003  0.000  0.000  0.000  0.000  0.000  0.000  0.000  0.000  0.000  0.000  0.000  0.000  0.032
   16  0.001  0.006  0.025  0.036  0.000  0.000  0.000  0.000  0.000  0.000  0.000  0.000  0.000  0.000  0.000  0.000  0.068
   17  0.000  0.000  0.000  0.004  0.000  0.000  0.000  0.000  0.000  0.000  0.000  0.000  0.000  0.000  0.000  0.000  0.005
   18  0.000  0.015  0.004  0.005  0.000  0.000  0.000  0.000  0.000  0.000  0.000  0.000  0.000  0.000  0.000  0.000  0.024
   19  0.000  0.001  0.001  0.001  0.000  0.000  0.000  0.000  0.000  0.000  0.000  0.000  0.000  0.000  0.000  0.000  0.002
   20  0.000  0.027  0.000  0.023  0.000  0.000  0.000  0.000  0.000  0.000  0.000  0.000  0.000  0.000  0.000  0.000  0.052
   21  0.000  0.031  0.003  0.000  0.000  0.000  0.000  0.000  0.000  0.000  0.000  0.000  0.000  0.000  0.000  0.000  0.034
   22  0.000  0.017  0.000  0.001  0.000  0.000  0.000  0.000  0.000  0.000  0.000  0.000  0.000  0.000  0.000  0.000  0.019
   23  0.000  0.001  0.000  0.000  0.000  0.000  0.000  0.000  0.000  0.000  0.000  0.000  0.000  0.000  0.000  0.000  0.002
   24  0.000  0.001  0.001  0.002  0.000  0.000  0.000  0.000  0.000  0.000  0.000  0.000  0.000  0.000  0.000  0.000  0.003
   25  0.000  0.044  0.001  0.014  0.000  0.000  0.000  0.000  0.000  0.000  0.000  0.000  0.000  0.000  0.000  0.000  0.059
   26  0.000  0.000  0.001  0.001  0.000  0.000  0.000  0.000  0.000  0.000  0.000  0.000  0.000  0.000  0.000  0.000  0.001
   27  0.000  0.004  0.003  0.004  0.000  0.000  0.000  0.000  0.000  0.000  0.000  0.000  0.000  0.000  0.000  0.000  0.011
   28  0.000  0.000  0.000  0.000  0.000  0.000  0.000  0.000  0.000  0.000  0.000  0.000  0.000  0.000  0.000  0.000  0.001
   29  0.000  0.001  0.000  0.002  0.000  0.000  0.000  0.000  0.000  0.000  0.000  0.000  0.000  0.000  0.000  0.000  0.003
   30  0.000  0.009  0.008  0.012  0.000  0.000  0.000  0.000  0.000  0.000  0.000  0.000  0.000  0.000  0.000  0.000  0.030
   31  0.000  0.001  0.008  0.026  0.000  0.000  0.000  0.000  0.000  0.000  0.000  0.000  0.000  0.000  0.000  0.000  0.036
   32  0.000  0.001  0.004  0.002  0.000  0.000  0.000  0.000  0.000  0.000  0.000  0.000  0.000  0.000  0.000  0.000  0.007
   33  0.000  0.000  0.000  0.009  0.000  0.000  0.000  0.000  0.000  0.000  0.000  0.000  0.000  0.000  0.000  0.000  0.009
   34  0.000  0.000  0.001  0.002  0.000  0.000  0.000  0.000  0.000  0.000  0.000  0.000  0.000  0.000  0.000  0.000  0.003
   35  0.000  0.004  0.016  0.018  0.000  0.000  0.000  0.000  0.000  0.000  0.000  0.000  0.000  0.000  0.000  0.000  0.038
   36  0.000  0.003  0.000  0.003  0.000  0.000  0.000  0.000  0.000  0.000  0.000  0.000  0.000  0.000  0.000  0.000  0.006
   37  0.000  0.001  0.000  0.000  0.000  0.000  0.000  0.000  0.000  0.000  0.000  0.000  0.000  0.000  0.000  0.000  0.002
   38  0.001  0.001  0.000  0.001  0.000  0.000  0.000  0.000  0.000  0.000  0.000  0.000  0.000  0.000  0.000  0.000  0.004
   39  0.003  0.002  0.001  0.003  0.002  0.000  0.001  0.000  0.000  0.000  0.000  0.001  0.000  0.000  0.000  0.000  0.014
   40  0.000  0.000  0.000  0.000  0.000  0.000  0.000  0.000  0.000  0.000  0.000  0.000  0.000  0.000  0.000  0.000  0.001
   41  0.000  0.000  0.000  0.000  0.000  0.000  0.000  0.000  0.000  0.000  0.000  0.000  0.000  0.000  0.000  0.000  0.001
   42  0.005  0.006  0.001  0.006  0.001  0.002  0.002  0.000  0.001  0.000  0.000  0.000  0.001  0.000  0.000  0.000  0.025
   43  0.000  0.001  0.000  0.000  0.000  0.000  0.000  0.000  0.000  0.000  0.000  0.000  0.000  0.000  0.000  0.000  0.001
   44  0.004  0.002  0.000  0.005  0.000  0.002  0.000  0.001  0.000  0.000  0.000  0.000  0.000  0.000  0.000  0.000  0.017
   45  0.004  0.003  0.001  0.005  0.002  0.000  0.000  0.002  0.000  0.000  0.000  0.000  0.000  0.000  0.000  0.000  0.017
   46  0.001  0.002  0.000  0.002  0.001  0.000  0.000  0.000  0.000  0.000  0.000  0.000  0.000  0.000  0.000  0.000  0.009
   47  0.000  0.000  0.000  0.000  0.000  0.000  0.000  0.000  0.000  0.000  0.000  0.000  0.000  0.000  0.000  0.000  0.001
   48  0.004  0.005  0.001  0.004  0.001  0.001  0.000  0.000  0.002  0.000  0.000  0.000  0.000  0.000  0.000  0.000  0.019
   49  0.000  0.000  0.000  0.000  0.000  0.000  0.000  0.000  0.000  0.000  0.000  0.000  0.000  0.000  0.000  0.000  0.000
   50  0.000  0.000  0.000  0.000  0.000  0.000  0.000  0.000  0.000  0.000  0.000  0.000  0.000  0.000  0.000  0.000  0.000
   51  0.000  0.000  0.000  0.000  0.000  0.000  0.000  0.000  0.000  0.000  0.000  0.000  0.000  0.000  0.000  0.000  0.001
   52  0.000  0.000  0.000  0.000  0.000  0.000  0.000  0.000  0.000  0.000  0.000  0.000  0.000  0.000  0.000  0.000  0.000
   53  0.000  0.000  0.000  0.000  0.000  0.000  0.000  0.000  0.000  0.000  0.000  0.000  0.000  0.000  0.000  0.000  0.001
   54  0.000  0.000  0.000  0.000  0.000  0.000  0.000  0.000  0.000  0.000  0.000  0.000  0.000  0.000  0.000  0.000  0.001
   55  0.000  0.000  0.000  0.000  0.000  0.000  0.000  0.000  0.000  0.000  0.000  0.000  0.000  0.000  0.000  0.000  0.001
   56  0.000  0.000  0.000  0.000  0.000  0.000  0.000  0.000  0.000  0.000  0.000  0.000  0.000  0.000  0.000  0.000  0.001
   57  0.000  0.000  0.000  0.000  0.000  0.000  0.000  0.000  0.000  0.000  0.000  0.000  0.000  0.000  0.000  0.000  0.001
   58  0.000  0.000  0.000  0.000  0.000  0.000  0.000  0.000  0.000  0.000  0.000  0.000  0.000  0.000  0.000  0.000  0.001
   59  0.017  0.000  0.000  0.000  0.000  0.000  0.000  0.000  0.000  0.000  0.000  0.000  0.000  0.000  0.000  0.000  0.018
   60  0.086  0.002  0.000  0.001  0.000  0.000  0.000  0.000  0.000  0.000  0.000  0.000  0.000  0.000  0.000  0.000  0.089
tot    0.131  0.243  0.112  0.229  0.009  0.005  0.004  0.005  0.004  0.002  0.000  0.002  0.002  0.001  0.001  0.001  0.752
```

The filled states of r²SCAN, per eV and atom, summed from VASP's projections with a Gaussian of standard deviation 0.15 eV, and the two spectra in barns per eV and atom, are below. Rows with next to no filled states are left out.

| Binding energy (eV) | O s | O p | Se s | Se p | Se d | Se f | Sr s | Sr p | Sr d | Ba s | Ba p | Ba d | Pb s | Pb p | Pb d | At 1.5 keV | At 6 keV |
| --- | --- | --- | --- | --- | --- | --- | --- | --- | --- | --- | --- | --- | --- | --- | --- | --- | --- |
| -0.4 | 0.000 | 0.001 | 0.000 | 0.000 | 0.000 | 0.000 | 0.000 | 0.000 | 0.000 | 0.000 | 0.000 | 0.000 | 0.000 | 0.000 | 0.000 | 5.08 | 0.195 |
| -0.2 | 0.000 | 0.017 | 0.001 | 0.002 | 0.001 | 0.000 | 0.000 | 0.000 | 0.000 | 0.000 | 0.000 | 0.000 | 0.002 | 0.000 | 0.000 | 19.8 | 0.734 |
| 0.0 | 0.000 | 0.089 | 0.005 | 0.015 | 0.004 | 0.002 | 0.000 | 0.000 | 0.000 | 0.000 | 0.001 | 0.000 | 0.008 | 0.000 | 0.000 | 50.7 | 1.79 |
| 0.2 | 0.001 | 0.216 | 0.012 | 0.038 | 0.009 | 0.004 | 0.000 | 0.001 | 0.001 | 0.000 | 0.002 | 0.001 | 0.010 | 0.001 | 0.000 | 90.3 | 3.04 |
| 0.4 | 0.001 | 0.332 | 0.017 | 0.054 | 0.013 | 0.006 | 0.000 | 0.001 | 0.001 | 0.000 | 0.004 | 0.002 | 0.009 | 0.001 | 0.000 | 119 | 3.79 |
| 0.6 | 0.001 | 0.414 | 0.015 | 0.046 | 0.013 | 0.007 | 0.000 | 0.001 | 0.001 | 0.000 | 0.004 | 0.002 | 0.007 | 0.001 | 0.000 | 126 | 3.73 |
| 0.8 | 0.001 | 0.564 | 0.008 | 0.025 | 0.010 | 0.009 | 0.000 | 0.001 | 0.002 | 0.000 | 0.005 | 0.003 | 0.005 | 0.001 | 0.000 | 123 | 3.3 |
| 1.0 | 0.001 | 0.776 | 0.004 | 0.012 | 0.013 | 0.012 | 0.000 | 0.002 | 0.003 | 0.000 | 0.009 | 0.004 | 0.005 | 0.001 | 0.001 | 126 | 3.08 |
| 1.2 | 0.001 | 0.838 | 0.003 | 0.009 | 0.018 | 0.013 | 0.000 | 0.003 | 0.004 | 0.000 | 0.011 | 0.005 | 0.004 | 0.002 | 0.001 | 130 | 3.11 |
| 1.4 | 0.001 | 0.790 | 0.002 | 0.008 | 0.022 | 0.012 | 0.000 | 0.003 | 0.005 | 0.001 | 0.011 | 0.006 | 0.003 | 0.003 | 0.001 | 124 | 3.02 |
| 1.6 | 0.001 | 0.582 | 0.002 | 0.006 | 0.020 | 0.009 | 0.001 | 0.003 | 0.004 | 0.001 | 0.009 | 0.005 | 0.003 | 0.002 | 0.001 | 104 | 2.62 |
| 1.8 | 0.001 | 0.360 | 0.001 | 0.004 | 0.015 | 0.005 | 0.000 | 0.002 | 0.002 | 0.001 | 0.006 | 0.003 | 0.002 | 0.002 | 0.001 | 87.5 | 2.27 |
| 2.0 | 0.001 | 0.437 | 0.001 | 0.004 | 0.024 | 0.004 | 0.000 | 0.002 | 0.003 | 0.001 | 0.008 | 0.004 | 0.002 | 0.002 | 0.000 | 89.6 | 2.37 |
| 2.2 | 0.001 | 0.610 | 0.001 | 0.006 | 0.035 | 0.005 | 0.001 | 0.003 | 0.004 | 0.002 | 0.011 | 0.006 | 0.002 | 0.003 | 0.000 | 99.5 | 2.65 |
| 2.4 | 0.002 | 0.551 | 0.001 | 0.007 | 0.031 | 0.004 | 0.001 | 0.003 | 0.004 | 0.002 | 0.009 | 0.005 | 0.001 | 0.005 | 0.001 | 95.5 | 2.58 |
| 2.6 | 0.002 | 0.403 | 0.000 | 0.006 | 0.023 | 0.003 | 0.002 | 0.002 | 0.002 | 0.002 | 0.005 | 0.003 | 0.001 | 0.006 | 0.000 | 74.2 | 2.07 |
| 2.8 | 0.001 | 0.215 | 0.000 | 0.004 | 0.013 | 0.002 | 0.001 | 0.001 | 0.001 | 0.001 | 0.003 | 0.001 | 0.001 | 0.005 | 0.000 | 45.3 | 1.3 |
| 3.0 | 0.000 | 0.049 | 0.000 | 0.001 | 0.003 | 0.000 | 0.000 | 0.000 | 0.000 | 0.000 | 0.001 | 0.000 | 0.000 | 0.001 | 0.000 | 20 | 0.593 |
| 3.2 | 0.000 | 0.003 | 0.000 | 0.000 | 0.000 | 0.000 | 0.000 | 0.000 | 0.000 | 0.000 | 0.000 | 0.000 | 0.000 | 0.000 | 0.000 | 5.94 | 0.181 |
| 3.6 | 0.000 | 0.001 | 0.000 | 0.001 | 0.000 | 0.000 | 0.000 | 0.000 | 0.000 | 0.000 | 0.000 | 0.000 | 0.000 | 0.000 | 0.000 | 10.5 | 0.32 |
| 3.8 | 0.001 | 0.016 | 0.000 | 0.009 | 0.000 | 0.000 | 0.000 | 0.000 | 0.000 | 0.000 | 0.000 | 0.000 | 0.002 | 0.000 | 0.000 | 39.7 | 1.17 |
| 4.0 | 0.005 | 0.083 | 0.002 | 0.049 | 0.002 | 0.000 | 0.000 | 0.000 | 0.000 | 0.000 | 0.002 | 0.000 | 0.006 | 0.000 | 0.000 | 96.9 | 2.79 |
| 4.2 | 0.012 | 0.194 | 0.006 | 0.116 | 0.004 | 0.000 | 0.000 | 0.001 | 0.001 | 0.000 | 0.004 | 0.001 | 0.007 | 0.001 | 0.000 | 159 | 4.46 |
| 4.4 | 0.015 | 0.218 | 0.005 | 0.128 | 0.004 | 0.000 | 0.000 | 0.001 | 0.001 | 0.000 | 0.004 | 0.001 | 0.005 | 0.001 | 0.000 | 194 | 5.26 |
| 4.6 | 0.019 | 0.216 | 0.002 | 0.118 | 0.004 | 0.000 | 0.000 | 0.001 | 0.001 | 0.000 | 0.004 | 0.001 | 0.004 | 0.001 | 0.000 | 209 | 5.48 |
| 4.8 | 0.026 | 0.276 | 0.001 | 0.144 | 0.006 | 0.000 | 0.000 | 0.001 | 0.001 | 0.000 | 0.006 | 0.001 | 0.004 | 0.001 | 0.000 | 227 | 5.81 |
| 5.0 | 0.026 | 0.266 | 0.001 | 0.142 | 0.005 | 0.000 | 0.000 | 0.001 | 0.001 | 0.000 | 0.007 | 0.001 | 0.004 | 0.001 | 0.000 | 252 | 6.43 |
| 5.2 | 0.031 | 0.288 | 0.001 | 0.167 | 0.003 | 0.000 | 0.000 | 0.002 | 0.001 | 0.000 | 0.009 | 0.001 | 0.005 | 0.001 | 0.000 | 288 | 7.36 |
| 5.4 | 0.041 | 0.374 | 0.001 | 0.223 | 0.003 | 0.000 | 0.000 | 0.003 | 0.002 | 0.000 | 0.012 | 0.002 | 0.005 | 0.002 | 0.001 | 307 | 7.82 |
| 5.6 | 0.034 | 0.318 | 0.001 | 0.189 | 0.003 | 0.000 | 0.000 | 0.002 | 0.002 | 0.000 | 0.008 | 0.002 | 0.003 | 0.002 | 0.001 | 254 | 6.45 |
| 5.8 | 0.012 | 0.115 | 0.000 | 0.068 | 0.001 | 0.000 | 0.000 | 0.001 | 0.001 | 0.000 | 0.002 | 0.001 | 0.001 | 0.001 | 0.000 | 144 | 3.63 |
| 6.0 | 0.001 | 0.012 | 0.000 | 0.007 | 0.000 | 0.000 | 0.000 | 0.000 | 0.000 | 0.000 | 0.000 | 0.000 | 0.000 | 0.000 | 0.000 | 52.2 | 1.34 |
| 6.2 | 0.000 | 0.000 | 0.000 | 0.000 | 0.000 | 0.000 | 0.000 | 0.000 | 0.000 | 0.000 | 0.000 | 0.000 | 0.000 | 0.000 | 0.000 | 16 | 0.586 |
| 6.4 | 0.000 | 0.002 | 0.000 | 0.001 | 0.000 | 0.000 | 0.000 | 0.000 | 0.000 | 0.000 | 0.000 | 0.000 | 0.005 | 0.000 | 0.000 | 19.9 | 1.21 |
| 6.6 | 0.002 | 0.017 | 0.001 | 0.007 | 0.001 | 0.000 | 0.000 | 0.000 | 0.000 | 0.000 | 0.000 | 0.000 | 0.039 | 0.000 | 0.000 | 39.5 | 2.52 |
| 6.8 | 0.003 | 0.026 | 0.002 | 0.010 | 0.001 | 0.000 | 0.000 | 0.000 | 0.000 | 0.000 | 0.001 | 0.000 | 0.063 | 0.000 | 0.000 | 47 | 3.01 |
| 7.0 | 0.001 | 0.009 | 0.001 | 0.003 | 0.000 | 0.000 | 0.000 | 0.000 | 0.000 | 0.000 | 0.000 | 0.000 | 0.022 | 0.000 | 0.000 | 31.3 | 2.01 |
| 7.2 | 0.000 | 0.001 | 0.000 | 0.000 | 0.000 | 0.000 | 0.000 | 0.000 | 0.000 | 0.000 | 0.000 | 0.000 | 0.002 | 0.000 | 0.000 | 11.6 | 0.752 |
| 9.2 | 0.000 | 0.000 | 0.000 | 0.000 | 0.000 | 0.000 | 0.000 | 0.000 | 0.000 | 0.000 | 0.001 | 0.000 | 0.000 | 0.000 | 0.000 | 25.5 | 1.19 |
| 9.4 | 0.005 | 0.002 | 0.006 | 0.000 | 0.000 | 0.000 | 0.000 | 0.000 | 0.000 | 0.000 | 0.013 | 0.000 | 0.000 | 0.000 | 0.000 | 104 | 4.85 |
| 9.6 | 0.034 | 0.013 | 0.041 | 0.002 | 0.000 | 0.000 | 0.000 | 0.001 | 0.000 | 0.000 | 0.085 | 0.000 | 0.000 | 0.000 | 0.000 | 270 | 12.6 |
| 9.8 | 0.079 | 0.030 | 0.095 | 0.005 | 0.000 | 0.000 | 0.000 | 0.001 | 0.000 | 0.000 | 0.206 | 0.000 | 0.001 | 0.000 | 0.000 | 474 | 22.2 |
| 10.0 | 0.087 | 0.036 | 0.107 | 0.005 | 0.000 | 0.000 | 0.000 | 0.002 | 0.000 | 0.000 | 0.272 | 0.000 | 0.001 | 0.000 | 0.000 | 635 | 30 |
| 10.2 | 0.059 | 0.029 | 0.074 | 0.004 | 0.000 | 0.000 | 0.000 | 0.001 | 0.000 | 0.000 | 0.365 | 0.000 | 0.001 | 0.000 | 0.000 | 745 | 35.7 |
| 10.4 | 0.035 | 0.026 | 0.050 | 0.004 | 0.000 | 0.000 | 0.000 | 0.001 | 0.000 | 0.000 | 0.526 | 0.000 | 0.000 | 0.000 | 0.000 | 799 | 38.7 |
| 10.6 | 0.049 | 0.035 | 0.089 | 0.004 | 0.000 | 0.000 | 0.000 | 0.001 | 0.000 | 0.000 | 0.397 | 0.000 | 0.000 | 0.000 | 0.000 | 750 | 36.4 |
| 10.8 | 0.067 | 0.044 | 0.126 | 0.004 | 0.000 | 0.000 | 0.000 | 0.002 | 0.000 | 0.000 | 0.245 | 0.000 | 0.001 | 0.000 | 0.000 | 615 | 29.7 |
| 11.0 | 0.057 | 0.037 | 0.109 | 0.003 | 0.000 | 0.000 | 0.000 | 0.002 | 0.000 | 0.000 | 0.160 | 0.000 | 0.001 | 0.000 | 0.000 | 440 | 21.2 |
| 11.2 | 0.029 | 0.019 | 0.055 | 0.001 | 0.000 | 0.000 | 0.000 | 0.001 | 0.000 | 0.000 | 0.078 | 0.000 | 0.000 | 0.000 | 0.000 | 255 | 12.2 |
| 11.4 | 0.006 | 0.004 | 0.013 | 0.000 | 0.000 | 0.000 | 0.000 | 0.000 | 0.000 | 0.000 | 0.019 | 0.000 | 0.000 | 0.000 | 0.000 | 108 | 5.18 |
| 11.6 | 0.000 | 0.000 | 0.001 | 0.000 | 0.000 | 0.000 | 0.000 | 0.000 | 0.000 | 0.000 | 0.001 | 0.000 | 0.000 | 0.000 | 0.000 | 30.6 | 1.47 |
| 14.4 | 0.000 | 0.000 | 0.000 | 0.000 | 0.000 | 0.000 | 0.000 | 0.007 | 0.000 | 0.000 | 0.000 | 0.000 | 0.000 | 0.000 | 0.000 | 151 | 4.62 |
| 14.6 | 0.003 | 0.001 | 0.001 | 0.001 | 0.000 | 0.000 | 0.000 | 0.148 | 0.000 | 0.000 | 0.000 | 0.000 | 0.000 | 0.000 | 0.000 | 493 | 15.2 |
| 14.8 | 0.011 | 0.005 | 0.003 | 0.002 | 0.000 | 0.000 | 0.000 | 0.705 | 0.000 | 0.000 | 0.000 | 0.000 | 0.000 | 0.000 | 0.001 | 925 | 28.7 |
| 15.0 | 0.009 | 0.005 | 0.004 | 0.002 | 0.000 | 0.000 | 0.000 | 0.740 | 0.000 | 0.000 | 0.000 | 0.000 | 0.000 | 0.000 | 0.004 | 1110 | 36 |
| 15.2 | 0.002 | 0.001 | 0.001 | 0.000 | 0.000 | 0.000 | 0.000 | 0.168 | 0.000 | 0.000 | 0.000 | 0.000 | 0.000 | 0.000 | 0.087 | 1240 | 44.6 |
| 15.4 | 0.003 | 0.001 | 0.000 | 0.000 | 0.000 | 0.000 | 0.000 | 0.008 | 0.000 | 0.000 | 0.000 | 0.000 | 0.000 | 0.000 | 0.459 | 1650 | 64 |
| 15.6 | 0.003 | 0.001 | 0.000 | 0.001 | 0.000 | 0.000 | 0.000 | 0.001 | 0.000 | 0.000 | 0.000 | 0.000 | 0.000 | 0.000 | 0.680 | 1820 | 72 |
| 15.8 | 0.001 | 0.000 | 0.000 | 0.000 | 0.000 | 0.000 | 0.000 | 0.000 | 0.000 | 0.000 | 0.000 | 0.000 | 0.000 | 0.000 | 0.330 | 1280 | 50.8 |
| 16.0 | 0.000 | 0.000 | 0.000 | 0.000 | 0.000 | 0.000 | 0.000 | 0.000 | 0.000 | 0.000 | 0.000 | 0.000 | 0.000 | 0.000 | 0.040 | 535 | 21.3 |
| 16.2 | 0.000 | 0.000 | 0.000 | 0.000 | 0.000 | 0.000 | 0.000 | 0.000 | 0.000 | 0.000 | 0.000 | 0.000 | 0.000 | 0.000 | 0.001 | 129 | 5.14 |
| 17.8 | 0.001 | 0.000 | 0.000 | 0.000 | 0.000 | 0.000 | 0.000 | 0.000 | 0.000 | 0.000 | 0.000 | 0.000 | 0.000 | 0.000 | 0.000 | 51.1 | 1.05 |
| 18.0 | 0.041 | 0.001 | 0.000 | 0.004 | 0.001 | 0.000 | 0.000 | 0.000 | 0.000 | 0.000 | 0.000 | 0.000 | 0.000 | 0.000 | 0.000 | 233 | 4.81 |
| 18.2 | 0.415 | 0.010 | 0.000 | 0.044 | 0.014 | 0.002 | 0.000 | 0.002 | 0.000 | 0.000 | 0.001 | 0.000 | 0.000 | 0.000 | 0.001 | 616 | 12.8 |
| 18.4 | 1.086 | 0.026 | 0.000 | 0.115 | 0.037 | 0.006 | 0.000 | 0.008 | 0.000 | 0.001 | 0.003 | 0.000 | 0.000 | 0.000 | 0.004 | 963 | 20 |
| 18.6 | 0.922 | 0.021 | 0.000 | 0.098 | 0.031 | 0.005 | 0.000 | 0.011 | 0.000 | 0.001 | 0.003 | 0.000 | 0.000 | 0.000 | 0.004 | 898 | 18.7 |
| 18.8 | 0.259 | 0.006 | 0.000 | 0.027 | 0.008 | 0.001 | 0.000 | 0.004 | 0.000 | 0.000 | 0.001 | 0.000 | 0.000 | 0.000 | 0.001 | 502 | 10.5 |
| 19.0 | 0.019 | 0.000 | 0.000 | 0.002 | 0.001 | 0.000 | 0.000 | 0.000 | 0.000 | 0.000 | 0.000 | 0.000 | 0.000 | 0.000 | 0.000 | 166 | 3.49 |
| 20.6 | 0.002 | 0.000 | 0.001 | 0.000 | 0.000 | 0.000 | 0.000 | 0.000 | 0.000 | 0.000 | 0.000 | 0.000 | 0.000 | 0.000 | 0.000 | 69.7 | 2.43 |
| 20.8 | 0.059 | 0.005 | 0.031 | 0.003 | 0.000 | 0.001 | 0.000 | 0.000 | 0.000 | 0.000 | 0.000 | 0.000 | 0.000 | 0.000 | 0.000 | 243 | 8.47 |
| 21.0 | 0.328 | 0.027 | 0.173 | 0.016 | 0.001 | 0.005 | 0.000 | 0.001 | 0.000 | 0.002 | 0.001 | 0.000 | 0.000 | 0.000 | 0.000 | 478 | 16.7 |
| 21.2 | 0.425 | 0.035 | 0.226 | 0.021 | 0.001 | 0.006 | 0.000 | 0.002 | 0.000 | 0.002 | 0.001 | 0.000 | 0.000 | 0.000 | 0.000 | 532 | 18.6 |
| 21.4 | 0.134 | 0.011 | 0.072 | 0.006 | 0.000 | 0.002 | 0.000 | 0.001 | 0.000 | 0.001 | 0.000 | 0.000 | 0.000 | 0.000 | 0.000 | 335 | 11.7 |
| 21.6 | 0.010 | 0.001 | 0.005 | 0.000 | 0.000 | 0.000 | 0.000 | 0.000 | 0.000 | 0.000 | 0.000 | 0.000 | 0.000 | 0.000 | 0.000 | 120 | 4.19 |
| 25.0 | 0.000 | 0.000 | 0.000 | 0.000 | 0.000 | 0.000 | 0.000 | 0.000 | 0.000 | 0.002 | 0.000 | 0.000 | 0.000 | 0.000 | 0.000 | 52.4 | 3.63 |
| 25.2 | 0.000 | 0.000 | 0.000 | 0.000 | 0.000 | 0.000 | 0.000 | 0.000 | 0.000 | 0.050 | 0.000 | 0.000 | 0.000 | 0.000 | 0.000 | 189 | 13.1 |
| 25.4 | 0.001 | 0.000 | 0.000 | 0.000 | 0.000 | 0.000 | 0.000 | 0.000 | 0.000 | 0.316 | 0.000 | 0.000 | 0.000 | 0.000 | 0.000 | 378 | 26.2 |
| 25.6 | 0.002 | 0.000 | 0.000 | 0.000 | 0.000 | 0.000 | 0.000 | 0.000 | 0.000 | 0.421 | 0.000 | 0.000 | 0.000 | 0.000 | 0.000 | 419 | 29 |
| 25.8 | 0.000 | 0.000 | 0.000 | 0.000 | 0.000 | 0.000 | 0.000 | 0.000 | 0.000 | 0.110 | 0.000 | 0.000 | 0.000 | 0.000 | 0.000 | 256 | 17.7 |
| 26.0 | 0.000 | 0.000 | 0.000 | 0.000 | 0.000 | 0.000 | 0.000 | 0.000 | 0.000 | 0.005 | 0.000 | 0.000 | 0.000 | 0.000 | 0.000 | 86 | 5.96 |
| 33.2 | 0.000 | 0.000 | 0.000 | 0.000 | 0.000 | 0.000 | 0.019 | 0.000 | 0.000 | 0.000 | 0.000 | 0.000 | 0.000 | 0.000 | 0.000 | 143 | 8.98 |
| 33.4 | 0.000 | 0.000 | 0.000 | 0.000 | 0.000 | 0.000 | 0.186 | 0.000 | 0.000 | 0.000 | 0.000 | 0.000 | 0.000 | 0.000 | 0.000 | 318 | 20 |
| 33.6 | 0.000 | 0.000 | 0.000 | 0.000 | 0.000 | 0.000 | 0.318 | 0.000 | 0.000 | 0.000 | 0.000 | 0.000 | 0.000 | 0.000 | 0.000 | 385 | 24.2 |
| 33.8 | 0.000 | 0.000 | 0.000 | 0.000 | 0.000 | 0.000 | 0.096 | 0.000 | 0.000 | 0.000 | 0.000 | 0.000 | 0.000 | 0.000 | 0.000 | 258 | 16.2 |
| 34.0 | 0.000 | 0.000 | 0.000 | 0.000 | 0.000 | 0.000 | 0.005 | 0.000 | 0.000 | 0.000 | 0.000 | 0.000 | 0.000 | 0.000 | 0.000 | 132 | 8.29 |

The peaks at 1.5 keV are below. A peak's place in LAK is the energy that has the same share of the electrons above it.

| Phase | Binding energy (eV) | In LAK (eV) | Height (b/eV per atom) | Made of |
| --- | --- | --- | --- | --- |
| F1-24 | 1.2 ± <0.1 | 1.2 | 130 | O p 49%, Ba p 21% |
| F1-24 | 5.4 ± <0.1 | 5.4 | 307 | Se p 70%, O s 12% |
| F1-24 | 6.8 ± 0.1 | 6.7 | 47 | Pb s 73%, Se p 16% |
| F1-24 | 10.4 ± <0.1 | 10.4 | 799 | Ba p 80%, Se s 12% |
| F1-24 | 15.6 ± 0.1 | 15.7 | 1820 | Pb d 98% |
| F1-24 | 18.5 ± 0.5 | 19.0 | 992 | O s 87% |
| F1-24 | 21.1 ± 0.4 | 21.5 | 541 | O s 58%, Se s 37% |
| F1-24 | 25.5 ± <0.1 | 25.5 | 428 | Ba s 100% |
| F1-24 | 33.6 ± 0.3 | 33.9 | 385 | Sr s 100% |

### BaSeO3, a competing phase

In r²SCAN, on a 6×5×2 mesh, the highest filled level is at 2.6915 eV. The settings and the last cycles are below, and then, as a sample of VASP's projections, those of the highest filled band at the first k-point. The atoms are 12 O, 4 Se, 4 Ba, in that order.

```
ENCUT = 500
ISMEAR = 0
SIGMA = 0.03
METAGGA = R2SCAN
LORBIT = 1
RWIGS = 0.85 1.2 1.45

       N       E                     dE             d eps       ncg     rms          rms(c)
DAV:   7    -0.281944557705E+03   -0.22512E-04   -0.25696E-05  3536   0.456E-02    0.105E-02
DAV:   8    -0.281944558643E+03   -0.93768E-06   -0.11073E-05  3368   0.312E-02
   1 F= -.28194456E+03 E0= -.28194456E+03  d E =-.475744E-26

band    68 # energy    2.46293032 # occ.  2.00000000
ion      s     py     pz     px    dxy    dyz    dz2    dxz  x2-y2  fy3x2   fxyz   fyz2    fz3   fxz2   fzx2    fx3    tot
    1  0.000  0.000  0.011  0.044  0.000  0.000  0.000  0.000  0.000  0.000  0.000  0.000  0.000  0.000  0.000  0.000  0.055
    2  0.000  0.000  0.011  0.044  0.000  0.000  0.000  0.000  0.000  0.000  0.000  0.000  0.000  0.000  0.000  0.000  0.055
    3  0.000  0.000  0.015  0.015  0.000  0.000  0.000  0.000  0.000  0.000  0.000  0.000  0.000  0.000  0.000  0.000  0.030
    4  0.000  0.000  0.015  0.015  0.000  0.000  0.000  0.000  0.000  0.000  0.000  0.000  0.000  0.000  0.000  0.000  0.030
    5  0.000  0.000  0.011  0.044  0.000  0.000  0.000  0.000  0.000  0.000  0.000  0.000  0.000  0.000  0.000  0.000  0.055
    6  0.000  0.000  0.011  0.044  0.000  0.000  0.000  0.000  0.000  0.000  0.000  0.000  0.000  0.000  0.000  0.000  0.055
    7  0.000  0.000  0.015  0.015  0.000  0.000  0.000  0.000  0.000  0.000  0.000  0.000  0.000  0.000  0.000  0.000  0.030
    8  0.000  0.000  0.011  0.044  0.000  0.000  0.000  0.000  0.000  0.000  0.000  0.000  0.000  0.000  0.000  0.000  0.055
    9  0.000  0.000  0.015  0.015  0.000  0.000  0.000  0.000  0.000  0.000  0.000  0.000  0.000  0.000  0.000  0.000  0.030
   10  0.000  0.000  0.011  0.044  0.000  0.000  0.000  0.000  0.000  0.000  0.000  0.000  0.000  0.000  0.000  0.000  0.055
   11  0.000  0.000  0.011  0.044  0.000  0.000  0.000  0.000  0.000  0.000  0.000  0.000  0.000  0.000  0.000  0.000  0.055
   12  0.000  0.000  0.011  0.044  0.000  0.000  0.000  0.000  0.000  0.000  0.000  0.000  0.000  0.000  0.000  0.000  0.055
   13  0.007  0.000  0.005  0.014  0.000  0.000  0.000  0.004  0.003  0.000  0.000  0.000  0.001  0.000  0.000  0.002  0.035
   14  0.007  0.000  0.005  0.014  0.000  0.000  0.000  0.004  0.003  0.000  0.000  0.000  0.001  0.000  0.000  0.002  0.035
   15  0.007  0.000  0.005  0.014  0.000  0.000  0.000  0.004  0.003  0.000  0.000  0.000  0.001  0.000  0.000  0.002  0.035
   16  0.007  0.000  0.005  0.014  0.000  0.000  0.000  0.004  0.003  0.000  0.000  0.000  0.001  0.000  0.000  0.002  0.035
   17  0.000  0.000  0.003  0.001  0.000  0.000  0.000  0.000  0.000  0.000  0.000  0.000  0.000  0.000  0.000  0.000  0.005
   18  0.000  0.000  0.003  0.001  0.000  0.000  0.000  0.000  0.000  0.000  0.000  0.000  0.000  0.000  0.000  0.000  0.005
   19  0.000  0.000  0.003  0.001  0.000  0.000  0.000  0.000  0.000  0.000  0.000  0.000  0.000  0.000  0.000  0.000  0.005
   20  0.000  0.000  0.003  0.001  0.000  0.000  0.000  0.000  0.000  0.000  0.000  0.000  0.000  0.000  0.000  0.000  0.005
tot    0.030  0.002  0.182  0.469  0.000  0.000  0.001  0.014  0.013  0.000  0.000  0.000  0.004  0.003  0.001  0.006  0.726
```

In LAK, on a 6×5×2 mesh, the highest filled level is at 2.8196 eV. The settings and the last cycles are below, and then, as a sample of VASP's projections, those of the highest filled band at the first k-point. The atoms are 12 O, 4 Se, 4 Ba, in that order.

```
ENCUT = 500
ISMEAR = 0
SIGMA = 0.03
METAGGA = LAK
LORBIT = 1
RWIGS = 0.85 1.2 1.45

       N       E                     dE             d eps       ncg     rms          rms(c)
DAV:   7     0.103373260385E+03    0.31270E-04   -0.48744E-04  6712   0.156E-01    0.591E-02
DAV:   8     0.103373259230E+03   -0.11559E-05   -0.43600E-05  4024   0.362E-02
   1 F= 0.10337326E+03 E0= 0.10337326E+03  d E =-.153488E-11

band    68 # energy    2.59566443 # occ.  2.00000000
ion      s     py     pz     px    dxy    dyz    dz2    dxz  x2-y2  fy3x2   fxyz   fyz2    fz3   fxz2   fzx2    fx3    tot
    1  0.000  0.000  0.011  0.043  0.000  0.000  0.000  0.000  0.000  0.000  0.000  0.000  0.000  0.000  0.000  0.000  0.055
    2  0.000  0.000  0.011  0.043  0.000  0.000  0.000  0.000  0.000  0.000  0.000  0.000  0.000  0.000  0.000  0.000  0.055
    3  0.000  0.000  0.014  0.016  0.000  0.000  0.000  0.000  0.000  0.000  0.000  0.000  0.000  0.000  0.000  0.000  0.030
    4  0.000  0.000  0.014  0.016  0.000  0.000  0.000  0.000  0.000  0.000  0.000  0.000  0.000  0.000  0.000  0.000  0.030
    5  0.000  0.000  0.011  0.043  0.000  0.000  0.000  0.000  0.000  0.000  0.000  0.000  0.000  0.000  0.000  0.000  0.055
    6  0.000  0.000  0.011  0.043  0.000  0.000  0.000  0.000  0.000  0.000  0.000  0.000  0.000  0.000  0.000  0.000  0.055
    7  0.000  0.000  0.014  0.016  0.000  0.000  0.000  0.000  0.000  0.000  0.000  0.000  0.000  0.000  0.000  0.000  0.030
    8  0.000  0.000  0.011  0.043  0.000  0.000  0.000  0.000  0.000  0.000  0.000  0.000  0.000  0.000  0.000  0.000  0.055
    9  0.000  0.000  0.014  0.016  0.000  0.000  0.000  0.000  0.000  0.000  0.000  0.000  0.000  0.000  0.000  0.000  0.030
   10  0.000  0.000  0.011  0.043  0.000  0.000  0.000  0.000  0.000  0.000  0.000  0.000  0.000  0.000  0.000  0.000  0.055
   11  0.000  0.000  0.011  0.043  0.000  0.000  0.000  0.000  0.000  0.000  0.000  0.000  0.000  0.000  0.000  0.000  0.055
   12  0.000  0.000  0.011  0.043  0.000  0.000  0.000  0.000  0.000  0.000  0.000  0.000  0.000  0.000  0.000  0.000  0.055
   13  0.007  0.000  0.005  0.014  0.000  0.000  0.000  0.004  0.003  0.000  0.000  0.000  0.001  0.000  0.000  0.001  0.036
   14  0.007  0.000  0.005  0.014  0.000  0.000  0.000  0.004  0.003  0.000  0.000  0.000  0.001  0.000  0.000  0.001  0.036
   15  0.007  0.000  0.005  0.014  0.000  0.000  0.000  0.004  0.003  0.000  0.000  0.000  0.001  0.000  0.000  0.001  0.036
   16  0.007  0.000  0.005  0.014  0.000  0.000  0.000  0.004  0.003  0.000  0.000  0.000  0.001  0.000  0.000  0.001  0.036
   17  0.000  0.000  0.003  0.001  0.000  0.000  0.000  0.000  0.000  0.000  0.000  0.000  0.000  0.000  0.000  0.000  0.005
   18  0.000  0.000  0.003  0.001  0.000  0.000  0.000  0.000  0.000  0.000  0.000  0.000  0.000  0.000  0.000  0.000  0.005
   19  0.000  0.000  0.003  0.001  0.000  0.000  0.000  0.000  0.000  0.000  0.000  0.000  0.000  0.000  0.000  0.000  0.005
   20  0.000  0.000  0.003  0.001  0.000  0.000  0.000  0.000  0.000  0.000  0.000  0.000  0.000  0.000  0.000  0.000  0.005
tot    0.030  0.001  0.179  0.470  0.000  0.000  0.001  0.015  0.014  0.000  0.000  0.000  0.004  0.003  0.001  0.006  0.723
```

The filled states of r²SCAN, per eV and atom, summed from VASP's projections with a Gaussian of standard deviation 0.15 eV, and the two spectra in barns per eV and atom, are below. Rows with next to no filled states are left out.

| Binding energy (eV) | O s | O p | Se s | Se p | Se d | Se f | Ba s | Ba p | Ba d | At 1.5 keV | At 6 keV |
| --- | --- | --- | --- | --- | --- | --- | --- | --- | --- | --- | --- |
| -0.4 | 0.000 | 0.001 | 0.000 | 0.000 | 0.000 | 0.000 | 0.000 | 0.000 | 0.000 | 7.65 | 0.243 |
| -0.2 | 0.000 | 0.020 | 0.001 | 0.004 | 0.001 | 0.000 | 0.000 | 0.001 | 0.000 | 31.5 | 0.994 |
| 0.0 | 0.000 | 0.148 | 0.009 | 0.030 | 0.007 | 0.003 | 0.000 | 0.004 | 0.001 | 78.5 | 2.45 |
| 0.2 | 0.001 | 0.359 | 0.021 | 0.066 | 0.016 | 0.007 | 0.001 | 0.008 | 0.004 | 124 | 3.8 |
| 0.4 | 0.001 | 0.404 | 0.019 | 0.058 | 0.016 | 0.008 | 0.001 | 0.008 | 0.005 | 136 | 3.97 |
| 0.6 | 0.001 | 0.496 | 0.008 | 0.025 | 0.010 | 0.008 | 0.000 | 0.007 | 0.005 | 129 | 3.44 |
| 0.8 | 0.001 | 0.800 | 0.002 | 0.008 | 0.011 | 0.013 | 0.001 | 0.014 | 0.007 | 135 | 3.38 |
| 1.0 | 0.001 | 0.981 | 0.002 | 0.007 | 0.022 | 0.016 | 0.001 | 0.023 | 0.011 | 150 | 3.78 |
| 1.2 | 0.001 | 0.908 | 0.002 | 0.006 | 0.026 | 0.015 | 0.001 | 0.024 | 0.013 | 144 | 3.74 |
| 1.4 | 0.001 | 0.583 | 0.001 | 0.004 | 0.020 | 0.009 | 0.001 | 0.016 | 0.009 | 115 | 3.07 |
| 1.6 | 0.000 | 0.313 | 0.000 | 0.002 | 0.013 | 0.004 | 0.001 | 0.009 | 0.005 | 95.4 | 2.64 |
| 1.8 | 0.001 | 0.499 | 0.000 | 0.003 | 0.029 | 0.005 | 0.001 | 0.017 | 0.008 | 107 | 3.05 |
| 2.0 | 0.001 | 0.715 | 0.000 | 0.005 | 0.042 | 0.007 | 0.003 | 0.025 | 0.012 | 122 | 3.56 |
| 2.2 | 0.001 | 0.606 | 0.001 | 0.005 | 0.036 | 0.005 | 0.005 | 0.018 | 0.010 | 110 | 3.22 |
| 2.4 | 0.001 | 0.359 | 0.000 | 0.003 | 0.021 | 0.003 | 0.004 | 0.009 | 0.005 | 71.5 | 2.11 |
| 2.6 | 0.000 | 0.082 | 0.000 | 0.001 | 0.005 | 0.001 | 0.001 | 0.002 | 0.001 | 31.9 | 0.947 |
| 2.8 | 0.000 | 0.005 | 0.000 | 0.000 | 0.000 | 0.000 | 0.000 | 0.000 | 0.000 | 9.13 | 0.272 |
| 3.6 | 0.000 | 0.001 | 0.000 | 0.001 | 0.000 | 0.000 | 0.000 | 0.000 | 0.000 | 18.6 | 0.518 |
| 3.8 | 0.002 | 0.027 | 0.001 | 0.018 | 0.000 | 0.000 | 0.000 | 0.001 | 0.000 | 67.2 | 1.86 |
| 4.0 | 0.009 | 0.156 | 0.005 | 0.101 | 0.003 | 0.000 | 0.000 | 0.006 | 0.002 | 145 | 3.97 |
| 4.2 | 0.015 | 0.240 | 0.006 | 0.152 | 0.004 | 0.000 | 0.001 | 0.008 | 0.002 | 207 | 5.54 |
| 4.4 | 0.020 | 0.233 | 0.003 | 0.133 | 0.004 | 0.000 | 0.001 | 0.007 | 0.002 | 239 | 6.21 |
| 4.6 | 0.031 | 0.326 | 0.001 | 0.173 | 0.006 | 0.000 | 0.001 | 0.012 | 0.002 | 270 | 6.85 |
| 4.8 | 0.030 | 0.307 | 0.001 | 0.171 | 0.005 | 0.000 | 0.001 | 0.015 | 0.003 | 307 | 7.82 |
| 5.0 | 0.039 | 0.362 | 0.001 | 0.219 | 0.004 | 0.000 | 0.001 | 0.022 | 0.003 | 346 | 8.84 |
| 5.2 | 0.049 | 0.432 | 0.001 | 0.259 | 0.004 | 0.000 | 0.001 | 0.023 | 0.005 | 332 | 8.46 |
| 5.4 | 0.027 | 0.237 | 0.000 | 0.141 | 0.002 | 0.000 | 0.000 | 0.010 | 0.003 | 228 | 5.77 |
| 5.6 | 0.005 | 0.048 | 0.000 | 0.028 | 0.000 | 0.000 | 0.000 | 0.002 | 0.001 | 102 | 2.55 |
| 5.8 | 0.000 | 0.003 | 0.000 | 0.002 | 0.000 | 0.000 | 0.000 | 0.000 | 0.000 | 28.1 | 0.702 |
| 8.8 | 0.000 | 0.000 | 0.000 | 0.000 | 0.000 | 0.000 | 0.000 | 0.000 | 0.000 | 16.9 | 0.786 |
| 9.0 | 0.003 | 0.001 | 0.003 | 0.000 | 0.000 | 0.000 | 0.000 | 0.008 | 0.000 | 77.2 | 3.58 |
| 9.2 | 0.023 | 0.008 | 0.026 | 0.001 | 0.000 | 0.000 | 0.000 | 0.061 | 0.000 | 224 | 10.4 |
| 9.4 | 0.075 | 0.025 | 0.086 | 0.004 | 0.000 | 0.000 | 0.000 | 0.178 | 0.000 | 428 | 19.8 |
| 9.6 | 0.108 | 0.036 | 0.124 | 0.007 | 0.000 | 0.000 | 0.000 | 0.264 | 0.000 | 581 | 27.1 |
| 9.8 | 0.080 | 0.028 | 0.092 | 0.006 | 0.000 | 0.000 | 0.000 | 0.229 | 0.000 | 708 | 33.6 |
| 10.0 | 0.030 | 0.016 | 0.034 | 0.003 | 0.000 | 0.000 | 0.000 | 0.387 | 0.000 | 1050 | 51 |
| 10.2 | 0.015 | 0.028 | 0.012 | 0.005 | 0.002 | 0.000 | 0.000 | 1.304 | 0.000 | 1520 | 74.6 |
| 10.4 | 0.017 | 0.033 | 0.023 | 0.005 | 0.001 | 0.000 | 0.000 | 1.286 | 0.000 | 1550 | 76.4 |
| 10.6 | 0.038 | 0.033 | 0.078 | 0.003 | 0.000 | 0.000 | 0.000 | 0.454 | 0.000 | 1130 | 55.4 |
| 10.8 | 0.061 | 0.046 | 0.130 | 0.003 | 0.000 | 0.000 | 0.000 | 0.289 | 0.000 | 734 | 35.9 |
| 11.0 | 0.051 | 0.038 | 0.108 | 0.003 | 0.000 | 0.000 | 0.000 | 0.199 | 0.000 | 479 | 23.3 |
| 11.2 | 0.023 | 0.018 | 0.050 | 0.001 | 0.000 | 0.000 | 0.000 | 0.083 | 0.000 | 265 | 12.9 |
| 11.4 | 0.005 | 0.004 | 0.011 | 0.000 | 0.000 | 0.000 | 0.000 | 0.018 | 0.000 | 107 | 5.19 |
| 11.6 | 0.000 | 0.000 | 0.001 | 0.000 | 0.000 | 0.000 | 0.000 | 0.001 | 0.000 | 29.2 | 1.42 |
| 17.6 | 0.001 | 0.000 | 0.000 | 0.000 | 0.000 | 0.000 | 0.000 | 0.000 | 0.000 | 52.3 | 1.07 |
| 17.8 | 0.036 | 0.001 | 0.000 | 0.004 | 0.001 | 0.000 | 0.000 | 0.000 | 0.000 | 248 | 5.1 |
| 18.0 | 0.446 | 0.011 | 0.000 | 0.048 | 0.015 | 0.003 | 0.001 | 0.002 | 0.000 | 664 | 13.7 |
| 18.2 | 1.242 | 0.031 | 0.000 | 0.134 | 0.042 | 0.008 | 0.003 | 0.006 | 0.001 | 1010 | 20.9 |
| 18.4 | 0.875 | 0.021 | 0.000 | 0.094 | 0.030 | 0.005 | 0.002 | 0.006 | 0.000 | 878 | 18.2 |
| 18.6 | 0.159 | 0.004 | 0.000 | 0.017 | 0.005 | 0.001 | 0.000 | 0.001 | 0.000 | 437 | 9.08 |
| 18.8 | 0.007 | 0.000 | 0.000 | 0.001 | 0.000 | 0.000 | 0.000 | 0.000 | 0.000 | 124 | 2.59 |
| 20.4 | 0.001 | 0.000 | 0.001 | 0.000 | 0.000 | 0.000 | 0.000 | 0.000 | 0.000 | 68.2 | 2.39 |
| 20.6 | 0.052 | 0.004 | 0.028 | 0.003 | 0.000 | 0.001 | 0.000 | 0.000 | 0.000 | 248 | 8.7 |
| 20.8 | 0.345 | 0.029 | 0.185 | 0.017 | 0.001 | 0.006 | 0.003 | 0.001 | 0.000 | 494 | 17.4 |
| 21.0 | 0.442 | 0.038 | 0.238 | 0.021 | 0.001 | 0.007 | 0.004 | 0.002 | 0.000 | 542 | 19.1 |
| 21.2 | 0.110 | 0.009 | 0.060 | 0.005 | 0.000 | 0.002 | 0.001 | 0.001 | 0.000 | 327 | 11.5 |
| 21.4 | 0.005 | 0.000 | 0.003 | 0.000 | 0.000 | 0.000 | 0.000 | 0.000 | 0.000 | 108 | 3.81 |
| 25.0 | 0.000 | 0.000 | 0.000 | 0.000 | 0.000 | 0.000 | 0.015 | 0.000 | 0.000 | 206 | 14.3 |
| 25.2 | 0.001 | 0.000 | 0.000 | 0.000 | 0.000 | 0.000 | 0.286 | 0.000 | 0.000 | 575 | 39.9 |
| 25.4 | 0.003 | 0.000 | 0.000 | 0.000 | 0.000 | 0.000 | 0.929 | 0.000 | 0.000 | 870 | 60.4 |
| 25.6 | 0.002 | 0.000 | 0.000 | 0.000 | 0.000 | 0.000 | 0.528 | 0.000 | 0.000 | 714 | 49.5 |
| 25.8 | 0.000 | 0.000 | 0.000 | 0.000 | 0.000 | 0.000 | 0.053 | 0.000 | 0.000 | 318 | 22 |
| 26.0 | 0.000 | 0.000 | 0.000 | 0.000 | 0.000 | 0.000 | 0.001 | 0.000 | 0.000 | 76.6 | 5.31 |

The peaks at 1.5 keV are below. A peak's place in LAK is the energy that has the same share of the electrons above it.

| Phase | Binding energy (eV) | In LAK (eV) | Height (b/eV per atom) | Made of |
| --- | --- | --- | --- | --- |
| BaSeO3 | 1.1 ± <0.1 | 1.1 | 151 | O p 46%, Ba p 37% |
| BaSeO3 | 2.0 ± <0.1 | 2.0 | 122 | Ba p 43%, O p 39% |
| BaSeO3 | 5.1 ± <0.1 | 5.1 | 350 | Se p 70%, O s 12% |
| BaSeO3 | 10.3 ± <0.1 | 10.3 | 1620 | Ba p 95% |
| BaSeO3 | 18.2 ± 0.5 | 18.7 | 1010 | O s 88% |
| BaSeO3 | 20.9 ± 0.4 | 21.3 | 558 | O s 58%, Se s 38% |
| BaSeO3 | 25.4 ± 0.1 | 25.5 | 870 | Ba s 100% |

### SrSeO3, a competing phase

In r²SCAN, on a 7×5×5 mesh, the highest filled level is at 2.7687 eV. The settings and the last cycles are below, and then, as a sample of VASP's projections, those of the highest filled band at the first k-point. The atoms are 6 O, 2 Se, 2 Sr, in that order.

```
ENCUT = 500
ISMEAR = 0
SIGMA = 0.03
METAGGA = R2SCAN
LORBIT = 1
RWIGS = 0.85 1.2 1.45

       N       E                     dE             d eps       ncg     rms          rms(c)
DAV:   7    -0.124956809230E+03   -0.21636E-04   -0.17696E-05  4496   0.485E-02    0.927E-03
DAV:   8    -0.124956805666E+03    0.35642E-05   -0.11245E-05  3832   0.226E-02
   1 F= -.12495681E+03 E0= -.12495681E+03  d E =-.825987E-27

band    34 # energy    2.19367159 # occ.  2.00000000
ion      s     py     pz     px    dxy    dyz    dz2    dxz  x2-y2  fy3x2   fxyz   fyz2    fz3   fxz2   fzx2    fx3    tot
    1  0.000  0.005  0.052  0.040  0.000  0.000  0.000  0.000  0.000  0.000  0.000  0.000  0.000  0.000  0.000  0.000  0.096
    2  0.000  0.005  0.052  0.040  0.000  0.000  0.000  0.000  0.000  0.000  0.000  0.000  0.000  0.000  0.000  0.000  0.096
    3  0.000  0.005  0.052  0.040  0.000  0.000  0.000  0.000  0.000  0.000  0.000  0.000  0.000  0.000  0.000  0.000  0.096
    4  0.000  0.005  0.052  0.040  0.000  0.000  0.000  0.000  0.000  0.000  0.000  0.000  0.000  0.000  0.000  0.000  0.096
    5  0.001  0.000  0.062  0.028  0.000  0.000  0.000  0.000  0.000  0.000  0.000  0.000  0.000  0.000  0.000  0.000  0.091
    6  0.001  0.000  0.062  0.028  0.000  0.000  0.000  0.000  0.000  0.000  0.000  0.000  0.000  0.000  0.000  0.000  0.091
    7  0.014  0.000  0.026  0.006  0.000  0.000  0.002  0.012  0.002  0.000  0.000  0.000  0.000  0.000  0.003  0.002  0.067
    8  0.014  0.000  0.026  0.006  0.000  0.000  0.002  0.012  0.002  0.000  0.000  0.000  0.000  0.000  0.003  0.002  0.067
    9  0.000  0.000  0.000  0.000  0.000  0.000  0.000  0.001  0.000  0.000  0.000  0.000  0.000  0.001  0.000  0.000  0.004
   10  0.000  0.000  0.000  0.000  0.000  0.000  0.000  0.001  0.000  0.000  0.000  0.000  0.000  0.001  0.000  0.000  0.004
tot    0.031  0.020  0.383  0.227  0.000  0.000  0.004  0.025  0.004  0.000  0.000  0.000  0.000  0.003  0.006  0.004  0.708
```

In LAK, on a 7×5×5 mesh, the highest filled level is at 2.8944 eV. The settings and the last cycles are below, and then, as a sample of VASP's projections, those of the highest filled band at the first k-point. The atoms are 6 O, 2 Se, 2 Sr, in that order.

```
ENCUT = 500
ISMEAR = 0
SIGMA = 0.03
METAGGA = LAK
LORBIT = 1
RWIGS = 0.85 1.2 1.45

       N       E                     dE             d eps       ncg     rms          rms(c)
DAV:   9     0.107191186243E+02   -0.50267E-04   -0.86432E-05  5618   0.575E-02    0.147E-01
DAV:  10     0.107191094738E+02   -0.91505E-05   -0.29219E-05  4536   0.519E-02
   1 F= 0.10719109E+02 E0= 0.10719109E+02  d E =-.435374E-19

band    34 # energy    2.31834518 # occ.  2.00000000
ion      s     py     pz     px    dxy    dyz    dz2    dxz  x2-y2  fy3x2   fxyz   fyz2    fz3   fxz2   fzx2    fx3    tot
    1  0.000  0.005  0.051  0.040  0.000  0.000  0.000  0.000  0.000  0.000  0.000  0.000  0.000  0.000  0.000  0.000  0.095
    2  0.000  0.005  0.051  0.040  0.000  0.000  0.000  0.000  0.000  0.000  0.000  0.000  0.000  0.000  0.000  0.000  0.095
    3  0.000  0.005  0.051  0.040  0.000  0.000  0.000  0.000  0.000  0.000  0.000  0.000  0.000  0.000  0.000  0.000  0.095
    4  0.000  0.005  0.051  0.040  0.000  0.000  0.000  0.000  0.000  0.000  0.000  0.000  0.000  0.000  0.000  0.000  0.095
    5  0.001  0.000  0.062  0.027  0.000  0.000  0.000  0.000  0.000  0.000  0.000  0.000  0.000  0.000  0.000  0.000  0.090
    6  0.001  0.000  0.062  0.027  0.000  0.000  0.000  0.000  0.000  0.000  0.000  0.000  0.000  0.000  0.000  0.000  0.090
    7  0.015  0.000  0.027  0.006  0.000  0.000  0.002  0.012  0.002  0.000  0.000  0.000  0.000  0.000  0.003  0.002  0.068
    8  0.015  0.000  0.027  0.006  0.000  0.000  0.002  0.012  0.002  0.000  0.000  0.000  0.000  0.000  0.003  0.002  0.068
    9  0.000  0.000  0.000  0.000  0.000  0.000  0.000  0.001  0.000  0.000  0.000  0.000  0.000  0.001  0.000  0.000  0.004
   10  0.000  0.000  0.000  0.000  0.000  0.000  0.000  0.001  0.000  0.000  0.000  0.000  0.000  0.001  0.000  0.000  0.004
tot    0.031  0.019  0.382  0.227  0.000  0.000  0.005  0.026  0.004  0.000  0.000  0.000  0.000  0.002  0.006  0.004  0.705
```

The filled states of r²SCAN, per eV and atom, summed from VASP's projections with a Gaussian of standard deviation 0.15 eV, and the two spectra in barns per eV and atom, are below. Rows with next to no filled states are left out.

| Binding energy (eV) | O s | O p | Se s | Se p | Se d | Se f | Sr s | Sr p | Sr d | At 1.5 keV | At 6 keV |
| --- | --- | --- | --- | --- | --- | --- | --- | --- | --- | --- | --- |
| -0.4 | 0.000 | 0.001 | 0.000 | 0.000 | 0.000 | 0.000 | 0.000 | 0.000 | 0.000 | 6.02 | 0.174 |
| -0.2 | 0.000 | 0.019 | 0.001 | 0.005 | 0.001 | 0.000 | 0.000 | 0.000 | 0.000 | 22.7 | 0.654 |
| 0.0 | 0.000 | 0.107 | 0.007 | 0.025 | 0.005 | 0.002 | 0.000 | 0.001 | 0.001 | 54.2 | 1.55 |
| 0.2 | 0.001 | 0.228 | 0.015 | 0.048 | 0.009 | 0.004 | 0.000 | 0.002 | 0.003 | 88.3 | 2.47 |
| 0.4 | 0.001 | 0.326 | 0.017 | 0.054 | 0.012 | 0.006 | 0.001 | 0.003 | 0.004 | 108 | 2.88 |
| 0.6 | 0.001 | 0.429 | 0.014 | 0.043 | 0.011 | 0.008 | 0.001 | 0.003 | 0.005 | 109 | 2.61 |
| 0.8 | 0.001 | 0.606 | 0.007 | 0.022 | 0.010 | 0.010 | 0.001 | 0.004 | 0.007 | 104 | 2.04 |
| 1.0 | 0.001 | 0.768 | 0.004 | 0.011 | 0.013 | 0.013 | 0.001 | 0.006 | 0.010 | 102 | 1.65 |
| 1.2 | 0.002 | 0.793 | 0.003 | 0.009 | 0.017 | 0.013 | 0.001 | 0.009 | 0.014 | 103 | 1.53 |
| 1.4 | 0.002 | 0.732 | 0.003 | 0.009 | 0.020 | 0.012 | 0.001 | 0.010 | 0.016 | 97 | 1.46 |
| 1.6 | 0.001 | 0.574 | 0.002 | 0.006 | 0.020 | 0.009 | 0.002 | 0.009 | 0.012 | 82.9 | 1.28 |
| 1.8 | 0.001 | 0.397 | 0.001 | 0.003 | 0.016 | 0.006 | 0.001 | 0.007 | 0.008 | 69.7 | 1.08 |
| 2.0 | 0.001 | 0.419 | 0.001 | 0.004 | 0.022 | 0.005 | 0.001 | 0.007 | 0.008 | 68.9 | 1.09 |
| 2.2 | 0.002 | 0.564 | 0.001 | 0.006 | 0.033 | 0.006 | 0.003 | 0.010 | 0.011 | 76.5 | 1.25 |
| 2.4 | 0.002 | 0.555 | 0.001 | 0.006 | 0.032 | 0.005 | 0.004 | 0.010 | 0.012 | 77.8 | 1.35 |
| 2.6 | 0.002 | 0.442 | 0.001 | 0.006 | 0.026 | 0.004 | 0.006 | 0.008 | 0.008 | 66 | 1.23 |
| 2.8 | 0.001 | 0.275 | 0.000 | 0.005 | 0.017 | 0.002 | 0.006 | 0.004 | 0.003 | 44.3 | 0.888 |
| 3.0 | 0.000 | 0.082 | 0.000 | 0.002 | 0.005 | 0.001 | 0.002 | 0.001 | 0.001 | 21.6 | 0.455 |
| 3.2 | 0.000 | 0.006 | 0.000 | 0.000 | 0.000 | 0.000 | 0.000 | 0.000 | 0.000 | 7.04 | 0.153 |
| 3.6 | 0.000 | 0.000 | 0.000 | 0.000 | 0.000 | 0.000 | 0.000 | 0.000 | 0.000 | 11.9 | 0.3 |
| 3.8 | 0.001 | 0.017 | 0.001 | 0.010 | 0.000 | 0.000 | 0.000 | 0.000 | 0.000 | 46.9 | 1.18 |
| 4.0 | 0.008 | 0.129 | 0.004 | 0.073 | 0.003 | 0.000 | 0.001 | 0.002 | 0.002 | 109 | 2.75 |
| 4.2 | 0.016 | 0.238 | 0.008 | 0.134 | 0.005 | 0.000 | 0.001 | 0.003 | 0.003 | 159 | 3.98 |
| 4.4 | 0.014 | 0.181 | 0.004 | 0.097 | 0.004 | 0.000 | 0.001 | 0.002 | 0.002 | 173 | 4.25 |
| 4.6 | 0.019 | 0.212 | 0.002 | 0.108 | 0.005 | 0.000 | 0.001 | 0.002 | 0.002 | 182 | 4.37 |
| 4.8 | 0.025 | 0.272 | 0.002 | 0.138 | 0.006 | 0.000 | 0.001 | 0.004 | 0.003 | 195 | 4.62 |
| 5.0 | 0.021 | 0.227 | 0.001 | 0.117 | 0.005 | 0.000 | 0.001 | 0.003 | 0.003 | 202 | 4.76 |
| 5.2 | 0.022 | 0.205 | 0.001 | 0.118 | 0.003 | 0.000 | 0.000 | 0.004 | 0.002 | 227 | 5.36 |
| 5.4 | 0.035 | 0.316 | 0.001 | 0.193 | 0.003 | 0.000 | 0.001 | 0.007 | 0.004 | 272 | 6.44 |
| 5.6 | 0.037 | 0.359 | 0.001 | 0.221 | 0.003 | 0.000 | 0.001 | 0.009 | 0.006 | 272 | 6.45 |
| 5.8 | 0.020 | 0.208 | 0.000 | 0.129 | 0.002 | 0.000 | 0.001 | 0.005 | 0.003 | 192 | 4.57 |
| 6.0 | 0.004 | 0.049 | 0.000 | 0.031 | 0.000 | 0.000 | 0.000 | 0.001 | 0.001 | 89.7 | 2.13 |
| 6.2 | 0.000 | 0.003 | 0.000 | 0.002 | 0.000 | 0.000 | 0.000 | 0.000 | 0.000 | 26.5 | 0.629 |
| 9.6 | 0.002 | 0.001 | 0.003 | 0.000 | 0.000 | 0.000 | 0.000 | 0.000 | 0.000 | 37.2 | 1.64 |
| 9.8 | 0.023 | 0.010 | 0.034 | 0.001 | 0.000 | 0.000 | 0.000 | 0.001 | 0.000 | 115 | 5.09 |
| 10.0 | 0.076 | 0.035 | 0.115 | 0.003 | 0.000 | 0.000 | 0.000 | 0.004 | 0.000 | 234 | 10.3 |
| 10.2 | 0.114 | 0.052 | 0.173 | 0.005 | 0.000 | 0.000 | 0.000 | 0.007 | 0.001 | 339 | 14.9 |
| 10.4 | 0.131 | 0.060 | 0.199 | 0.006 | 0.000 | 0.000 | 0.001 | 0.010 | 0.001 | 369 | 16.2 |
| 10.6 | 0.104 | 0.046 | 0.155 | 0.006 | 0.000 | 0.000 | 0.000 | 0.008 | 0.001 | 300 | 13.1 |
| 10.8 | 0.043 | 0.018 | 0.062 | 0.003 | 0.000 | 0.000 | 0.000 | 0.003 | 0.000 | 171 | 7.48 |
| 11.0 | 0.006 | 0.003 | 0.009 | 0.000 | 0.000 | 0.000 | 0.000 | 0.000 | 0.000 | 64.7 | 2.82 |
| 11.2 | 0.000 | 0.000 | 0.000 | 0.000 | 0.000 | 0.000 | 0.000 | 0.000 | 0.000 | 15.4 | 0.668 |
| 14.2 | 0.000 | 0.000 | 0.000 | 0.000 | 0.000 | 0.000 | 0.000 | 0.008 | 0.000 | 246 | 7.5 |
| 14.4 | 0.006 | 0.002 | 0.001 | 0.001 | 0.000 | 0.000 | 0.000 | 0.193 | 0.000 | 944 | 28.9 |
| 14.6 | 0.028 | 0.009 | 0.006 | 0.005 | 0.002 | 0.000 | 0.000 | 1.237 | 0.000 | 2130 | 65.3 |
| 14.8 | 0.031 | 0.017 | 0.012 | 0.006 | 0.002 | 0.000 | 0.000 | 2.431 | 0.000 | 2810 | 86.2 |
| 15.0 | 0.009 | 0.009 | 0.007 | 0.002 | 0.001 | 0.000 | 0.000 | 1.297 | 0.000 | 2140 | 65.7 |
| 15.2 | 0.001 | 0.001 | 0.001 | 0.000 | 0.000 | 0.000 | 0.000 | 0.156 | 0.000 | 933 | 28.6 |
| 15.4 | 0.000 | 0.000 | 0.000 | 0.000 | 0.000 | 0.000 | 0.000 | 0.004 | 0.000 | 229 | 7.04 |
| 17.8 | 0.002 | 0.000 | 0.000 | 0.000 | 0.000 | 0.000 | 0.000 | 0.000 | 0.000 | 60.5 | 1.24 |
| 18.0 | 0.057 | 0.001 | 0.000 | 0.006 | 0.002 | 0.000 | 0.000 | 0.001 | 0.000 | 255 | 5.23 |
| 18.2 | 0.474 | 0.012 | 0.000 | 0.050 | 0.016 | 0.003 | 0.000 | 0.008 | 0.001 | 632 | 13 |
| 18.4 | 1.039 | 0.025 | 0.001 | 0.110 | 0.035 | 0.006 | 0.001 | 0.024 | 0.001 | 942 | 19.4 |
| 18.6 | 0.843 | 0.020 | 0.001 | 0.089 | 0.028 | 0.005 | 0.001 | 0.030 | 0.001 | 864 | 17.9 |
| 18.8 | 0.274 | 0.006 | 0.000 | 0.029 | 0.009 | 0.002 | 0.000 | 0.013 | 0.000 | 491 | 10.2 |
| 19.0 | 0.025 | 0.001 | 0.000 | 0.003 | 0.001 | 0.000 | 0.000 | 0.001 | 0.000 | 171 | 3.57 |
| 19.2 | 0.001 | 0.000 | 0.000 | 0.000 | 0.000 | 0.000 | 0.000 | 0.000 | 0.000 | 35.8 | 0.747 |
| 20.6 | 0.002 | 0.000 | 0.001 | 0.000 | 0.000 | 0.000 | 0.000 | 0.000 | 0.000 | 69.9 | 2.41 |
| 20.8 | 0.060 | 0.005 | 0.031 | 0.003 | 0.000 | 0.001 | 0.000 | 0.001 | 0.000 | 243 | 8.4 |
| 21.0 | 0.328 | 0.027 | 0.172 | 0.017 | 0.001 | 0.005 | 0.000 | 0.005 | 0.000 | 477 | 16.5 |
| 21.2 | 0.422 | 0.035 | 0.223 | 0.021 | 0.001 | 0.006 | 0.001 | 0.006 | 0.000 | 531 | 18.4 |
| 21.4 | 0.136 | 0.011 | 0.073 | 0.006 | 0.000 | 0.002 | 0.000 | 0.002 | 0.000 | 336 | 11.7 |
| 21.6 | 0.010 | 0.001 | 0.005 | 0.000 | 0.000 | 0.000 | 0.000 | 0.000 | 0.000 | 121 | 4.2 |
| 33.0 | 0.000 | 0.000 | 0.000 | 0.000 | 0.000 | 0.000 | 0.012 | 0.000 | 0.000 | 251 | 15.8 |
| 33.2 | 0.000 | 0.000 | 0.000 | 0.000 | 0.000 | 0.000 | 0.257 | 0.000 | 0.000 | 732 | 45.9 |
| 33.4 | 0.000 | 0.000 | 0.000 | 0.000 | 0.000 | 0.000 | 0.949 | 0.000 | 0.000 | 1150 | 72.3 |
| 33.6 | 0.000 | 0.000 | 0.000 | 0.000 | 0.000 | 0.000 | 0.594 | 0.000 | 0.000 | 979 | 61.4 |
| 33.8 | 0.000 | 0.000 | 0.000 | 0.000 | 0.000 | 0.000 | 0.063 | 0.000 | 0.000 | 454 | 28.5 |
| 34.0 | 0.000 | 0.000 | 0.000 | 0.000 | 0.000 | 0.000 | 0.001 | 0.000 | 0.000 | 155 | 9.75 |

The peaks at 1.5 keV are below. A peak's place in LAK is the energy that has the same share of the electrons above it.

| Phase | Binding energy (eV) | In LAK (eV) | Height (b/eV per atom) | Made of |
| --- | --- | --- | --- | --- |
| SrSeO3 | 0.5 ± <0.1 | 0.5 | 110 | Se p 45%, O p 29%, Se s 17% |
| SrSeO3 | 5.5 ± <0.1 | 5.5 | 282 | Se p 73%, O s 12% |
| SrSeO3 | 10.4 ± 0.1 | 10.5 | 369 | Se s 60%, O s 33% |
| SrSeO3 | 14.8 ± 0.2 | 15.0 | 2810 | Sr p 99% |
| SrSeO3 | 18.5 ± 0.5 | 19.0 | 958 | O s 86% |
| SrSeO3 | 21.1 ± 0.4 | 21.5 | 540 | O s 58%, Se s 37% |
| SrSeO3 | 33.4 ± 0.3 | 33.7 | 1150 | Sr s 100% |

### PbSeO3, a competing phase

In r²SCAN, on a 6×5×5 mesh, the highest filled level is at 2.4943 eV. The settings and the last cycles are below, and then, as a sample of VASP's projections, those of the highest filled band at the first k-point. The atoms are 6 O, 2 Se, 2 Pb, in that order.

```
ENCUT = 500
ISMEAR = 0
SIGMA = 0.03
METAGGA = R2SCAN
LORBIT = 1
RWIGS = 0.85 1.2 1.45

       N       E                     dE             d eps       ncg     rms          rms(c)
DAV:   7    -0.188044039120E+03    0.11046E-04   -0.22459E-05  4458   0.593E-02    0.980E-03
DAV:   8    -0.188044038467E+03    0.65339E-06   -0.92095E-06  3824   0.417E-02
   1 F= -.18804404E+03 E0= -.18804404E+03  d E =-.162229E-22

band    40 # energy    1.78861960 # occ.  2.00000000
ion      s     py     pz     px    dxy    dyz    dz2    dxz  x2-y2  fy3x2   fxyz   fyz2    fz3   fxz2   fzx2    fx3    tot
    1  0.000  0.008  0.078  0.023  0.000  0.000  0.000  0.000  0.000  0.000  0.000  0.000  0.000  0.000  0.000  0.000  0.110
    2  0.000  0.008  0.078  0.023  0.000  0.000  0.000  0.000  0.000  0.000  0.000  0.000  0.000  0.000  0.000  0.000  0.110
    3  0.000  0.008  0.078  0.023  0.000  0.000  0.000  0.000  0.000  0.000  0.000  0.000  0.000  0.000  0.000  0.000  0.110
    4  0.000  0.008  0.078  0.023  0.000  0.000  0.000  0.000  0.000  0.000  0.000  0.000  0.000  0.000  0.000  0.000  0.110
    5  0.000  0.000  0.019  0.014  0.000  0.000  0.000  0.000  0.000  0.000  0.000  0.000  0.000  0.000  0.000  0.000  0.034
    6  0.000  0.000  0.019  0.014  0.000  0.000  0.000  0.000  0.000  0.000  0.000  0.000  0.000  0.000  0.000  0.000  0.034
    7  0.008  0.000  0.010  0.006  0.000  0.000  0.008  0.000  0.001  0.000  0.000  0.000  0.001  0.000  0.000  0.002  0.038
    8  0.008  0.000  0.010  0.006  0.000  0.000  0.008  0.000  0.001  0.000  0.000  0.000  0.001  0.000  0.000  0.002  0.038
    9  0.077  0.000  0.001  0.008  0.000  0.000  0.000  0.000  0.000  0.000  0.000  0.000  0.000  0.000  0.001  0.000  0.088
   10  0.077  0.000  0.001  0.008  0.000  0.000  0.000  0.000  0.000  0.000  0.000  0.000  0.000  0.000  0.001  0.000  0.088
tot    0.171  0.031  0.374  0.150  0.000  0.000  0.018  0.001  0.002  0.000  0.000  0.000  0.002  0.002  0.002  0.004  0.757
```

In LAK, on a 6×5×5 mesh, the highest filled level is at 2.6679 eV. The settings and the last cycles are below, and then, as a sample of VASP's projections, those of the highest filled band at the first k-point. The atoms are 6 O, 2 Se, 2 Pb, in that order.

```
ENCUT = 500
ISMEAR = 0
SIGMA = 0.03
METAGGA = LAK
LORBIT = 1
RWIGS = 0.85 1.2 1.45

       N       E                     dE             d eps       ncg     rms          rms(c)
DAV:   8     0.978993587190E+02    0.11963E-04   -0.11587E-05  3840   0.453E-02    0.247E-03
DAV:   9     0.978993595555E+02    0.83656E-06   -0.44195E-06  3646   0.331E-02
   1 F= 0.97899360E+02 E0= 0.97899360E+02  d E =-.160925E-72

band    40 # energy    1.94183668 # occ.  2.00000000
ion      s     py     pz     px    dxy    dyz    dz2    dxz  x2-y2  fy3x2   fxyz   fyz2    fz3   fxz2   fzx2    fx3    tot
    1  0.000  0.007  0.080  0.024  0.000  0.000  0.000  0.000  0.000  0.000  0.000  0.000  0.000  0.000  0.000  0.000  0.111
    2  0.000  0.007  0.080  0.024  0.000  0.000  0.000  0.000  0.000  0.000  0.000  0.000  0.000  0.000  0.000  0.000  0.111
    3  0.000  0.007  0.080  0.024  0.000  0.000  0.000  0.000  0.000  0.000  0.000  0.000  0.000  0.000  0.000  0.000  0.111
    4  0.000  0.007  0.080  0.024  0.000  0.000  0.000  0.000  0.000  0.000  0.000  0.000  0.000  0.000  0.000  0.000  0.111
    5  0.000  0.000  0.014  0.015  0.000  0.000  0.000  0.000  0.000  0.000  0.000  0.000  0.000  0.000  0.000  0.000  0.030
    6  0.000  0.000  0.014  0.015  0.000  0.000  0.000  0.000  0.000  0.000  0.000  0.000  0.000  0.000  0.000  0.000  0.030
    7  0.009  0.000  0.011  0.007  0.000  0.000  0.009  0.001  0.001  0.000  0.000  0.000  0.001  0.000  0.000  0.002  0.041
    8  0.009  0.000  0.011  0.007  0.000  0.000  0.009  0.001  0.001  0.000  0.000  0.000  0.001  0.000  0.000  0.002  0.041
    9  0.073  0.000  0.001  0.008  0.000  0.000  0.000  0.000  0.000  0.000  0.000  0.000  0.000  0.000  0.001  0.000  0.084
   10  0.073  0.000  0.001  0.008  0.000  0.000  0.000  0.000  0.000  0.000  0.000  0.000  0.000  0.000  0.001  0.000  0.084
tot    0.165  0.028  0.372  0.157  0.000  0.000  0.018  0.002  0.002  0.000  0.000  0.000  0.002  0.002  0.002  0.004  0.754
```

The filled states of r²SCAN, per eV and atom, summed from VASP's projections with a Gaussian of standard deviation 0.15 eV, and the two spectra in barns per eV and atom, are below. Rows with next to no filled states are left out.

| Binding energy (eV) | O s | O p | Se s | Se p | Se d | Se f | Pb s | Pb p | Pb d | At 1.5 keV | At 6 keV |
| --- | --- | --- | --- | --- | --- | --- | --- | --- | --- | --- | --- |
| -0.2 | 0.000 | 0.005 | 0.000 | 0.001 | 0.000 | 0.000 | 0.001 | 0.000 | 0.000 | 9.99 | 0.51 |
| 0.0 | 0.000 | 0.038 | 0.002 | 0.004 | 0.002 | 0.001 | 0.010 | 0.001 | 0.000 | 29.1 | 1.49 |
| 0.2 | 0.001 | 0.108 | 0.006 | 0.010 | 0.004 | 0.002 | 0.028 | 0.002 | 0.000 | 61.9 | 3.14 |
| 0.4 | 0.001 | 0.228 | 0.008 | 0.018 | 0.009 | 0.004 | 0.055 | 0.005 | 0.001 | 101 | 5.03 |
| 0.6 | 0.002 | 0.350 | 0.011 | 0.028 | 0.014 | 0.006 | 0.072 | 0.007 | 0.001 | 130 | 6.15 |
| 0.8 | 0.002 | 0.379 | 0.011 | 0.033 | 0.013 | 0.006 | 0.053 | 0.006 | 0.002 | 139 | 5.97 |
| 1.0 | 0.001 | 0.468 | 0.009 | 0.034 | 0.011 | 0.007 | 0.031 | 0.006 | 0.002 | 136 | 5.17 |
| 1.2 | 0.002 | 0.598 | 0.007 | 0.028 | 0.011 | 0.009 | 0.027 | 0.006 | 0.004 | 135 | 4.6 |
| 1.4 | 0.002 | 0.683 | 0.004 | 0.020 | 0.014 | 0.011 | 0.027 | 0.008 | 0.005 | 134 | 4.34 |
| 1.6 | 0.002 | 0.674 | 0.003 | 0.014 | 0.016 | 0.010 | 0.021 | 0.011 | 0.007 | 131 | 4.17 |
| 1.8 | 0.003 | 0.613 | 0.003 | 0.014 | 0.018 | 0.009 | 0.016 | 0.015 | 0.008 | 123 | 3.98 |
| 2.0 | 0.002 | 0.496 | 0.002 | 0.015 | 0.016 | 0.007 | 0.017 | 0.016 | 0.006 | 107 | 3.59 |
| 2.2 | 0.002 | 0.307 | 0.001 | 0.011 | 0.012 | 0.004 | 0.011 | 0.012 | 0.003 | 88.7 | 3.04 |
| 2.4 | 0.002 | 0.325 | 0.001 | 0.011 | 0.014 | 0.004 | 0.008 | 0.016 | 0.003 | 81.1 | 2.78 |
| 2.6 | 0.003 | 0.396 | 0.001 | 0.012 | 0.018 | 0.005 | 0.006 | 0.021 | 0.003 | 83 | 2.82 |
| 2.8 | 0.003 | 0.404 | 0.001 | 0.010 | 0.020 | 0.004 | 0.005 | 0.023 | 0.003 | 83.7 | 2.86 |
| 3.0 | 0.003 | 0.387 | 0.001 | 0.010 | 0.021 | 0.004 | 0.005 | 0.025 | 0.003 | 77.2 | 2.72 |
| 3.2 | 0.002 | 0.267 | 0.001 | 0.008 | 0.014 | 0.003 | 0.006 | 0.019 | 0.002 | 62.5 | 2.29 |
| 3.4 | 0.001 | 0.154 | 0.000 | 0.005 | 0.008 | 0.001 | 0.004 | 0.013 | 0.001 | 45.7 | 1.74 |
| 3.6 | 0.001 | 0.093 | 0.000 | 0.006 | 0.005 | 0.001 | 0.003 | 0.008 | 0.001 | 37.1 | 1.45 |
| 3.8 | 0.001 | 0.045 | 0.001 | 0.014 | 0.002 | 0.000 | 0.009 | 0.003 | 0.000 | 43.4 | 1.7 |
| 4.0 | 0.002 | 0.048 | 0.002 | 0.028 | 0.001 | 0.000 | 0.017 | 0.001 | 0.000 | 65.4 | 2.49 |
| 4.2 | 0.005 | 0.082 | 0.003 | 0.048 | 0.002 | 0.000 | 0.023 | 0.002 | 0.001 | 99.9 | 3.59 |
| 4.4 | 0.009 | 0.137 | 0.004 | 0.076 | 0.003 | 0.000 | 0.024 | 0.004 | 0.001 | 138 | 4.69 |
| 4.6 | 0.014 | 0.191 | 0.005 | 0.102 | 0.004 | 0.000 | 0.023 | 0.005 | 0.002 | 165 | 5.33 |
| 4.8 | 0.015 | 0.179 | 0.004 | 0.091 | 0.004 | 0.000 | 0.020 | 0.005 | 0.002 | 169 | 5.26 |
| 5.0 | 0.017 | 0.171 | 0.002 | 0.083 | 0.004 | 0.000 | 0.015 | 0.004 | 0.002 | 167 | 4.97 |
| 5.2 | 0.021 | 0.195 | 0.001 | 0.093 | 0.004 | 0.000 | 0.010 | 0.003 | 0.002 | 182 | 5.26 |
| 5.4 | 0.027 | 0.236 | 0.001 | 0.116 | 0.004 | 0.000 | 0.022 | 0.004 | 0.002 | 217 | 6.4 |
| 5.6 | 0.034 | 0.267 | 0.002 | 0.138 | 0.004 | 0.000 | 0.035 | 0.005 | 0.003 | 258 | 7.78 |
| 5.8 | 0.036 | 0.306 | 0.001 | 0.164 | 0.004 | 0.000 | 0.034 | 0.008 | 0.004 | 279 | 8.47 |
| 6.0 | 0.032 | 0.292 | 0.001 | 0.163 | 0.004 | 0.000 | 0.028 | 0.010 | 0.004 | 252 | 7.78 |
| 6.2 | 0.017 | 0.157 | 0.001 | 0.089 | 0.002 | 0.000 | 0.026 | 0.005 | 0.002 | 180 | 6.02 |
| 6.4 | 0.006 | 0.045 | 0.002 | 0.024 | 0.001 | 0.000 | 0.032 | 0.001 | 0.000 | 115 | 4.86 |
| 6.6 | 0.004 | 0.030 | 0.002 | 0.014 | 0.001 | 0.000 | 0.055 | 0.001 | 0.000 | 103 | 5.75 |
| 6.8 | 0.006 | 0.053 | 0.004 | 0.023 | 0.002 | 0.001 | 0.112 | 0.001 | 0.000 | 132 | 8.19 |
| 7.0 | 0.006 | 0.067 | 0.003 | 0.024 | 0.003 | 0.001 | 0.147 | 0.001 | 0.001 | 162 | 10.4 |
| 7.2 | 0.005 | 0.077 | 0.002 | 0.022 | 0.003 | 0.001 | 0.172 | 0.001 | 0.001 | 167 | 10.9 |
| 7.4 | 0.004 | 0.063 | 0.001 | 0.020 | 0.002 | 0.000 | 0.138 | 0.001 | 0.000 | 139 | 9.06 |
| 7.6 | 0.002 | 0.033 | 0.001 | 0.013 | 0.001 | 0.000 | 0.069 | 0.000 | 0.000 | 87.1 | 5.64 |
| 7.8 | 0.000 | 0.009 | 0.000 | 0.004 | 0.000 | 0.000 | 0.018 | 0.000 | 0.000 | 39.4 | 2.52 |
| 8.0 | 0.000 | 0.001 | 0.000 | 0.000 | 0.000 | 0.000 | 0.002 | 0.000 | 0.000 | 12.2 | 0.764 |
| 10.2 | 0.003 | 0.001 | 0.004 | 0.000 | 0.000 | 0.000 | 0.000 | 0.000 | 0.000 | 39.1 | 1.76 |
| 10.4 | 0.024 | 0.011 | 0.037 | 0.001 | 0.000 | 0.000 | 0.001 | 0.000 | 0.001 | 115 | 5.19 |
| 10.6 | 0.070 | 0.033 | 0.111 | 0.003 | 0.000 | 0.000 | 0.002 | 0.001 | 0.002 | 227 | 10.3 |
| 10.8 | 0.101 | 0.050 | 0.164 | 0.004 | 0.000 | 0.000 | 0.004 | 0.001 | 0.003 | 331 | 15.1 |
| 11.0 | 0.126 | 0.065 | 0.210 | 0.006 | 0.000 | 0.000 | 0.008 | 0.002 | 0.003 | 368 | 16.8 |
| 11.2 | 0.098 | 0.051 | 0.165 | 0.004 | 0.000 | 0.000 | 0.008 | 0.001 | 0.002 | 301 | 13.8 |
| 11.4 | 0.036 | 0.019 | 0.060 | 0.002 | 0.000 | 0.000 | 0.003 | 0.000 | 0.001 | 168 | 7.75 |
| 11.6 | 0.005 | 0.003 | 0.008 | 0.000 | 0.000 | 0.000 | 0.001 | 0.000 | 0.000 | 61.6 | 2.84 |
| 11.8 | 0.000 | 0.000 | 0.000 | 0.000 | 0.000 | 0.000 | 0.000 | 0.000 | 0.000 | 14.2 | 0.653 |
| 15.2 | 0.000 | 0.000 | 0.000 | 0.000 | 0.000 | 0.000 | 0.000 | 0.000 | 0.005 | 857 | 34.1 |
| 15.4 | 0.003 | 0.001 | 0.000 | 0.000 | 0.000 | 0.000 | 0.000 | 0.000 | 0.228 | 3680 | 146 |
| 15.6 | 0.018 | 0.005 | 0.003 | 0.003 | 0.001 | 0.000 | 0.000 | 0.000 | 2.325 | 8750 | 348 |
| 15.8 | 0.023 | 0.008 | 0.004 | 0.004 | 0.001 | 0.000 | 0.000 | 0.000 | 4.882 | 11500 | 456 |
| 16.0 | 0.006 | 0.003 | 0.001 | 0.001 | 0.000 | 0.000 | 0.000 | 0.000 | 2.013 | 8280 | 329 |
| 16.2 | 0.000 | 0.000 | 0.000 | 0.000 | 0.000 | 0.000 | 0.000 | 0.000 | 0.155 | 3280 | 130 |
| 16.4 | 0.000 | 0.000 | 0.000 | 0.000 | 0.000 | 0.000 | 0.000 | 0.000 | 0.002 | 713 | 28.3 |
| 18.4 | 0.018 | 0.000 | 0.000 | 0.002 | 0.001 | 0.000 | 0.000 | 0.000 | 0.000 | 181 | 3.9 |
| 18.6 | 0.275 | 0.007 | 0.000 | 0.029 | 0.009 | 0.002 | 0.000 | 0.000 | 0.006 | 545 | 11.8 |
| 18.8 | 0.989 | 0.025 | 0.002 | 0.104 | 0.033 | 0.006 | 0.001 | 0.002 | 0.022 | 957 | 20.7 |
| 19.0 | 1.061 | 0.025 | 0.001 | 0.108 | 0.035 | 0.007 | 0.003 | 0.002 | 0.024 | 992 | 21.5 |
| 19.2 | 0.360 | 0.008 | 0.000 | 0.036 | 0.012 | 0.002 | 0.001 | 0.001 | 0.008 | 608 | 13.2 |
| 19.4 | 0.030 | 0.001 | 0.000 | 0.003 | 0.001 | 0.000 | 0.000 | 0.000 | 0.001 | 219 | 4.74 |
| 19.6 | 0.001 | 0.000 | 0.000 | 0.000 | 0.000 | 0.000 | 0.000 | 0.000 | 0.000 | 45.5 | 0.986 |
| 21.0 | 0.001 | 0.000 | 0.001 | 0.000 | 0.000 | 0.000 | 0.000 | 0.000 | 0.000 | 60.4 | 2.09 |
| 21.2 | 0.046 | 0.004 | 0.023 | 0.002 | 0.000 | 0.001 | 0.000 | 0.000 | 0.000 | 224 | 7.75 |
| 21.4 | 0.307 | 0.025 | 0.158 | 0.015 | 0.001 | 0.005 | 0.001 | 0.001 | 0.002 | 464 | 16.1 |
| 21.6 | 0.446 | 0.036 | 0.231 | 0.022 | 0.001 | 0.007 | 0.001 | 0.001 | 0.003 | 540 | 18.7 |
| 21.8 | 0.154 | 0.012 | 0.080 | 0.007 | 0.000 | 0.002 | 0.001 | 0.000 | 0.001 | 355 | 12.3 |
| 22.0 | 0.014 | 0.001 | 0.007 | 0.001 | 0.000 | 0.000 | 0.000 | 0.000 | 0.000 | 133 | 4.6 |

The peaks at 1.5 keV are below. A peak's place in LAK is the energy that has the same share of the electrons above it.

| Phase | Binding energy (eV) | In LAK (eV) | Height (b/eV per atom) | Made of |
| --- | --- | --- | --- | --- |
| PbSeO3 | 0.8 ± <0.1 | 0.8 | 139 | Pb s 31%, Se p 25%, O p 23% |
| PbSeO3 | 5.8 ± <0.1 | 5.8 | 279 | Se p 62%, O s 13% |
| PbSeO3 | 7.1 ± <0.1 | 7.1 | 169 | Pb s 75%, Se p 15% |
| PbSeO3 | 11.0 ± 0.1 | 11.1 | 368 | Se s 62%, O s 31% |
| PbSeO3 | 15.8 ± 0.2 | 16.0 | 11500 | Pb d 100% |
| PbSeO3 | 18.9 ± 0.5 | 19.4 | 1040 | O s 84% |
| PbSeO3 | 21.6 ± 0.4 | 22.0 | 540 | O s 59%, Se s 37% |

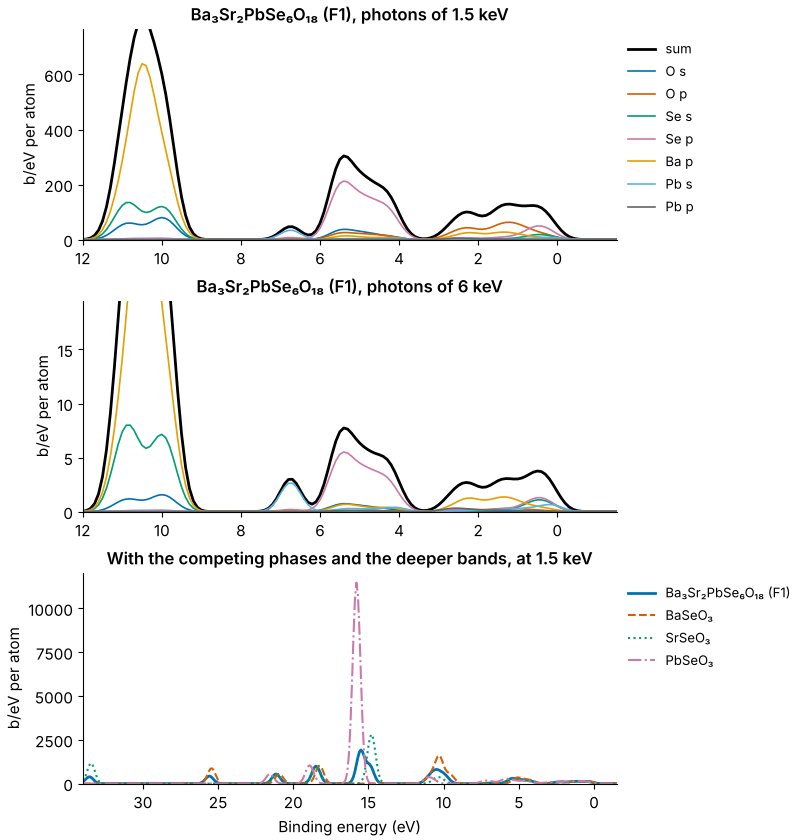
The valence photoemission of Ba3Sr2PbSe6O18 (F1) in r²SCAN without spin–orbit coupling, by orbital at two photon energies, and beside its competing phases. Each crystal's energies are counted from its own valence top, or Fermi level if it has no gap, and lines are drawn 0.6 eV wide. The first two panels are scaled to the upper band, so a deeper peak may run off them.

### Wall times

Each is the whole time from the start to the converged result. Like runs can differ several times over from one machine to another.

```
VASP, r²SCAN, valence states, Ba3Sr2PbSe6O18 (F1-1), 60 atoms, 500 eV, 3×3×3 k-points: 25.6 min on 16 virtual CPU cores (AMD EPYC)
VASP, LAK, valence states, Ba3Sr2PbSe6O18 (F1-1), 60 atoms, 500 eV, 3×3×3 k-points: 24.9 min on 16 virtual CPU cores (AMD EPYC)
VASP, r²SCAN, valence states, Ba3Sr2PbSe6O18 (F1-24), 60 atoms, 500 eV, 3×3×3 k-points: 27.9 min on 16 virtual CPU cores (Intel(R) Xeon(R) Processor)
VASP, LAK, valence states, Ba3Sr2PbSe6O18 (F1-24), 60 atoms, 500 eV, 3×3×3 k-points: 28.8 min on 16 virtual CPU cores (AMD EPYC)
VASP, r²SCAN, valence states, BaSeO3, 20 atoms, 500 eV, 6×5×2 k-points: 2.9 min on 16 virtual CPU cores (AMD EPYC)
VASP, LAK, valence states, BaSeO3, 20 atoms, 500 eV, 6×5×2 k-points: 3.6 min on 16 virtual CPU cores (Intel(R) Xeon(R) Processor @ 2.80GHz)
VASP, r²SCAN, valence states, SrSeO3, 10 atoms, 500 eV, 7×5×5 k-points: 1.1 min on 16 virtual CPU cores (AMD EPYC)
VASP, LAK, valence states, SrSeO3, 10 atoms, 500 eV, 7×5×5 k-points: 1.2 min on 16 virtual CPU cores (AMD EPYC)
VASP, r²SCAN, valence states, PbSeO3, 10 atoms, 500 eV, 6×5×5 k-points: 0.70 min on 16 virtual CPU cores (AMD EPYC)
VASP, LAK, valence states, PbSeO3, 10 atoms, 500 eV, 6×5×5 k-points: 1.1 min on 16 virtual CPU cores (Intel(R) Xeon(R) Processor)
```

## X-ray absorption at the K edges of Ba3Sr2PbSe6O18, polymorph F1

At a K edge an X-ray lifts a 1s electron into the empty states that have p character at the same atom. The edge's place follows the atom's charge, and its shape the neighbours' arrangement, so it is a fingerprint of the site that needs no long-range order. An electron-loss spectrum at small angles has the same shape.

The hole pulls those states down, so it is put in. For each absorbing site a supercell is converged in r²SCAN at a cutoff of 450 eV, with the atoms held and one electron taken from that atom's 1s shell. With that density held, many more bands are found on a mesh at least as fine, and VASP sums the dipole transitions into the imaginary permittivity ε₂. It prints that multiplied by the factor CH_AMPLIFICATION, and the cross-section is σ = ωε₂V/c, with V the supercell's volume.

A transition's energy is the cost of making the hole, plus the empty level's own energy, which in a metal is counted from the Fermi level. That holds a constant of the absorber's PAW file, so only differences between crystals have meaning. The absorbing atom can have a fuller PAW file than the others, with its hole or without, so one supercell's energy and count of electrons can differ from one absorbing element to the next. The holes are made on sites that are picked to differ in the ground state's core levels and in neighbours, and each stands for the sites that are most like it in both. Quadrupole transitions, spin–orbit coupling, vibrations, multiplets and the hole's lifetime are left out.

Orderings of polymorph F1: F1-1, P1, 60 atoms, standing for orderings with 42% of the polymorph's weight at 300 K; F1-24, P1, 60 atoms, standing for orderings with 29% of the polymorph's weight at 300 K.

For reference, BaSeO3, SrSeO3 and PbSeO3 are relaxed in the same way and put through the same calculation. They made up the lowest mixture of competing phases at 0 K in the learned potential of the structure search. DFT may favour another mixture, so a sample that split could hold other phases, with other spectra.

### Ba3Sr2PbSe6O18, polymorph F1, ordering F1-1

Within 0.02 Å its space group is P1, and its cell of 60 atoms has these vectors in Å, which fix x, y and z: a₁ = (8.6704, -0.0073, -0.0060); a₂ = (-1.5192, 10.5827, -0.0144); a₃ = (-0.4604, -3.3539, 10.5810). Each atom's number in VASP's tables for this cell (a supercell has its own), its site and its fractional coordinates are:

(This output is printed above, under “Field gradients at the nuclei of Ba3Sr2PbSe6O18, polymorph F1”.)

(This table is printed above, under “NMR shieldings of Ba3Sr2PbSe6O18, polymorph F1”.)

Its holes are made in a supercell of 60 atoms, in which a hole's images lie at least 8.7 Å away. The electron leaves the cell, whose charge a uniform background cancels.

With this electronic permittivity, from r²SCAN for independent particles, the images' energy is 0.547 eV.

```
  frequency dependent      REAL DIELECTRIC FUNCTION (independent particle, no local field effects) density-density
     E(ev)        X           Y           Z
  ------------------------------------------------
    0.000000    3.626239    3.774389    3.865701
```

Only the diagonal is shown and used.

A hole in O3's 1s shell, on a 2×2×2 mesh. The settings with the hole are below, and then the last cycles without it and with it.

(This output is printed above, under “Core-level photoemission of Ba3Sr2PbSe6O18, polymorph F1”.)

The transitions use 752 bands on a 3×3×3 mesh, and are amplified 10000 times. These are VASP's rows round the strongest, with the energy in eV on its own scale and ε₂ along xx, yy and zz, cut of the off-diagonal columns, which aren't used:

```
    519.412242684493      0.001083518026      0.017927759861      0.004268761952
    519.434904514648      0.008102081974      0.138181950599      0.032468557581
    519.457566344804      0.041431004063      0.737696472117      0.170122783879
    519.480228174960      0.145834828122      2.749609805007      0.618831324238
    519.502890005116      0.356004222680      7.204339799256      1.574829511229
    519.525551835271      0.607501614411     13.325157422607      2.821551116120
    519.548213665427      0.730741958862     17.408139815377      3.571804408021
    519.570875495583      0.631066161454     16.021252795832      3.198516834360
    519.593537325738      0.438226694562     10.381979499142      2.048281753599
    519.616199155894      0.408822790352      4.904032478515      1.056089962749
    519.638860986050      0.723736930869      2.146651669470      0.788855142764
    519.661522816206      1.350497998542      1.515314248181      1.199285773461
    519.684184646361      1.980682541132      1.493624141836      1.858764506283
```

In the strongest row the mean of xx, yy and zz is 7.24, so before any further broadening σ = 519.5 eV × (7.24/10000) × 970 Å³/(ħc = 1973.3 eV Å) = 18.5 Mb, as 1 Å² is 100 Mb. The table's scale differs from the bands' by a constant, and on theirs that row is at 4.84 eV.

With the PAW file's arbitrary constant, the hole changes the energy by (-962.185) − (-832.714) = -129.472 eV, and the lowest empty level is at 4.821 eV. So on the scale with that constant, which isn't the photon's energy, the transitions begin at -124.650 eV. This site stands for O3, O4, O27, O28.

A hole in O7's 1s shell, on a 2×2×2 mesh. The settings with the hole are below, and then the last cycles without it and with it.

(This output is printed above, under “Core-level photoemission of Ba3Sr2PbSe6O18, polymorph F1”.)

The transitions use 752 bands on a 3×3×3 mesh, and are amplified 10000 times. These are VASP's rows round the strongest, with the energy in eV on its own scale and ε₂ along xx, yy and zz, cut of the off-diagonal columns, which aren't used:

```
    519.056197908045      0.001740220364      0.002798333823      0.034436106611
    519.078871601051      0.012144012181      0.019736878346      0.241960461634
    519.101545294057      0.058102477880      0.095836581653      1.168813319412
    519.124218987062      0.192506435080      0.323568475623      3.920644055193
    519.146892680068      0.445595254266      0.765403103132      9.206337405163
    519.169566373073      0.724101437913      1.271939978237     15.185543310527
    519.192240066079      0.825319147101      1.479938135360     17.550125805986
    519.214913759084      0.655589496790      1.195927540120     14.104069823601
    519.237587452090      0.359473882072      0.664412696405      7.803146763811
    519.260261145095      0.134694717525      0.251307464663      2.942774486816
    519.282934838101      0.034188557683      0.064199398121      0.750267517043
    519.305608531106      0.005838890377      0.011011193319      0.128514412890
    519.328282224112      0.000667745807      0.001262756764      0.014725625541
```

In the strongest row the mean of xx, yy and zz is 6.62, so before any further broadening σ = 519.2 eV × (6.62/10000) × 970 Å³/(ħc = 1973.3 eV Å) = 16.9 Mb, as 1 Å² is 100 Mb. The table's scale differs from the bands' by a constant, and on theirs that row is at 4.49 eV.

With the PAW file's arbitrary constant, the hole changes the energy by (-962.074) − (-832.713) = -129.361 eV, and the lowest empty level is at 4.463 eV. So on the scale with that constant, which isn't the photon's energy, the transitions begin at -124.898 eV. This site stands for O7, O13, O23, O32.

A hole in O11's 1s shell, on a 2×2×2 mesh. The settings with the hole are below, and then the last cycles without it and with it.

(This output is printed above, under “Core-level photoemission of Ba3Sr2PbSe6O18, polymorph F1”.)

The transitions use 752 bands on a 3×3×3 mesh, and are amplified 10000 times. These are VASP's rows round the strongest, with the energy in eV on its own scale and ε₂ along xx, yy and zz, cut of the off-diagonal columns, which aren't used:

```
    518.999958034570      0.036099835611      0.001358065425      0.000835352725
    519.022627299735      0.257367754990      0.009444604259      0.005985655303
    519.045296564900      1.257930553597      0.044665344292      0.029447238981
    519.067965830065      4.248372457519      0.144784885797      0.100226282627
    519.090635095230      9.973162196472      0.324232666175      0.237275665623
    519.113304360395     16.310277226308      0.504635268293      0.391274507301
    519.135973625561     18.541338951555      0.547142586068      0.448090603684
    519.158642890726     14.564466863801      0.412384088883      0.354095006550
    519.181312155891      7.843513192257      0.214800393569      0.191549040807
    519.203981421056      2.872981207950      0.076718638487      0.070380768978
    519.226650686221      0.710830213073      0.018639712991      0.017448751713
    519.249319951386      0.118158384597      0.003059445227      0.002903949052
    519.271989216551      0.013143503797      0.000337404958      0.000323232658
```

In the strongest row the mean of xx, yy and zz is 6.51, so before any further broadening σ = 519.1 eV × (6.51/10000) × 970 Å³/(ħc = 1973.3 eV Å) = 16.6 Mb, as 1 Å² is 100 Mb. The table's scale differs from the bands' by a constant, and on theirs that row is at 4.43 eV.

With the PAW file's arbitrary constant, the hole changes the energy by (-962.084) − (-832.710) = -129.374 eV, and the lowest empty level is at 4.409 eV. So on the scale with that constant, which isn't the photon's energy, the transitions begin at -124.965 eV. This site stands for O1, O8, O11, O19, O20, O25, O31, O35.

A hole in O16's 1s shell, on a 2×2×2 mesh. The settings with the hole are below, and then the last cycles without it and with it.

(This output is printed above, under “Core-level photoemission of Ba3Sr2PbSe6O18, polymorph F1”.)

The transitions use 752 bands on a 3×3×3 mesh, and are amplified 10000 times. These are VASP's rows round the strongest, with the energy in eV on its own scale and ε₂ along xx, yy and zz, cut of the off-diagonal columns, which aren't used:

```
    519.448793567932      0.016730877296      0.054305800734      0.024547489184
    519.471451862103      0.091521686746      0.298884088343      0.135136217760
    519.494110156275      0.344263771677      1.139384213908      0.514062346672
    519.516768450446      0.912386907552      3.091643643358      1.387253041539
    519.539426744618      1.757323232070      6.160806104680      2.739782308735
    519.562085038789      2.525270248586      9.206135836042      4.050176574095
    519.584743332961      2.722233452110     10.280941066968      4.478366927973
    519.607401627132      2.160017982406      8.370320379629      3.619451948558
    519.630059921304      1.224135414198      4.820266815305      2.074589173620
    519.652718215475      0.482828753986      1.919514297097      0.823021910410
    519.675376509647      0.133905615174      0.544858521193      0.225343017503
    519.698034803818      0.049800022376      0.263678885590      0.061443745740
    519.720693097990      0.117328122323      0.744471393073      0.098109354848
```

In the strongest row the mean of xx, yy and zz is 5.83, so before any further broadening σ = 519.6 eV × (5.83/10000) × 970 Å³/(ħc = 1973.3 eV Å) = 14.9 Mb, as 1 Å² is 100 Mb. The table's scale differs from the bands' by a constant, and on theirs that row is at 4.88 eV.

With the PAW file's arbitrary constant, the hole changes the energy by (-962.297) − (-832.714) = -129.582 eV, and the lowest empty level is at 4.844 eV. So on the scale with that constant, which isn't the photon's energy, the transitions begin at -124.738 eV. This site stands for O15, O16.

A hole in O30's 1s shell, on a 2×2×2 mesh. The settings with the hole are below, and then the last cycles without it and with it.

(This output is printed above, under “Core-level photoemission of Ba3Sr2PbSe6O18, polymorph F1”.)

The transitions use 752 bands on a 3×3×3 mesh, and are amplified 10000 times. These are VASP's rows round the strongest, with the energy in eV on its own scale and ε₂ along xx, yy and zz, cut of the off-diagonal columns, which aren't used:

```
    519.082035677425      0.038608424995      0.002832392549      0.000862706020
    519.104618964909      0.259099789992      0.018505920611      0.005620214651
    519.127202252394      1.202044383799      0.082495582602      0.024942248144
    519.149785539878      3.911349878257      0.253945664844      0.076286456956
    519.172368827363      9.048326602944      0.547769013469      0.163152220904
    519.194952114847     14.997514910234      0.839767306451      0.247614235932
    519.217535402331     17.784313305038      0.923068584159      0.269389688513
    519.240118689816     14.939201521995      0.727072844380      0.210304038560
    519.262701977300      8.766975939411      0.406505424106      0.116815374800
    519.285285264785      3.546208722449      0.159067978302      0.045529540929
    519.307868552269      0.978262290860      0.042962035452      0.012274200708
    519.330451839754      0.182680789044      0.007920396060      0.002262048161
    519.353035127238      0.022981384872      0.000988950839      0.000282608210
```

In the strongest row the mean of xx, yy and zz is 6.33, so before any further broadening σ = 519.2 eV × (6.33/10000) × 970 Å³/(ħc = 1973.3 eV Å) = 16.1 Mb, as 1 Å² is 100 Mb. The table's scale differs from the bands' by a constant, and on theirs that row is at 4.51 eV.

With the PAW file's arbitrary constant, the hole changes the energy by (-962.180) − (-832.712) = -129.468 eV, and the lowest empty level is at 4.488 eV. So on the scale with that constant, which isn't the photon's energy, the transitions begin at -124.980 eV. This site stands for O5, O21, O26, O30.

A hole in O33's 1s shell, on a 2×2×2 mesh. The settings with the hole are below, and then the last cycles without it and with it.

(This output is printed above, under “Core-level photoemission of Ba3Sr2PbSe6O18, polymorph F1”.)

The transitions use 752 bands on a 3×3×3 mesh, and are amplified 10000 times. These are VASP's rows round the strongest, with the energy in eV on its own scale and ε₂ along xx, yy and zz, cut of the off-diagonal columns, which aren't used:

```
    519.102157162095      0.001674014184      0.008343930629      0.046342286386
    519.124821905070      0.011596685093      0.058340145762      0.323891566251
    519.147486648045      0.054456530979      0.276785135528      1.535996624720
    519.170151391020      0.173713672297      0.892588159580      4.951213752295
    519.192816133995      0.376870680905      1.957843311508     10.855702184741
    519.215480876970      0.556056582429      2.919347996421     16.180791467727
    519.238145619945      0.557309035887      2.954327467253     16.369180487895
    519.260810362921      0.378605956431      2.024069384562     11.211709061170
    519.283475105896      0.173856473919      0.936102098506      5.184082266433
    519.306139848871      0.053802409987      0.291374399076      1.613335588805
    519.328804591846      0.011187902598      0.060867772089      0.336980555975
    519.351469334821      0.001559133163      0.008512466494      0.047123007156
    519.374134077796      0.000145285976      0.000795341024      0.004402544950
```

In the strongest row the mean of xx, yy and zz is 6.63, so before any further broadening σ = 519.2 eV × (6.63/10000) × 970 Å³/(ħc = 1973.3 eV Å) = 16.9 Mb, as 1 Å² is 100 Mb. The table's scale differs from the bands' by a constant, and on theirs that row is at 4.53 eV.

With the PAW file's arbitrary constant, the hole changes the energy by (-962.135) − (-832.711) = -129.424 eV, and the lowest empty level is at 4.510 eV. So on the scale with that constant, which isn't the photon's energy, the transitions begin at -124.915 eV. This site stands for O2, O6, O9, O14, O17, O18, O29, O33.

A hole in O36's 1s shell, on a 2×2×2 mesh. The settings with the hole are below, and then the last cycles without it and with it.

(This output is printed above, under “Core-level photoemission of Ba3Sr2PbSe6O18, polymorph F1”.)

The transitions use 752 bands on a 3×3×3 mesh, and are amplified 10000 times. These are VASP's rows round the strongest, with the energy in eV on its own scale and ε₂ along xx, yy and zz, cut of the off-diagonal columns, which aren't used:

```
    519.522392587072      0.159630326342      0.406832445192      0.185106932649
    519.544980398813      0.505130687206      1.274881047811      0.594378799215
    519.567568210554      1.154673765466      2.905350105161      1.390810567684
    519.590156022295      1.987243913393      5.105219561830      2.473196265469
    519.612743834036      2.684048630254      7.518224599255      3.463791669525
    519.635331645777      2.906369595615     10.026718322855      3.858572065428
    519.657919457518      2.523102636979     12.272780881943      3.378152328950
    519.680507269259      1.766494629969     12.993599309858      2.307263708278
    519.703095081000      1.028519337919     11.046576373958      1.245375862490
    519.725682892742      0.512809062213      7.170585590105      0.542341562678
    519.748270704483      0.214996466872      3.454776864922      0.190923650505
    519.770858516224      0.071289964911      1.211685864439      0.053004502920
    519.793446327965      0.017568127001      0.303817564466      0.011198323856
```

In the strongest row the mean of xx, yy and zz is 6.06, so before any further broadening σ = 519.7 eV × (6.06/10000) × 970 Å³/(ħc = 1973.3 eV Å) = 15.5 Mb, as 1 Å² is 100 Mb. The table's scale differs from the bands' by a constant, and on theirs that row is at 4.95 eV.

With the PAW file's arbitrary constant, the hole changes the energy by (-962.210) − (-832.711) = -129.499 eV, and the lowest empty level is at 4.881 eV. So on the scale with that constant, which isn't the photon's energy, the transitions begin at -124.618 eV. This site stands for O10, O12, O22, O24, O34, O36.

A hole in Se1's 1s shell, on a 2×2×2 mesh. The settings with the hole are below, and then the last cycles without it and with it.

```
ENCUT = 450
LREAL = Auto
NBANDS = 207
ISMEAR = 0
SIGMA = 0.03
METAGGA = R2SCAN
ICORELEVEL = 2
CLNT = 2
CLN = 1
CLL = 0
CLZ = 1
NELECT = 396.0

       N       E                     dE             d eps       ncg     rms          rms(c)
DAV:   7    -0.832720188412E+03   -0.70471E-04   -0.46831E-04  3208   0.659E-02    0.440E-02
DAV:   8    -0.832720183962E+03    0.44506E-05   -0.66802E-05  1968   0.282E-02
   1 F= -.83272018E+03 E0= -.83272018E+03  d E =-.123370E-32
the core state eigenenergies are
  37-  1s -12572.5628  2s  -1626.3980  2p  -1434.3059  3s   -218.5876  3p   -157.2759
       3d    -55.4974

       N       E                     dE             d eps       ncg     rms          rms(c)
DAV:  11    -0.524330284185E+03    0.24572E-04   -0.70404E-04  3464   0.696E-02    0.777E-02
DAV:  12    -0.524330252972E+03    0.31213E-04   -0.18711E-04  2464   0.398E-02
   1 F= -.52433025E+03 E0= -.52433025E+03  d E =-.311987E-11
```

The transitions use 752 bands on a 3×3×3 mesh, and are amplified 6e+06 times. These are VASP's rows round the strongest, with the energy in eV on its own scale and ε₂ along xx, yy and zz, cut of the off-diagonal columns, which aren't used:

```
  12507.135860764223      0.000256421222      0.004042455528      0.006481407526
  12507.160470185345      0.003397316539      0.052682329952      0.084022803460
  12507.185079606465      0.028233114808      0.430390401647      0.682480626719
  12507.209689027586      0.147197594632      2.205596719718      3.476142920025
  12507.234298448708      0.481332560214      7.091803892069     11.106953363405
  12507.258907869829      0.986494615841     14.304004800144     22.262095001763
  12507.283517290949      1.265909526676     18.086118721695     27.977202721910
  12507.308126712071      1.015821750410     14.321232013772     22.025986077477
  12507.332736133192      0.509013526301      7.092684693014     10.850637495718
  12507.357345554314      0.159042229385      2.193913349090      3.340228949113
  12507.381954975433      0.030942779826      0.423223406426      0.641611814655
  12507.406564396555      0.003743724144      0.050843968906      0.076792442379
  12507.431173817677      0.000281342205      0.003798808371      0.005718993408
```

In the strongest row the mean of xx, yy and zz is 15.8, so before any further broadening σ = 12507.3 eV × (15.8/6e+06) × 970 Å³/(ħc = 1973.3 eV Å) = 1.62 Mb, as 1 Å² is 100 Mb. The table's scale differs from the bands' by a constant, and on theirs that row is at 3.74 eV.

With the PAW file's arbitrary constant, the hole changes the energy by (-524.330) − (-832.720) = 308.390 eV, and the lowest empty level is at 3.295 eV. So on the scale with that constant, which isn't the photon's energy, the transitions begin at 311.685 eV. This site stands for Se1, Se4, Se9, Se12.

A hole in Se3's 1s shell, on a 2×2×2 mesh. The settings with the hole are below, and then the last cycles without it and with it.

```
ENCUT = 450
LREAL = Auto
NBANDS = 207
ISMEAR = 0
SIGMA = 0.03
METAGGA = R2SCAN
ICORELEVEL = 2
CLNT = 2
CLN = 1
CLL = 0
CLZ = 1
NELECT = 396.0

       N       E                     dE             d eps       ncg     rms          rms(c)
DAV:   7    -0.832719063646E+03   -0.68653E-04   -0.44503E-04  3144   0.642E-02    0.440E-02
DAV:   8    -0.832719060203E+03    0.34431E-05   -0.65457E-05  1968   0.285E-02
   1 F= -.83271906E+03 E0= -.83271906E+03  d E =-.467675E-32
the core state eigenenergies are
  37-  1s -12572.5077  2s  -1626.3451  2p  -1434.2521  3s   -218.5536  3p   -157.2422
       3d    -55.4642

       N       E                     dE             d eps       ncg     rms          rms(c)
DAV:  12    -0.524448282257E+03    0.72179E-04   -0.43258E-04  3256   0.620E-02    0.581E-02
DAV:  13    -0.524448269093E+03    0.13163E-04   -0.15404E-04  2208   0.399E-02
   1 F= -.52444827E+03 E0= -.52444827E+03  d E =-.407478E-17
```

The transitions use 752 bands on a 3×3×3 mesh, and are amplified 6e+06 times. These are VASP's rows round the strongest, with the energy in eV on its own scale and ε₂ along xx, yy and zz, cut of the off-diagonal columns, which aren't used:

```
  12507.231715568209      0.000209232766      0.003238658637      0.011360209051
  12507.256323972812      0.002552024582      0.039201487596      0.137125875413
  12507.280932377416      0.019584611785      0.298021374959      1.039219171072
  12507.305540782019      0.094501234979      1.424803093889      4.951688464570
  12507.330149186624      0.286985721284      4.288578205543     14.851429001427
  12507.354757591227      0.548835638204      8.133084383499     28.061658980868
  12507.379365995832      0.661086878032      9.721095826727     33.416214574287
  12507.403974400435      0.501397004214      7.321591714039     25.075423984705
  12507.428582805040      0.239268018758      3.472287655879     11.849776259775
  12507.453191209643      0.071756823893      1.035706466561      3.522594594542
  12507.477799614246      0.013504421672      0.194001183703      0.657753503807
  12507.502408018850      0.001592181227      0.022780008910      0.077012271775
  12507.527016423453      0.000117392897      0.001673687801      0.005643487314
```

In the strongest row the mean of xx, yy and zz is 14.6, so before any further broadening σ = 12507.4 eV × (14.6/6e+06) × 970 Å³/(ħc = 1973.3 eV Å) = 1.5 Mb, as 1 Å² is 100 Mb. The table's scale differs from the bands' by a constant, and on theirs that row is at 3.84 eV.

With the PAW file's arbitrary constant, the hole changes the energy by (-524.448) − (-832.719) = 308.271 eV, and the lowest empty level is at 3.438 eV. So on the scale with that constant, which isn't the photon's energy, the transitions begin at 311.709 eV. This site stands for Se2, Se3, Se6, Se7, Se10, Se11.

A hole in Se8's 1s shell, on a 2×2×2 mesh. The settings with the hole are below, and then the last cycles without it and with it.

```
ENCUT = 450
LREAL = Auto
NBANDS = 207
ISMEAR = 0
SIGMA = 0.03
METAGGA = R2SCAN
ICORELEVEL = 2
CLNT = 2
CLN = 1
CLL = 0
CLZ = 1
NELECT = 396.0

       N       E                     dE             d eps       ncg     rms          rms(c)
DAV:   7    -0.832719900823E+03   -0.70675E-04   -0.47128E-04  3216   0.661E-02    0.441E-02
DAV:   8    -0.832719896135E+03    0.46876E-05   -0.67580E-05  1968   0.287E-02
   1 F= -.83271990E+03 E0= -.83271990E+03  d E =-.249301E-32
the core state eigenenergies are
  37-  1s -12572.5454  2s  -1626.3795  2p  -1434.2878  3s   -218.5604  3p   -157.2486
       3d    -55.4697

       N       E                     dE             d eps       ncg     rms          rms(c)
DAV:  12    -0.524345511363E+03    0.69717E-04   -0.32391E-04  2952   0.567E-02    0.474E-02
DAV:  13    -0.524345505465E+03    0.58980E-05   -0.15802E-04  2264   0.390E-02
   1 F= -.52434551E+03 E0= -.52434551E+03  d E =-.980810E-17
```

The transitions use 752 bands on a 3×3×3 mesh, and are amplified 6e+06 times. These are VASP's rows round the strongest, with the energy in eV on its own scale and ε₂ along xx, yy and zz, cut of the off-diagonal columns, which aren't used:

```
  12507.151062623499      0.002068012559      0.013122619595      0.011351270174
  12507.175672342964      0.022759729841      0.142960985952      0.122673789648
  12507.200282062431      0.158613814436      0.985091095280      0.837548006760
  12507.224891781896      0.701402810963      4.304195928655      3.622992346939
  12507.249501501363      1.969412890565     11.940376225518      9.947226150965
  12507.274111220828      3.508114942747     21.025744822129     17.340532057377
  12507.298720940295      3.955607575535     23.461262679744     19.170585598983
  12507.323330659759      2.814366787738     16.541850208328     13.407483989051
  12507.347940379226      1.258965970985      7.344061269675      5.912361392569
  12507.372550098691      0.352823391087      2.045632161585      1.637933757738
  12507.397159818158      0.061743963763      0.356262982563      0.284062736732
  12507.421769537623      0.006728454438      0.038678084254      0.030742220113
  12507.446379257090      0.000455545503      0.002611140798      0.002070588175
```

In the strongest row the mean of xx, yy and zz is 15.5, so before any further broadening σ = 12507.3 eV × (15.5/6e+06) × 970 Å³/(ħc = 1973.3 eV Å) = 1.59 Mb, as 1 Å² is 100 Mb. The table's scale differs from the bands' by a constant, and on theirs that row is at 3.76 eV.

With the PAW file's arbitrary constant, the hole changes the energy by (-524.346) − (-832.720) = 308.374 eV, and the lowest empty level is at 3.317 eV. So on the scale with that constant, which isn't the photon's energy, the transitions begin at 311.691 eV. This site stands for Se5, Se8.

A hole in Sr2's 1s shell, on a 2×2×2 mesh. The settings with the hole are below, and then the last cycles without it and with it.

```
ENCUT = 450
LREAL = Auto
NBANDS = 207
ISMEAR = 0
SIGMA = 0.03
METAGGA = R2SCAN
ICORELEVEL = 2
CLNT = 3
CLN = 1
CLL = 0
CLZ = 1
NELECT = 396.0

       N       E                     dE             d eps       ncg     rms          rms(c)
DAV:   7    -0.837429950786E+03   -0.75584E-04   -0.68493E-04  3424   0.800E-02    0.613E-02
DAV:   8    -0.837429944252E+03    0.65340E-05   -0.10923E-04  2008   0.371E-02
   1 F= -.83742994E+03 E0= -.83742994E+03  d E =-.747933E-26
the core state eigenenergies are
  49-  1s -16010.4970  2s  -2177.3736  2p  -1938.5723  3s   -336.8156  3p   -258.4666
       3d   -128.7238

       N       E                     dE             d eps       ncg     rms          rms(c)
DAV:  33    -0.582009973269E+03    0.13909E-03   -0.41739E-05  2096   0.124E-02    0.760E-02
DAV:  34    -0.582009981789E+03   -0.85194E-05   -0.16473E-05  1920   0.928E-03
   1 F= -.58200998E+03 E0= -.58200998E+03  d E =-.117042E-25
```

The transitions use 752 bands on a 3×3×3 mesh, and are amplified 1e+07 times. These are VASP's rows round the strongest, with the energy in eV on its own scale and ε₂ along xx, yy and zz, cut of the off-diagonal columns, which aren't used:

```
  15946.334030635997      0.581324712199      0.192061868567      0.390565566979
  15946.358901222635      0.521611501845      0.166054846302      0.410258590537
  15946.383771809273      0.432133996919      0.164057352923      0.363135627164
  15946.408642395909      0.443136253235      0.205316452054      0.334770142579
  15946.433512982547      0.697068709050      0.286284860541      0.387202193534
  15946.458383569185      1.087317396184      0.359477442069      0.459198209532
  15946.483254155823      1.248723555737      0.368395321409      0.445109579716
  15946.508124742460      1.014597137027      0.307775477008      0.343117999769
  15946.532995329098      0.660820797601      0.247692343828      0.265257500065
  15946.557865915735      0.460297937955      0.260999834239      0.281826691043
  15946.582736502372      0.405152300891      0.360862254188      0.375232057826
  15946.607607089010      0.392179608501      0.496839843584      0.487212227761
  15946.632477675648      0.361230648432      0.569805408066      0.537678908235
```

In the strongest row the mean of xx, yy and zz is 0.687, so before any further broadening σ = 15946.5 eV × (0.687/1e+07) × 970 Å³/(ħc = 1973.3 eV Å) = 0.0539 Mb, as 1 Å² is 100 Mb. The table's scale differs from the bands' by a constant, and on theirs that row is at 12.41 eV.

With the PAW file's arbitrary constant, the hole changes the energy by (-582.010) − (-837.430) = 255.420 eV, and the lowest empty level is at 5.321 eV. So on the scale with that constant, which isn't the photon's energy, the transitions begin at 260.741 eV. This site stands for Sr1, Sr2.

A hole in Sr4's 1s shell, on a 2×2×2 mesh. The settings with the hole are below, and then the last cycles without it and with it.

```
ENCUT = 450
LREAL = Auto
NBANDS = 207
ISMEAR = 0
SIGMA = 0.03
METAGGA = R2SCAN
ICORELEVEL = 2
CLNT = 3
CLN = 1
CLL = 0
CLZ = 1
NELECT = 396.0

       N       E                     dE             d eps       ncg     rms          rms(c)
DAV:   7    -0.837429949562E+03   -0.64537E-04   -0.80807E-04  3776   0.886E-02    0.639E-02
DAV:   8    -0.837429943132E+03    0.64298E-05   -0.15709E-04  2280   0.432E-02
   1 F= -.83742994E+03 E0= -.83742994E+03  d E =-.317555E-11
the core state eigenenergies are
  49-  1s -16010.4808  2s  -2177.3571  2p  -1938.5559  3s   -336.7987  3p   -258.4497
       3d   -128.7069

       N       E                     dE             d eps       ncg     rms          rms(c)
DAV:  28    -0.582030076471E+03    0.12309E-02   -0.11276E-03  3088   0.612E-02    0.291E-01
DAV:  29    -0.582030018917E+03    0.57554E-04   -0.32392E-04  3080   0.399E-02
   1 F= -.58203002E+03 E0= -.58203002E+03  d E =-.150559E-21
```

The transitions use 752 bands on a 3×3×3 mesh, and are amplified 1e+07 times. These are VASP's rows round the strongest, with the energy in eV on its own scale and ε₂ along xx, yy and zz, cut of the off-diagonal columns, which aren't used:

```
  15947.956591483760      0.551109538434      0.673108492191      0.464459066951
  15947.981462932523      0.612964048167      0.688436940317      0.481987022446
  15948.006334381284      0.638553520436      0.630554254838      0.440269303734
  15948.031205830044      0.616582647958      0.546693540821      0.392038988950
  15948.056077278807      0.628430658270      0.565507790154      0.451002554766
  15948.080948727567      0.726482936596      0.666067533451      0.638000258607
  15948.105820176330      0.842483058094      0.688614443966      0.795469951155
  15948.130691625091      0.881515359397      0.601466362746      0.769835808121
  15948.155563073853      0.866025154715      0.532763105708      0.638109150536
  15948.180434522614      0.843055855376      0.531354002630      0.570654969004
  15948.205305971374      0.764151590922      0.518601572631      0.582439984422
  15948.230177420137      0.626974411718      0.458432345323      0.606647298394
  15948.255048868898      0.511573107270      0.374912193821      0.618198242031
```

In the strongest row the mean of xx, yy and zz is 0.776, so before any further broadening σ = 15948.1 eV × (0.776/1e+07) × 970 Å³/(ħc = 1973.3 eV Å) = 0.0608 Mb, as 1 Å² is 100 Mb. The table's scale differs from the bands' by a constant, and on theirs that row is at 14.03 eV.

With the PAW file's arbitrary constant, the hole changes the energy by (-582.030) − (-837.430) = 255.400 eV, and the lowest empty level is at 5.360 eV. So on the scale with that constant, which isn't the photon's energy, the transitions begin at 260.760 eV. This site stands for Sr3, Sr4.

A hole in Ba2's 1s shell, on a 2×2×2 mesh. The settings with the hole are below, and then the last cycles without it and with it.

```
ENCUT = 450
LREAL = Auto
NBANDS = 207
ISMEAR = 0
SIGMA = 0.03
METAGGA = R2SCAN
ICORELEVEL = 2
CLNT = 4
CLN = 1
CLL = 0
CLZ = 1
NELECT = 396.0

       N       E                     dE             d eps       ncg     rms          rms(c)
DAV:   7    -0.834148374142E+03   -0.49718E-04   -0.10471E-03  3184   0.101E-01    0.877E-02
DAV:   8    -0.834148382565E+03   -0.84232E-05   -0.15477E-04  2328   0.722E-02
   1 F= -.83414838E+03 E0= -.83414838E+03  d E =-.179242E-14
the core state eigenenergies are
  53-  1s -37376.0073  2s  -5928.4262  2p  -5321.8780  3s  -1255.6806  3p  -1060.0633
       3d   -776.3313  4s   -243.8030  4p   -180.0956  4d    -87.0700

       N       E                     dE             d eps       ncg     rms          rms(c)
DAV:  36    -0.261525230743E+03   -0.25406E-03   -0.13205E-03  4232   0.939E-02    0.103E+00
DAV:  37    -0.261525174317E+03    0.56426E-04   -0.75432E-05  1888   0.305E-02
   1 F= -.26152517E+03 E0= -.26152517E+03  d E =-.527993E-23
```

The transitions use 752 bands on a 3×3×3 mesh, and are amplified 5e+07 times. These are VASP's rows round the strongest, with the energy in eV on its own scale and ε₂ along xx, yy and zz, cut of the off-diagonal columns, which aren't used:

```
  37263.258311077938      0.118527328952      0.297042618320      0.393049712643
  37263.283131028271      0.138743396159      0.342062174180      0.431938003351
  37263.307950978597      0.203512816360      0.372240340959      0.409652850133
  37263.332770928930      0.317295430214      0.408647462807      0.402324088054
  37263.357590879263      0.440822841431      0.451664207813      0.481758970033
  37263.382410829596      0.525544780592      0.475031932748      0.597873218692
  37263.407230779922      0.585240074183      0.459847418359      0.649713806786
  37263.432050730255      0.654606726110      0.417278519645      0.612033483293
  37263.456870680588      0.684219127221      0.361277961565      0.533490464984
  37263.481690630921      0.619364744868      0.309610084297      0.471830116807
  37263.506510581246      0.516612522482      0.295639082497      0.463961627206
  37263.531330531579      0.432795137521      0.317190569326      0.496274211014
  37263.556150481912      0.346880491966      0.316055082524      0.500144013582
```

In the strongest row the mean of xx, yy and zz is 0.565, so before any further broadening σ = 37263.4 eV × (0.565/5e+07) × 970 Å³/(ħc = 1973.3 eV Å) = 0.0207 Mb, as 1 Å² is 100 Mb. The table's scale differs from the bands' by a constant, and on theirs that row is at 14.81 eV.

With the PAW file's arbitrary constant, the hole changes the energy by (-261.525) − (-834.148) = 572.623 eV, and the lowest empty level is at 2.362 eV. So on the scale with that constant, which isn't the photon's energy, the transitions begin at 574.985 eV. This site stands for Ba1, Ba2, Ba3, Ba4, Ba5, Ba6.

### Ba3Sr2PbSe6O18, polymorph F1, ordering F1-24

Within 0.02 Å its space group is P1, and its cell of 60 atoms has these vectors in Å, which fix x, y and z: a₁ = (8.6802, -0.0149, -0.0108); a₂ = (-1.5010, 10.5900, -0.0208); a₃ = (-0.4807, -3.3591, 10.5753). Each atom's number in VASP's tables for this cell (a supercell has its own), its site and its fractional coordinates are:

(This output is printed above, under “Field gradients at the nuclei of Ba3Sr2PbSe6O18, polymorph F1”.)

(This table is printed above, under “NMR shieldings of Ba3Sr2PbSe6O18, polymorph F1”.)

Its holes are made in a supercell of 60 atoms, in which a hole's images lie at least 8.7 Å away. The electron leaves the cell, whose charge a uniform background cancels.

With this electronic permittivity, from r²SCAN for independent particles, the images' energy is 0.547 eV.

```
  frequency dependent      REAL DIELECTRIC FUNCTION (independent particle, no local field effects) density-density
     E(ev)        X           Y           Z
  ------------------------------------------------
    0.000000    3.622346    3.773412    3.863051
```

Only the diagonal is shown and used.

A hole in O4's 1s shell, on a 2×2×2 mesh. The settings with the hole are below, and then the last cycles without it and with it.

(This output is printed above, under “Core-level photoemission of Ba3Sr2PbSe6O18, polymorph F1”.)

The transitions use 752 bands on a 3×3×3 mesh, and are amplified 10000 times. These are VASP's rows round the strongest, with the energy in eV on its own scale and ε₂ along xx, yy and zz, cut of the off-diagonal columns, which aren't used:

```
    519.408417460416      0.004551569084      0.077040331883      0.014799847887
    519.431077747520      0.026458026833      0.460215052305      0.087601849457
    519.453738034625      0.106845006248      1.924028382877      0.361950907423
    519.476398321729      0.301407073734      5.656537495473      1.049371746619
    519.499058608834      0.596741842072     11.724531438413      2.142254433330
    519.521718895938      0.831824399925     17.132495189253      3.083132881391
    519.544379183043      0.817204628310     17.602353928976      3.123770800870
    519.567039470147      0.565561381748     12.655835062081      2.219871064077
    519.589699757252      0.280784432046      6.335069260130      1.104006824819
    519.612360044356      0.136370879566      2.229797464139      0.405250002805
    519.635020331461      0.204612859828      0.692679397412      0.209359819314
    519.657680618565      0.542882907694      0.561637482791      0.387932470222
    519.680340905670      1.163512232551      0.934644692243      0.862334646540
```

In the strongest row the mean of xx, yy and zz is 7.18, so before any further broadening σ = 519.5 eV × (7.18/10000) × 971 Å³/(ħc = 1973.3 eV Å) = 18.4 Mb, as 1 Å² is 100 Mb. The table's scale differs from the bands' by a constant, and on theirs that row is at 4.84 eV.

With the PAW file's arbitrary constant, the hole changes the energy by (-962.014) − (-832.566) = -129.448 eV, and the lowest empty level is at 4.801 eV. So on the scale with that constant, which isn't the photon's energy, the transitions begin at -124.647 eV. This site stands for O3, O4, O15.

A hole in O9's 1s shell, on a 2×2×2 mesh. The settings with the hole are below, and then the last cycles without it and with it.

(This output is printed above, under “Core-level photoemission of Ba3Sr2PbSe6O18, polymorph F1”.)

The transitions use 752 bands on a 3×3×3 mesh, and are amplified 10000 times. These are VASP's rows round the strongest, with the energy in eV on its own scale and ε₂ along xx, yy and zz, cut of the off-diagonal columns, which aren't used:

```
    519.024571051557      0.000564403873      0.003638101106      0.017517469064
    519.047231898561      0.004394338493      0.028680030940      0.138051963775
    519.069892745565      0.023466326428      0.155482842995      0.747991319912
    519.092553592568      0.086363816422      0.582152447429      2.798373527805
    519.115214439572      0.219781160690      1.508840766596      7.246233588242
    519.137875286576      0.387141409998      2.706458659082     12.985823958291
    519.160536133580      0.471314762039      3.350679277459     16.063896834151
    519.183196980583      0.395104505145      2.850175339889     13.656078385953
    519.205857827587      0.226927780220      1.656818248388      7.935366736870
    519.228518674591      0.088812382440      0.654632671317      3.134915969032
    519.251179521595      0.023563325983      0.174959405405      0.837888014841
    519.273840368598      0.004219382156      0.031502228821      0.150895492939
    519.296501215602      0.000508091745      0.003809057266      0.018250978058
```

In the strongest row the mean of xx, yy and zz is 6.63, so before any further broadening σ = 519.2 eV × (6.63/10000) × 971 Å³/(ħc = 1973.3 eV Å) = 16.9 Mb, as 1 Å² is 100 Mb. The table's scale differs from the bands' by a constant, and on theirs that row is at 4.46 eV.

With the PAW file's arbitrary constant, the hole changes the energy by (-961.904) − (-832.562) = -129.342 eV, and the lowest empty level is at 4.436 eV. So on the scale with that constant, which isn't the photon's energy, the transitions begin at -124.905 eV. This site stands for O9, O14, O18, O35.

A hole in O20's 1s shell, on a 2×2×2 mesh. The settings with the hole are below, and then the last cycles without it and with it.

(This output is printed above, under “Core-level photoemission of Ba3Sr2PbSe6O18, polymorph F1”.)

The transitions use 752 bands on a 3×3×3 mesh, and are amplified 10000 times. These are VASP's rows round the strongest, with the energy in eV on its own scale and ε₂ along xx, yy and zz, cut of the off-diagonal columns, which aren't used:

```
    519.180972585331      0.001106639748      0.004308143494      0.027742230087
    519.203541123797      0.007658846514      0.029980323677      0.192944303884
    519.226109662263      0.036492012879      0.143993792165      0.926046372736
    519.248678200729      0.121416584364      0.484313071979      3.112147081521
    519.271246739195      0.286226001175      1.156901484492      7.427631096508
    519.293815277661      0.482881134293      1.979612811235     12.699065546713
    519.316383816127      0.583591493132      2.424276742782     15.540745266126
    519.338952354593      0.500968811619      2.103627306296     13.478433100035
    519.361520893058      0.301166510436      1.274687036010      8.164595068612
    519.384089431524      0.124945640013      0.531685332891      3.404926862695
    519.406657969990      0.035343276554      0.150922090888      0.966427582072
    519.429226508456      0.006757759609      0.028920354268      0.185186262547
    519.451795046922      0.000868419970      0.003721603668      0.023830781731
```

In the strongest row the mean of xx, yy and zz is 6.18, so before any further broadening σ = 519.3 eV × (6.18/10000) × 971 Å³/(ħc = 1973.3 eV Å) = 15.8 Mb, as 1 Å² is 100 Mb. The table's scale differs from the bands' by a constant, and on theirs that row is at 4.61 eV.

With the PAW file's arbitrary constant, the hole changes the energy by (-962.051) − (-832.564) = -129.487 eV, and the lowest empty level is at 4.589 eV. So on the scale with that constant, which isn't the photon's energy, the transitions begin at -124.898 eV. This site stands for O20.

A hole in O24's 1s shell, on a 2×2×2 mesh. The settings with the hole are below, and then the last cycles without it and with it.

(This output is printed above, under “Core-level photoemission of Ba3Sr2PbSe6O18, polymorph F1”.)

The transitions use 752 bands on a 3×3×3 mesh, and are amplified 10000 times. These are VASP's rows round the strongest, with the energy in eV on its own scale and ε₂ along xx, yy and zz, cut of the off-diagonal columns, which aren't used:

```
    519.429479112819      0.004780842021      0.024438108303      0.007076068376
    519.452084065910      0.030996003546      0.160832433532      0.046279947798
    519.474689019001      0.138714444833      0.739820195712      0.210195812371
    519.497293972092      0.435168413559      2.426860549384      0.674938930505
    519.519898925183      0.976462546584      5.799397798779      1.565153092657
    519.542503878274      1.599413601209     10.238924685059      2.668726254131
    519.565108831365      1.935340086539     13.341790317270      3.364688161974
    519.587713784456      1.724506751826     12.633525671004      3.105011457164
    519.610318737547      1.117386143459      8.519874233856      2.058967220528
    519.632923690638      0.547754011590      4.107215214427      0.987449033092
    519.655528643729      0.344641730870      1.819177936516      0.459697065298
    519.678133596820      0.595611425089      1.886312112309      0.540447019045
    519.700738549911      1.150389767721      3.269226868559      0.984605926503
```

In the strongest row the mean of xx, yy and zz is 6.21, so before any further broadening σ = 519.6 eV × (6.21/10000) × 971 Å³/(ħc = 1973.3 eV Å) = 15.9 Mb, as 1 Å² is 100 Mb. The table's scale differs from the bands' by a constant, and on theirs that row is at 4.86 eV.

With the PAW file's arbitrary constant, the hole changes the energy by (-962.090) − (-832.563) = -129.527 eV, and the lowest empty level is at 4.830 eV. So on the scale with that constant, which isn't the photon's energy, the transitions begin at -124.697 eV. This site stands for O2, O24, O34, O36.

A hole in O25's 1s shell, on a 2×2×2 mesh. The settings with the hole are below, and then the last cycles without it and with it.

(This output is printed above, under “Core-level photoemission of Ba3Sr2PbSe6O18, polymorph F1”.)

The transitions use 752 bands on a 3×3×3 mesh, and are amplified 10000 times. These are VASP's rows round the strongest, with the energy in eV on its own scale and ε₂ along xx, yy and zz, cut of the off-diagonal columns, which aren't used:

```
    519.009250960434      0.007288883714      0.000173078730      0.000173074107
    519.031924003211      0.073539667434      0.001783747553      0.001770099449
    519.054597045988      0.495389719676      0.012329399901      0.012123867660
    519.077270088765      2.231479646948      0.057266306043      0.055713550510
    519.099943131543      6.732992428778      0.179070550859      0.172102872721
    519.122616174320     13.633683384975      0.377620557042      0.358039958358
    519.145289217097     18.563545710858      0.537742263134      0.502463282481
    519.167962259874     17.028483402630      0.517525156620      0.476263476803
    519.190635302652     10.540918839359      0.336668928841      0.305113019162
    519.213308345429      4.408621526732      0.147971316271      0.132118601493
    519.235981388206      1.246604029546      0.043892016366      0.038644890351
    519.258654430983      0.238309208118      0.008773234441      0.007626614877
    519.281327473761      0.030777408590      0.001179535829      0.001013879032
```

In the strongest row the mean of xx, yy and zz is 6.53, so before any further broadening σ = 519.1 eV × (6.53/10000) × 971 Å³/(ħc = 1973.3 eV Å) = 16.7 Mb, as 1 Å² is 100 Mb. The table's scale differs from the bands' by a constant, and on theirs that row is at 4.44 eV.

With the PAW file's arbitrary constant, the hole changes the energy by (-961.985) − (-832.563) = -129.422 eV, and the lowest empty level is at 4.440 eV. So on the scale with that constant, which isn't the photon's energy, the transitions begin at -124.981 eV. This site stands for O25.

A hole in O26's 1s shell, on a 2×2×2 mesh. The settings with the hole are below, and then the last cycles without it and with it.

(This output is printed above, under “Core-level photoemission of Ba3Sr2PbSe6O18, polymorph F1”.)

The transitions use 752 bands on a 3×3×3 mesh, and are amplified 10000 times. These are VASP's rows round the strongest, with the energy in eV on its own scale and ε₂ along xx, yy and zz, cut of the off-diagonal columns, which aren't used:

```
    519.037279385953      0.123517553032      0.004795371178      0.000469066005
    519.059954604831      0.672285265266      0.025691232589      0.002613115438
    519.082629823708      2.537327981200      0.094597914488      0.010204849930
    519.105305042586      6.774050601419      0.243872793979      0.028497932367
    519.127980261463     13.025439734660      0.449094584325      0.057676668329
    519.150655480341     18.181720677108      0.599152821125      0.084586492381
    519.173330699218     18.301472900124      0.579590089511      0.088683226066
    519.196005918096     13.056868205816      0.401328722249      0.065175418857
    519.218681136973      6.473347034515      0.195064501156      0.032966574252
    519.241356355851      2.194109255492      0.065325456480      0.011321784121
    519.264031574728      0.502698024327      0.014864959919      0.002616843537
    519.286706793606      0.077304198972      0.002277559408      0.000404911684
    519.309382012483      0.007945841079      0.000233677017      0.000041815569
```

In the strongest row the mean of xx, yy and zz is 6.32, so before any further broadening σ = 519.2 eV × (6.32/10000) × 971 Å³/(ħc = 1973.3 eV Å) = 16.2 Mb, as 1 Å² is 100 Mb. The table's scale differs from the bands' by a constant, and on theirs that row is at 4.47 eV.

With the PAW file's arbitrary constant, the hole changes the energy by (-961.936) − (-832.563) = -129.373 eV, and the lowest empty level is at 4.432 eV. So on the scale with that constant, which isn't the photon's energy, the transitions begin at -124.941 eV. This site stands for O5, O6, O13, O22, O23, O26, O28, O29, O33.

A hole in O31's 1s shell, on a 2×2×2 mesh. The settings with the hole are below, and then the last cycles without it and with it.

(This output is printed above, under “Core-level photoemission of Ba3Sr2PbSe6O18, polymorph F1”.)

The transitions use 752 bands on a 3×3×3 mesh, and are amplified 10000 times. These are VASP's rows round the strongest, with the energy in eV on its own scale and ε₂ along xx, yy and zz, cut of the off-diagonal columns, which aren't used:

```
    519.090885480400      0.000994888417      0.001542925695      0.014930132864
    519.113463216759      0.008816032923      0.013693709069      0.132483439324
    519.136040953118      0.052082317793      0.081014460147      0.783661526839
    519.158618689477      0.205118674957      0.319485710315      3.089913179476
    519.181196425836      0.538513706435      0.839787883152      8.120753913437
    519.203774162195      0.942417739722      1.471291752637     14.225258316561
    519.226351898554      1.099318698085      1.717991127535     16.608072550650
    519.248929634912      0.854703905615      1.336959144247     12.922762602700
    519.271507371271      0.442892594228      0.693382820901      6.701172317792
    519.294085107630      0.152950545610      0.239645297552      2.315731828768
    519.316662843989      0.035200868566      0.055193692781      0.533274995586
    519.339240580348      0.005398661117      0.008470698514      0.081832117386
    519.361818316707      0.000551734995      0.000866250532      0.008367406575
```

In the strongest row the mean of xx, yy and zz is 6.48, so before any further broadening σ = 519.2 eV × (6.48/10000) × 971 Å³/(ħc = 1973.3 eV Å) = 16.5 Mb, as 1 Å² is 100 Mb. The table's scale differs from the bands' by a constant, and on theirs that row is at 4.52 eV.

With the PAW file's arbitrary constant, the hole changes the energy by (-961.977) − (-832.565) = -129.412 eV, and the lowest empty level is at 4.514 eV. So on the scale with that constant, which isn't the photon's energy, the transitions begin at -124.898 eV. This site stands for O10, O12, O16, O17, O21, O30, O31.

A hole in O32's 1s shell, on a 2×2×2 mesh. The settings with the hole are below, and then the last cycles without it and with it.

(This output is printed above, under “Core-level photoemission of Ba3Sr2PbSe6O18, polymorph F1”.)

The transitions use 752 bands on a 3×3×3 mesh, and are amplified 10000 times. These are VASP's rows round the strongest, with the energy in eV on its own scale and ε₂ along xx, yy and zz, cut of the off-diagonal columns, which aren't used:

```
    519.082508427287      0.000798846661      0.001766164733      0.020714674346
    519.105192806937      0.006812598932      0.015057826063      0.176908777899
    519.127877186587      0.038725580974      0.085573790539      1.007057243520
    519.150561566237      0.146709415524      0.324120140529      3.820561306040
    519.173245945888      0.370357838343      0.818062587153      9.658129384726
    519.195930325538      0.622886407755      1.375632105753     16.265540079002
    519.218614705188      0.697804980916      1.540873762109     18.245880219691
    519.241299084838      0.520603702214      1.149450678515     13.629808473850
    519.263983464489      0.258604605882      0.570925378775      6.778745454855
    519.286667844139      0.085512228711      0.188773282179      2.244137073151
    519.309352223789      0.018818754844      0.041541373209      0.494420844393
    519.332036603439      0.002755709986      0.006082874026      0.072477015011
    519.354720983090      0.000268452628      0.000592563966      0.007067590305
```

In the strongest row the mean of xx, yy and zz is 6.83, so before any further broadening σ = 519.2 eV × (6.83/10000) × 971 Å³/(ħc = 1973.3 eV Å) = 17.4 Mb, as 1 Å² is 100 Mb. The table's scale differs from the bands' by a constant, and on theirs that row is at 4.51 eV.

With the PAW file's arbitrary constant, the hole changes the energy by (-961.942) − (-832.565) = -129.377 eV, and the lowest empty level is at 4.501 eV. So on the scale with that constant, which isn't the photon's energy, the transitions begin at -124.877 eV. This site stands for O1, O7, O8, O11, O19, O27, O32.

A hole in Se5's 1s shell, on a 2×2×2 mesh. The settings with the hole are below, and then the last cycles without it and with it.

```
ENCUT = 450
LREAL = Auto
NBANDS = 207
ISMEAR = 0
SIGMA = 0.03
METAGGA = R2SCAN
ICORELEVEL = 2
CLNT = 2
CLN = 1
CLL = 0
CLZ = 1
NELECT = 396.0

       N       E                     dE             d eps       ncg     rms          rms(c)
DAV:   6    -0.832572269265E+03    0.93885E-04   -0.11425E-03  4248   0.103E-01    0.128E-01
DAV:   7    -0.832572320390E+03   -0.51125E-04   -0.55322E-04  3584   0.761E-02
   1 F= -.83257232E+03 E0= -.83257232E+03  d E =-.508317E-29
the core state eigenenergies are
  37-  1s -12572.4705  2s  -1626.3065  2p  -1434.2142  3s   -218.4994  3p   -157.1878
       3d    -55.4095

       N       E                     dE             d eps       ncg     rms          rms(c)
DAV:  12    -0.524238414467E+03    0.65563E-04   -0.30129E-04  2944   0.480E-02    0.528E-02
DAV:  13    -0.524238395162E+03    0.19305E-04   -0.15598E-04  2232   0.406E-02
   1 F= -.52423840E+03 E0= -.52423840E+03  d E =-.636043E-32
```

The transitions use 752 bands on a 3×3×3 mesh, and are amplified 6e+06 times. These are VASP's rows round the strongest, with the energy in eV on its own scale and ε₂ along xx, yy and zz, cut of the off-diagonal columns, which aren't used:

```
  12507.129995020801      0.000465156449      0.005676881350      0.007019286524
  12507.154604809784      0.005938101097      0.071549128104      0.087934962233
  12507.179214598767      0.047536944498      0.565207210153      0.690139521842
  12507.203824387751      0.238731493083      2.800567770151      3.396382147134
  12507.228434176734      0.752069381372      8.706791533179     10.486369789937
  12507.253043965717      1.485435483531     16.981542330002     20.313597766161
  12507.277653754700      1.837814989830     20.765248978262     24.678605429165
  12507.302263543685      1.422567003450     15.903816120457     18.787082562033
  12507.326873332668      0.687942148441      7.619137029045      8.951333280133
  12507.351483121651      0.207532772297      2.279868008729      2.665575400179
  12507.376092910634      0.038996626476      0.425445285775      0.495341849972
  12507.400702699617      0.004557806864      0.049436719418      0.057353615276
  12507.425312488600      0.000330909010      0.003571981697      0.004131598563
```

In the strongest row the mean of xx, yy and zz is 15.8, so before any further broadening σ = 12507.3 eV × (15.8/6e+06) × 971 Å³/(ħc = 1973.3 eV Å) = 1.62 Mb, as 1 Å² is 100 Mb. The table's scale differs from the bands' by a constant, and on theirs that row is at 3.74 eV.

With the PAW file's arbitrary constant, the hole changes the energy by (-524.238) − (-832.572) = 308.334 eV, and the lowest empty level is at 3.328 eV. So on the scale with that constant, which isn't the photon's energy, the transitions begin at 311.662 eV. This site stands for Se3, Se5.

A hole in Se7's 1s shell, on a 2×2×2 mesh. The settings with the hole are below, and then the last cycles without it and with it.

```
ENCUT = 450
LREAL = Auto
NBANDS = 207
ISMEAR = 0
SIGMA = 0.03
METAGGA = R2SCAN
ICORELEVEL = 2
CLNT = 2
CLN = 1
CLL = 0
CLZ = 1
NELECT = 396.0

       N       E                     dE             d eps       ncg     rms          rms(c)
DAV:   6    -0.832571331475E+03    0.94252E-04   -0.11269E-03  4256   0.103E-01    0.127E-01
DAV:   7    -0.832571382546E+03   -0.51071E-04   -0.54172E-04  3552   0.754E-02
   1 F= -.83257138E+03 E0= -.83257138E+03  d E =-.611534E-29
the core state eigenenergies are
  37-  1s -12572.6118  2s  -1626.4480  2p  -1434.3553  3s   -218.6509  3p   -157.3394
       3d    -55.5611

       N       E                     dE             d eps       ncg     rms          rms(c)
DAV:  12    -0.524173057676E+03    0.10836E-03   -0.41164E-04  3064   0.553E-02    0.724E-02
DAV:  13    -0.524173048087E+03    0.95892E-05   -0.30187E-04  2944   0.474E-02
   1 F= -.52417305E+03 E0= -.52417305E+03  d E =-.633641E-14
```

The transitions use 752 bands on a 3×3×3 mesh, and are amplified 6e+06 times. These are VASP's rows round the strongest, with the energy in eV on its own scale and ε₂ along xx, yy and zz, cut of the off-diagonal columns, which aren't used:

```
  12507.217114173702      0.001345946302      0.008015174461      0.010413010359
  12507.241720360367      0.015907799287      0.094149481831      0.122182734863
  12507.266326547031      0.117605828319      0.691863331974      0.896845155396
  12507.290932733697      0.543770564322      3.180405135878      4.117843723843
  12507.315538920362      1.571888240735      9.142846882128     11.823696812993
  12507.340145107028      2.839392300325     16.429194924400     21.221497310340
  12507.364751293693      3.202913974902     18.442476254516     23.794645661019
  12507.389357480359      2.254518285860     12.923206402134     16.655239018121
  12507.413963667024      0.989446922230      5.648234858125      7.271782182669
  12507.438569853690      0.270512077676      1.538397648327      1.978683418896
  12507.463176040355      0.046031759324      0.260886899939      0.335254948910
  12507.487782227021      0.004871167732      0.027522131367      0.035339297592
  12507.512388413686      0.000320298838      0.001804633773      0.002315561553
```

In the strongest row the mean of xx, yy and zz is 15.1, so before any further broadening σ = 12507.4 eV × (15.1/6e+06) × 971 Å³/(ħc = 1973.3 eV Å) = 1.55 Mb, as 1 Å² is 100 Mb. The table's scale differs from the bands' by a constant, and on theirs that row is at 3.82 eV.

With the PAW file's arbitrary constant, the hole changes the energy by (-524.173) − (-832.571) = 308.398 eV, and the lowest empty level is at 3.259 eV. So on the scale with that constant, which isn't the photon's energy, the transitions begin at 311.657 eV. This site stands for Se2, Se6, Se7, Se10, Se11, Se12.

A hole in Se8's 1s shell, on a 2×2×2 mesh. The settings with the hole are below, and then the last cycles without it and with it.

```
ENCUT = 450
LREAL = Auto
NBANDS = 207
ISMEAR = 0
SIGMA = 0.03
METAGGA = R2SCAN
ICORELEVEL = 2
CLNT = 2
CLN = 1
CLL = 0
CLZ = 1
NELECT = 396.0

       N       E                     dE             d eps       ncg     rms          rms(c)
DAV:   6    -0.832572186839E+03    0.95188E-04   -0.11210E-03  4256   0.102E-01    0.130E-01
DAV:   7    -0.832572237961E+03   -0.51123E-04   -0.55649E-04  3544   0.768E-02
   1 F= -.83257224E+03 E0= -.83257224E+03  d E =-.544065E-29
the core state eigenenergies are
  37-  1s -12572.5319  2s  -1626.3666  2p  -1434.2746  3s   -218.5539  3p   -157.2421
       3d    -55.4634

       N       E                     dE             d eps       ncg     rms          rms(c)
DAV:  12    -0.524254223594E+03    0.85434E-04   -0.41403E-04  3040   0.585E-02    0.671E-02
DAV:  13    -0.524254202034E+03    0.21559E-04   -0.16306E-04  2224   0.406E-02
   1 F= -.52425420E+03 E0= -.52425420E+03  d E =-.133224E-13
```

The transitions use 752 bands on a 3×3×3 mesh, and are amplified 6e+06 times. These are VASP's rows round the strongest, with the energy in eV on its own scale and ε₂ along xx, yy and zz, cut of the off-diagonal columns, which aren't used:

```
  12507.145002745488      0.800214273645      0.429930220910      0.963783105865
  12507.169606551668      0.130767803907      0.103376052873      0.193210544643
  12507.194210357848      0.054366326858      0.329824030758      0.381713657142
  12507.218814164029      0.241412673572      1.825687375612      2.047598706624
  12507.243417970209      0.870213113830      6.505726733889      7.205863552180
  12507.268021776390      1.984247452269     14.632982215742     16.012632640042
  12507.292625582570      2.849605168195     20.751028632772     22.446565132089
  12507.317229388749      2.572779747024     18.524589188945     19.824643528916
  12507.341833194931      1.457358197464     10.390183198511     11.012077792462
  12507.366437001110      0.516854859577      3.653844410607      3.839338903941
  12507.391040807292      0.114535490483      0.803926559810      0.838386278628
  12507.415644613471      0.015830220460      0.110449626973      0.114429802175
  12507.440248419651      0.001362411742      0.009458473280      0.009743621054
```

In the strongest row the mean of xx, yy and zz is 15.3, so before any further broadening σ = 12507.3 eV × (15.3/6e+06) × 971 Å³/(ħc = 1973.3 eV Å) = 1.57 Mb, as 1 Å² is 100 Mb. The table's scale differs from the bands' by a constant, and on theirs that row is at 3.75 eV.

With the PAW file's arbitrary constant, the hole changes the energy by (-524.254) − (-832.572) = 308.318 eV, and the lowest empty level is at 3.481 eV. So on the scale with that constant, which isn't the photon's energy, the transitions begin at 311.799 eV. This site stands for Se1, Se4, Se8, Se9.

The K edge of Sr1 gave nothing, since the electrons didn't settle.

A hole in Sr2's 1s shell, on a 2×2×2 mesh. The settings with the hole are below, and then the last cycles without it and with it.

```
ENCUT = 450
LREAL = Auto
NBANDS = 207
ISMEAR = 0
SIGMA = 0.03
METAGGA = R2SCAN
ICORELEVEL = 2
CLNT = 3
CLN = 1
CLL = 0
CLZ = 1
NELECT = 396.0

       N       E                     dE             d eps       ncg     rms          rms(c)
DAV:   7    -0.837281027341E+03   -0.38159E-04   -0.79540E-04  3912   0.929E-02    0.649E-02
DAV:   8    -0.837281017586E+03    0.97550E-05   -0.21266E-04  2488   0.500E-02
   1 F= -.83728102E+03 E0= -.83728102E+03  d E =-.917337E-28
the core state eigenenergies are
  49-  1s -16010.5308  2s  -2177.4055  2p  -1938.6046  3s   -336.8435  3p   -258.4945
       3d   -128.7517

       N       E                     dE             d eps       ncg     rms          rms(c)
DAV:  32    -0.581829706168E+03    0.27383E-03   -0.67563E-05  2144   0.125E-02    0.146E-02
DAV:  33    -0.581829676380E+03    0.29789E-04   -0.13688E-05  1944   0.798E-03
   1 F= -.58182968E+03 E0= -.58182968E+03  d E =-.821789E-23
```

The transitions use 752 bands on a 3×3×3 mesh, and are amplified 1e+07 times. These are VASP's rows round the strongest, with the energy in eV on its own scale and ε₂ along xx, yy and zz, cut of the off-diagonal columns, which aren't used:

```
  15948.064808961559      0.279900914154      0.473203410975      0.634159322178
  15948.089679390952      0.343645406786      0.393173437243      0.545874563887
  15948.114549820348      0.466974753857      0.391575067772      0.495245702995
  15948.139420249743      0.631200486929      0.455702641202      0.488158662875
  15948.164290679139      0.771982851200      0.526781638361      0.514874727821
  15948.189161108534      0.825781769884      0.576965199939      0.538648458117
  15948.214031537929      0.824391948242      0.589459237425      0.540252114793
  15948.238901967325      0.822488173965      0.549559480338      0.548499737816
  15948.263772396718      0.773420179250      0.482918332152      0.589357039375
  15948.288642826114      0.635375563932      0.423616265854      0.635256976193
  15948.313513255509      0.482341164718      0.378529280790      0.626312639593
  15948.338383684904      0.383430668924      0.327523329077      0.536143920511
  15948.363254114300      0.340854975247      0.261123983615      0.435476765756
```

In the strongest row the mean of xx, yy and zz is 0.651, so before any further broadening σ = 15948.2 eV × (0.651/1e+07) × 971 Å³/(ħc = 1973.3 eV Å) = 0.0511 Mb, as 1 Å² is 100 Mb. The table's scale differs from the bands' by a constant, and on theirs that row is at 14.14 eV.

With the PAW file's arbitrary constant, the hole changes the energy by (-581.830) − (-837.281) = 255.451 eV, and the lowest empty level is at 5.362 eV. So on the scale with that constant, which isn't the photon's energy, the transitions begin at 260.813 eV. This site stands for Sr2, Sr3.

A hole in Sr4's 1s shell, on a 2×2×2 mesh. The settings with the hole are below, and then the last cycles without it and with it.

```
ENCUT = 450
LREAL = Auto
NBANDS = 207
ISMEAR = 0
SIGMA = 0.03
METAGGA = R2SCAN
ICORELEVEL = 2
CLNT = 3
CLN = 1
CLL = 0
CLZ = 1
NELECT = 396.0

       N       E                     dE             d eps       ncg     rms          rms(c)
DAV:   7    -0.837281976110E+03   -0.32412E-04   -0.87608E-04  4080   0.988E-02    0.676E-02
DAV:   8    -0.837281965466E+03    0.10644E-04   -0.25505E-04  2632   0.535E-02
   1 F= -.83728197E+03 E0= -.83728197E+03  d E =-.361160E-29
the core state eigenenergies are
  49-  1s -16010.5595  2s  -2177.4347  2p  -1938.6337  3s   -336.8742  3p   -258.5252
       3d   -128.7824

       N       E                     dE             d eps       ncg     rms          rms(c)
DAV:  31    -0.581793495089E+03   -0.79167E-04   -0.26906E-05  2024   0.119E-02    0.524E-02
DAV:  32    -0.581793506255E+03   -0.11166E-04   -0.98042E-06  1856   0.849E-03
   1 F= -.58179351E+03 E0= -.58179351E+03  d E =-.178156E-25
```

The transitions use 752 bands on a 3×3×3 mesh, and are amplified 1e+07 times. These are VASP's rows round the strongest, with the energy in eV on its own scale and ε₂ along xx, yy and zz, cut of the off-diagonal columns, which aren't used:

```
  15946.441970963908      0.651613700597      0.356033706168      0.529161038573
  15946.466842451977      0.619403426656      0.374004072838      0.514207679276
  15946.491713940048      0.577686042748      0.435385968875      0.517681154215
  15946.516585428117      0.515206719008      0.494442892429      0.522546996794
  15946.541456916186      0.505824667291      0.553312152577      0.566690875468
  15946.566328404257      0.576853610316      0.596439471173      0.675181576493
  15946.591199892326      0.648581856796      0.597661511150      0.792420306125
  15946.616071380395      0.629814802665      0.558453858143      0.813050491528
  15946.640942868466      0.509045730486      0.505034508765      0.736106123973
  15946.665814356535      0.369600895906      0.477932110963      0.646456031440
  15946.690685844604      0.301711615681      0.472426281363      0.571616553136
  15946.715557332675      0.320492005733      0.449935481118      0.491047646084
  15946.740428820744      0.404199808599      0.419555394477      0.430049446577
```

In the strongest row the mean of xx, yy and zz is 0.68, so before any further broadening σ = 15946.6 eV × (0.68/1e+07) × 971 Å³/(ħc = 1973.3 eV Å) = 0.0533 Mb, as 1 Å² is 100 Mb. The table's scale differs from the bands' by a constant, and on theirs that row is at 12.52 eV.

With the PAW file's arbitrary constant, the hole changes the energy by (-581.794) − (-837.282) = 255.488 eV, and the lowest empty level is at 5.306 eV. So on the scale with that constant, which isn't the photon's energy, the transitions begin at 260.794 eV. This site stands for Sr1, Sr4.

A hole in Ba1's 1s shell, on a 2×2×2 mesh. The settings with the hole are below, and then the last cycles without it and with it.

```
ENCUT = 450
LREAL = Auto
NBANDS = 207
ISMEAR = 0
SIGMA = 0.03
METAGGA = R2SCAN
ICORELEVEL = 2
CLNT = 4
CLN = 1
CLL = 0
CLZ = 1
NELECT = 396.0

       N       E                     dE             d eps       ncg     rms          rms(c)
DAV:   7    -0.834012115227E+03   -0.21829E-04   -0.84887E-04  3144   0.935E-02    0.841E-02
DAV:   8    -0.834012109077E+03    0.61497E-05   -0.13147E-04  2184   0.770E-02
   1 F= -.83401211E+03 E0= -.83401211E+03  d E =-.274624E-17
the core state eigenenergies are
  53-  1s -37375.8101  2s  -5928.2319  2p  -5321.6832  3s  -1255.4918  3p  -1059.8745
       3d   -776.1418  4s   -243.6243  4p   -179.9180  4d    -86.8947

       N       E                     dE             d eps       ncg     rms          rms(c)
DAV:  27    -0.261573292970E+03    0.51217E-04   -0.85958E-04  4136   0.972E-02    0.176E-01
DAV:  28    -0.261573330877E+03   -0.37907E-04   -0.25676E-04  2736   0.465E-02
   1 F= -.26157333E+03 E0= -.26157333E+03  d E =-.323671E-11
```

The transitions use 752 bands on a 3×3×3 mesh, and are amplified 5e+07 times. These are VASP's rows round the strongest, with the energy in eV on its own scale and ε₂ along xx, yy and zz, cut of the off-diagonal columns, which aren't used:

```
  37262.733546977070      0.361403317774      0.354773207593      0.188656090295
  37262.758366574359      0.412206290215      0.358868878843      0.221890419503
  37262.783186171640      0.423707244196      0.370797962885      0.221995423121
  37262.808005768929      0.424134653551      0.386761666943      0.204461561822
  37262.832825366218      0.467606923579      0.397342530217      0.213591284245
  37262.857644963500      0.541419345943      0.402555051581      0.255404859631
  37262.882464560789      0.556896212525      0.404743073350      0.299465499834
  37262.907284158078      0.467535031762      0.386305446022      0.331039108456
  37262.932103755367      0.340641231537      0.339877723533      0.362279971102
  37262.956923352649      0.259629216897      0.297406750593      0.393504042037
  37262.981742949938      0.240383687887      0.291721811361      0.389818780490
  37263.006562547227      0.262017705307      0.325494806573      0.334197779680
  37263.031382144516      0.292416196314      0.375694318012      0.278936644845
```

In the strongest row the mean of xx, yy and zz is 0.42, so before any further broadening σ = 37262.9 eV × (0.42/5e+07) × 971 Å³/(ħc = 1973.3 eV Å) = 0.0154 Mb, as 1 Å² is 100 Mb. The table's scale differs from the bands' by a constant, and on theirs that row is at 14.29 eV.

With the PAW file's arbitrary constant, the hole changes the energy by (-261.573) − (-834.012) = 572.439 eV, and the lowest empty level is at 2.454 eV. So on the scale with that constant, which isn't the photon's energy, the transitions begin at 574.893 eV. This site stands for Ba1, Ba2, Ba3, Ba4, Ba5, Ba6.

The K edge of Ba4 gave nothing, since it stopped with an error.

### BaSeO3, a competing phase

Within 0.02 Å its space group is Pnma, and its cell of 20 atoms has these vectors in Å, which fix x, y and z: a₁ = (0.0000, 0.0000, -4.6883); a₂ = (0.0000, -5.6241, 0.0000); a₃ = (-12.9917, 0.0000, 0.0000). Each atom's number in VASP's tables for this cell (a supercell has its own), its site and its fractional coordinates are:

(This output is printed above, under “NMR shieldings of Ba3Sr2PbSe6O18, polymorph F1”.)

(This table is printed above, under “NMR shieldings of Ba3Sr2PbSe6O18, polymorph F1”.)

Its holes are made in a supercell of 80 atoms, in which a hole's images lie at least 10.9 Å away. The electron leaves the cell, whose charge a uniform background cancels.

With this electronic permittivity, from r²SCAN for independent particles, the images' energy is 0.507 eV.

(This output is printed above, under “Core-level photoemission of Ba3Sr2PbSe6O18, polymorph F1”.)

A hole in O2's 1s shell, on a 2×2×2 mesh. The settings with the hole are below, and then the last cycles without it and with it.

(This output is printed above, under “Core-level photoemission of Ba3Sr2PbSe6O18, polymorph F1”.)

The transitions use 1040 bands on a 3×3×2 mesh, and are amplified 10000 times. These are VASP's rows round the strongest, with the energy in eV on its own scale and ε₂ along xx, yy and zz, cut of the off-diagonal columns, which aren't used:

```
    518.909449666028      0.000015926673      0.000009264426      0.047524357001
    518.930571018053      0.000102196003      0.000058773606      0.305590088583
    518.951692370077      0.000460615603      0.000261900435      1.380070694199
    518.972813722102      0.001458217859      0.000819776997      4.377068114790
    518.993935074127      0.003242332601      0.001802456978      9.748911180055
    519.015056426152      0.005062982480      0.002783787982     15.246900180851
    519.036177778177      0.005551653048      0.003019885242     16.742229030849
    519.057299130202      0.004274159821      0.002300900565     12.906185705833
    519.078420482227      0.002310100066      0.001231174856      6.983551049130
    519.099541834252      0.000876387942      0.000462744745      2.652069281782
    519.120663186277      0.000233333956      0.000125968172      0.706735256319
    519.141784538302      0.000043592560      0.000096051965      0.132136977920
    519.162905890326      0.000005725379      0.000966286852      0.017335516240
```

In the strongest row the mean of xx, yy and zz is 5.58, so before any further broadening σ = 519.0 eV × (5.58/10000) × 1370 Å³/(ħc = 1973.3 eV Å) = 20.1 Mb, as 1 Å² is 100 Mb. The table's scale differs from the bands' by a constant, and on theirs that row is at 4.33 eV.

With the PAW file's arbitrary constant, the hole changes the energy by (-1232.112) − (-1103.004) = -129.108 eV, and the lowest empty level is at 4.322 eV. So on the scale with that constant, which isn't the photon's energy, the transitions begin at -124.786 eV. This site stands for O1, O2.

A hole in Se1's 1s shell, on a 2×2×2 mesh. The settings with the hole are below, and then the last cycles without it and with it.

```
ENCUT = 450
LREAL = Auto
NBANDS = 284
ISMEAR = 0
SIGMA = 0.03
METAGGA = R2SCAN
ICORELEVEL = 2
CLNT = 2
CLN = 1
CLL = 0
CLZ = 1
NELECT = 544.0

       N       E                     dE             d eps       ncg     rms          rms(c)
DAV:   6    -0.110301218346E+04   -0.16051E-03   -0.79588E-04  3520   0.620E-02    0.930E-02
DAV:   7    -0.110301221140E+04   -0.27935E-04   -0.87038E-05  1920   0.271E-02
   1 F= -.11030122E+04 E0= -.11030122E+04  d E =-.101695E-16
the core state eigenenergies are
  49-  1s -12572.8016  2s  -1626.6359  2p  -1434.5434  3s   -218.8372  3p   -157.5256
       3d    -55.7469

       N       E                     dE             d eps       ncg     rms          rms(c)
DAV:  13    -0.794290328253E+03    0.18265E-03   -0.51269E-04  3256   0.779E-02    0.306E-02
DAV:  14    -0.794290305604E+03    0.22649E-04   -0.31792E-04  2760   0.455E-02
   1 F= -.79429031E+03 E0= -.79429031E+03  d E =-.828418E-26
```

The transitions use 1040 bands on a 3×3×2 mesh, and are amplified 6e+06 times. These are VASP's rows round the strongest, with the energy in eV on its own scale and ε₂ along xx, yy and zz, cut of the off-diagonal columns, which aren't used:

```
  12506.611087408499      0.000729249370      0.764042765881      0.001430576347
  12506.635520618449      0.011258016723      0.093511850612      0.022554376787
  12506.659953828399      0.113321268108      0.007172667535      0.227254720581
  12506.684387038349      0.713486062714      0.000467971279      1.432180369942
  12506.708820248299      2.808179799859      0.000543074003      5.642599582195
  12506.733253458249      6.906624073209      0.001399956113     13.892633568509
  12506.757686668199     10.610152047063      0.002281750985     21.365736456038
  12506.782119878149     10.176293550724      0.002308029786     20.514822357473
  12506.806553088099      6.090576802308      0.001448680288     12.291788671745
  12506.830986298051      2.273601015029      0.000564232110      4.593455666581
  12506.855419508001      0.529110703531      0.000136362098      1.070102083950
  12506.879852717952      0.076727707301      0.000020449218      0.155333446212
  12506.904285927902      0.006930089579      0.000001902845      0.014043116475
```

In the strongest row the mean of xx, yy and zz is 10.7, so before any further broadening σ = 12506.8 eV × (10.7/6e+06) × 1370 Å³/(ħc = 1973.3 eV Å) = 1.54 Mb, as 1 Å² is 100 Mb. The table's scale differs from the bands' by a constant, and on theirs that row is at 3.22 eV.

With the PAW file's arbitrary constant, the hole changes the energy by (-794.290) − (-1103.012) = 308.722 eV, and the lowest empty level is at 2.969 eV. So on the scale with that constant, which isn't the photon's energy, the transitions begin at 311.691 eV. This site stands for Se1.

A hole in Ba1's 1s shell, on a 2×2×2 mesh. The settings with the hole are below, and then the last cycles without it and with it.

```
ENCUT = 450
LREAL = Auto
NBANDS = 284
ISMEAR = 0
SIGMA = 0.03
METAGGA = R2SCAN
ICORELEVEL = 2
CLNT = 3
CLN = 1
CLL = 0
CLZ = 1
NELECT = 544.0

       N       E                     dE             d eps       ncg     rms          rms(c)
DAV:   6    -0.110443674264E+04   -0.13403E-03   -0.13738E-03  4800   0.109E-01    0.906E-02
DAV:   7    -0.110443677587E+04   -0.33227E-04   -0.96665E-05  1912   0.323E-02
   1 F= -.11044368E+04 E0= -.11044368E+04  d E =-.219673E-16
the core state eigenenergies are
  65-  1s -37376.3698  2s  -5928.7877  2p  -5322.2397  3s  -1256.0395  3p  -1060.4222
       3d   -776.6905  4s   -244.1571  4p   -180.4492  4d    -87.4226

       N       E                     dE             d eps       ncg     rms          rms(c)
DAV:  42    -0.531409611281E+03   -0.29762E-02   -0.92124E-05  2096   0.406E-02    0.120E+00
DAV:  43    -0.531409588370E+03    0.22911E-04   -0.54063E-05  1944   0.218E-02
   1 F= -.53140959E+03 E0= -.53140959E+03  d E =-.208785E-23
```

The transitions use 1040 bands on a 3×3×2 mesh, and are amplified 5e+07 times. These are VASP's rows round the strongest, with the energy in eV on its own scale and ε₂ along xx, yy and zz, cut of the off-diagonal columns, which aren't used:

```
  37262.685499714556      0.408123300955      0.262340306050      0.199822932778
  37262.710313227952      0.499110389185      0.219939514781      0.222761264724
  37262.735126741347      0.560136132461      0.192716808878      0.260779348825
  37262.759940254742      0.528271146835      0.224582909375      0.249850758126
  37262.784753768137      0.462777282908      0.331690159541      0.194589952637
  37262.809567281533      0.479346013080      0.467440780543      0.152996450156
  37262.834380794920      0.532310364953      0.531388969087      0.133175763614
  37262.859194308316      0.513161424102      0.491694456757      0.118590184012
  37262.884007821711      0.465082333713      0.422283847529      0.134000902515
  37262.908821335106      0.440049410056      0.375685790261      0.188826303694
  37262.933634848501      0.375614808655      0.312989317760      0.228469034819
  37262.958448361896      0.258854815271      0.217484489041      0.215269661756
  37262.983261875284      0.167558235820      0.148597637761      0.174011342078
```

In the strongest row the mean of xx, yy and zz is 0.399, so before any further broadening σ = 37262.8 eV × (0.399/5e+07) × 1370 Å³/(ħc = 1973.3 eV Å) = 0.0206 Mb, as 1 Å² is 100 Mb. The table's scale differs from the bands' by a constant, and on theirs that row is at 14.24 eV.

With the PAW file's arbitrary constant, the hole changes the energy by (-531.410) − (-1104.437) = 573.027 eV, and the lowest empty level is at 2.438 eV. So on the scale with that constant, which isn't the photon's energy, the transitions begin at 575.465 eV. This site stands for Ba1.

### SrSeO3, a competing phase

Within 0.02 Å its space group is P21/m, and its cell of 10 atoms has these vectors in Å, which fix x, y and z: a₁ = (4.4522, 0.0000, 0.0094); a₂ = (0.0000, 5.4410, 0.0000); a₃ = (-1.8959, 0.0000, 6.1930). Each atom's number in VASP's tables for this cell (a supercell has its own), its site and its fractional coordinates are:

(This output is printed above, under “NMR shieldings of Ba3Sr2PbSe6O18, polymorph F1”.)

(This table is printed above, under “NMR shieldings of Ba3Sr2PbSe6O18, polymorph F1”.)

Its holes are made in a supercell of 40 atoms, in which a hole's images lie at least 8.6 Å away. The electron leaves the cell, whose charge a uniform background cancels.

With this electronic permittivity, from r²SCAN for independent particles, the images' energy is 0.677 eV.

(This output is printed above, under “Core-level photoemission of Ba3Sr2PbSe6O18, polymorph F1”.)

A hole in O2's 1s shell, on a 2×2×2 mesh. The settings with the hole are below, and then the last cycles without it and with it.

(This output is printed above, under “Core-level photoemission of Ba3Sr2PbSe6O18, polymorph F1”.)

The transitions use 480 bands on a 3×3×3 mesh, and are amplified 10000 times. These are VASP's rows round the strongest, with the energy in eV on its own scale and ε₂ along xx, yy and zz, cut of the off-diagonal columns, which aren't used:

```
    519.911930272792      1.852158356324      0.153694298396      0.000503482007
    519.934538316089      3.263173203665      0.323526553096      0.000659916658
    519.957146359385      6.272039917135      0.736565616952      0.000780958207
    519.979754402682     11.983513212751      1.534781304727      0.001108311304
    520.002362445978     18.561487826085      2.584801876929      0.001736671453
    520.024970489275     21.934155901589      3.614672358358      0.002433214578
    520.047578532571     20.983332744572      4.598987837922      0.002988058019
    520.070186575868     18.362288229063      5.544134370505      0.003371698147
    520.092794619164     15.576620508163      5.986487361555      0.003371332072
    520.115402662461     11.708242567212      5.310389482374      0.002691172761
    520.138010705757      6.892563613504      3.640128574459      0.001577623882
    520.160618749054      2.957766218604      1.863380331081      0.000651046001
    520.183226792350      0.896605756115      0.697449329724      0.000185747777
```

In the strongest row the mean of xx, yy and zz is 8.53, so before any further broadening σ = 520.0 eV × (8.53/10000) × 600 Å³/(ħc = 1973.3 eV Å) = 13.5 Mb, as 1 Å² is 100 Mb. The table's scale differs from the bands' by a constant, and on theirs that row is at 5.34 eV.

With the PAW file's arbitrary constant, the hole changes the energy by (-590.887) − (-461.162) = -129.725 eV, and the lowest empty level is at 5.228 eV. So on the scale with that constant, which isn't the photon's energy, the transitions begin at -124.497 eV. This site stands for O1, O2.

A hole in Se1's 1s shell, on a 2×2×2 mesh. The settings with the hole are below, and then the last cycles without it and with it.

```
ENCUT = 450
LREAL = Auto
NBANDS = 144
ISMEAR = 0
SIGMA = 0.03
METAGGA = R2SCAN
ICORELEVEL = 2
CLNT = 2
CLN = 1
CLL = 0
CLZ = 1
NELECT = 272.0

       N       E                     dE             d eps       ncg     rms          rms(c)
DAV:   6    -0.461171067676E+03    0.46473E-04   -0.94436E-04  1792   0.963E-02    0.649E-02
DAV:   7    -0.461171101316E+03   -0.33640E-04   -0.22485E-04  1592   0.457E-02
   1 F= -.46117110E+03 E0= -.46117110E+03  d E =-.371387E-27
the core state eigenenergies are
  25-  1s -12572.3381  2s  -1626.1787  2p  -1434.0855  3s   -218.3891  3p   -157.0780
       3d    -55.3009

       N       E                     dE             d eps       ncg     rms          rms(c)
DAV:  10    -0.153095131560E+03   -0.16606E-04   -0.71946E-04  2048   0.861E-02    0.568E-02
DAV:  11    -0.153095109254E+03    0.22306E-04   -0.25783E-04  1632   0.551E-02
   1 F= -.15309511E+03 E0= -.15309511E+03  d E =-.309611E-24
```

The transitions use 480 bands on a 3×3×3 mesh, and are amplified 6e+06 times. These are VASP's rows round the strongest, with the energy in eV on its own scale and ε₂ along xx, yy and zz, cut of the off-diagonal columns, which aren't used:

```
  12507.551945908495      0.035532577658      0.000062698861      0.020921960810
  12507.576549492609      0.336024171106      0.000559102879      0.197937782162
  12507.601153076725      2.044470659798      0.003222795754      1.204345213390
  12507.625756660840      8.122363313424      0.012261417940      4.782848709472
  12507.650360244956     21.381666361584      0.031377862674     12.582945916233
  12507.674963829071     37.682093774356      0.054485879785     22.166720506364
  12507.699567413187     44.560622226574      0.063834429197     26.222215378565
  12507.724170997302     35.142384836840      0.049647340143     20.711392461916
  12507.748774581416     18.274452403629      0.025157251945     10.800701949627
  12507.773378165532      6.188308573698      0.008175915518      3.672245471750
  12507.797981749647      1.349807498173      0.001685303879      0.805010344202
  12507.822585333763      0.188040027492      0.000218727286      0.112783958215
  12507.847188917878      0.016625121791      0.000017787923      0.010032583339
```

In the strongest row the mean of xx, yy and zz is 23.6, so before any further broadening σ = 12507.7 eV × (23.6/6e+06) × 600 Å³/(ħc = 1973.3 eV Å) = 1.5 Mb, as 1 Å² is 100 Mb. The table's scale differs from the bands' by a constant, and on theirs that row is at 4.16 eV.

With the PAW file's arbitrary constant, the hole changes the energy by (-153.095) − (-461.171) = 308.076 eV, and the lowest empty level is at 3.732 eV. So on the scale with that constant, which isn't the photon's energy, the transitions begin at 311.808 eV. This site stands for Se1.

A hole in Sr1's 1s shell, on a 2×2×2 mesh. The settings with the hole are below, and then the last cycles without it and with it.

```
ENCUT = 450
LREAL = Auto
NBANDS = 144
ISMEAR = 0
SIGMA = 0.03
METAGGA = R2SCAN
ICORELEVEL = 2
CLNT = 3
CLN = 1
CLL = 0
CLZ = 1
NELECT = 272.0

       N       E                     dE             d eps       ncg     rms          rms(c)
DAV:   7    -0.465881371883E+03   -0.61829E-04   -0.45831E-04  1744   0.671E-02    0.484E-02
DAV:   8    -0.465881358513E+03    0.13370E-04   -0.51954E-05  1016   0.333E-02
   1 F= -.46588136E+03 E0= -.46588136E+03  d E =-.659962E-27
the core state eigenenergies are
  33-  1s -16010.2748  2s  -2177.1521  2p  -1938.3507  3s   -336.5970  3p   -258.2481
       3d   -128.5053

       N       E                     dE             d eps       ncg     rms          rms(c)
DAV:  35    -0.210808138728E+03    0.59032E-04   -0.72675E-06  1008   0.735E-03    0.106E-01
DAV:  36    -0.210808167278E+03   -0.28550E-04   -0.59390E-06  1008   0.110E-02
   1 F= -.21080817E+03 E0= -.21080817E+03  d E =-.201972E-14
```

The transitions use 480 bands on a 3×3×3 mesh, and are amplified 1e+07 times. These are VASP's rows round the strongest, with the energy in eV on its own scale and ε₂ along xx, yy and zz, cut of the off-diagonal columns, which aren't used:

```
  15948.440447599072      0.956865689424      1.530526547283      0.442021858766
  15948.465311529928      0.994593875176      1.164832282278      0.353632736059
  15948.490175460782      0.927510515990      0.856067949725      0.399923394712
  15948.515039391637      0.905498018285      0.619351736966      0.709104310912
  15948.539903322493      1.165271191596      0.534356074115      1.298772414618
  15948.564767253347      1.686899098491      0.701947206362      1.923397547915
  15948.589631184203      1.970377651448      0.932314697923      2.099422095116
  15948.614495115056      1.619215735759      0.986533957211      1.649602075327
  15948.639359045912      0.967944996410      0.965875383206      1.031750664312
  15948.664222976768      0.582391122936      1.139034375264      0.761325836774
  15948.689086907621      0.539025126759      1.433305552197      0.799951933025
  15948.713950838477      0.589613784637      1.433594300058      0.804253831772
  15948.738814769333      0.692236221576      1.172135236045      0.773426390604
```

In the strongest row the mean of xx, yy and zz is 1.67, so before any further broadening σ = 15948.6 eV × (1.67/1e+07) × 600 Å³/(ħc = 1973.3 eV Å) = 0.0809 Mb, as 1 Å² is 100 Mb. The table's scale differs from the bands' by a constant, and on theirs that row is at 14.52 eV.

With the PAW file's arbitrary constant, the hole changes the energy by (-210.808) − (-465.881) = 255.073 eV, and the lowest empty level is at 5.691 eV. So on the scale with that constant, which isn't the photon's energy, the transitions begin at 260.764 eV. This site stands for Sr1.

### PbSeO3, a competing phase

Within 0.02 Å its space group is P21/m, and its cell of 10 atoms has these vectors in Å, which fix x, y and z: a₁ = (4.5351, 0.0000, 0.0017); a₂ = (0.0000, 5.4901, 0.0000); a₃ = (-1.8279, 0.0000, 6.2594). Each atom's number in VASP's tables for this cell (a supercell has its own), its site and its fractional coordinates are:

(This output is printed above, under “NMR shieldings of Ba3Sr2PbSe6O18, polymorph F1”.)

(This table is printed above, under “NMR shieldings of Ba3Sr2PbSe6O18, polymorph F1”.)

Its holes are made in a supercell of 40 atoms, in which a hole's images lie at least 8.8 Å away. The electron leaves the cell, whose charge a uniform background cancels.

With this electronic permittivity, from r²SCAN for independent particles, the images' energy is 0.526 eV.

(This output is printed above, under “Core-level photoemission of Ba3Sr2PbSe6O18, polymorph F1”.)

A hole in O1's 1s shell, on a 2×2×2 mesh. The settings with the hole are below, and then the last cycles without it and with it.

(This output is printed above, under “Core-level photoemission of Ba3Sr2PbSe6O18, polymorph F1”.)

The transitions use 464 bands on a 3×3×3 mesh, and are amplified 10000 times. These are VASP's rows round the strongest, with the energy in eV on its own scale and ε₂ along xx, yy and zz, cut of the off-diagonal columns, which aren't used:

```
    519.942413198989      0.000418516104      0.058283427975      0.122217395703
    519.963162868755      0.001884862944      0.261470390610      0.550247777519
    519.983912538521      0.006323442616      0.867680623843      1.832718168751
    520.004662208287      0.016045384793      2.162981480195      4.583364786646
    520.025411878053      0.031327046713      4.133862275672      8.774385158135
    520.046161547819      0.047774316050      6.189337404350     13.122333474869
    520.066911217585      0.057349707977      7.366942214189     15.546630142805
    520.087660887351      0.054051108009      6.971088871503     14.600650426797
    520.108410557117      0.039541990723      5.167912452089     10.728647950683
    520.129160226883      0.022102392693      2.936614041914      6.044378105751
    520.149909896649      0.009289633831      1.252389447999      2.558748417875
    520.170659566415      0.002895163878      0.394264218613      0.800724569420
    520.191409236181      0.000661563015      0.090542140431      0.183036988539
```

In the strongest row the mean of xx, yy and zz is 7.66, so before any further broadening σ = 520.1 eV × (7.66/10000) × 623 Å³/(ħc = 1973.3 eV Å) = 12.6 Mb, as 1 Å² is 100 Mb. The table's scale differs from the bands' by a constant, and on theirs that row is at 5.36 eV.

With the PAW file's arbitrary constant, the hole changes the energy by (-884.740) − (-754.506) = -130.234 eV, and the lowest empty level is at 5.325 eV. So on the scale with that constant, which isn't the photon's energy, the transitions begin at -124.909 eV. This site stands for O1.

A hole in O2's 1s shell, on a 2×2×2 mesh. The settings with the hole are below, and then the last cycles without it and with it.

(This output is printed above, under “Core-level photoemission of Ba3Sr2PbSe6O18, polymorph F1”.)

The transitions use 464 bands on a 3×3×3 mesh, and are amplified 10000 times. These are VASP's rows round the strongest, with the energy in eV on its own scale and ε₂ along xx, yy and zz, cut of the off-diagonal columns, which aren't used:

```
    520.405952849564      4.661212241488      6.387826480942      0.007124100698
    520.426690022984      5.126497292266      5.541067527966      0.007712201191
    520.447427196405      5.035001522359      3.666708852896      0.011882798756
    520.468164369826      5.967331270510      2.304135317295      0.026071747981
    520.488901543247      9.042843694638      2.149261741387      0.054384864706
    520.509638716667     13.535031201378      2.688998218257      0.091837264959
    520.530375890088     17.053159722582      2.975595164827      0.122338889489
    520.551113063509     17.258077525083      2.555606007359      0.128713199916
    520.571850236930     13.897827855774      1.699192732140      0.107665115410
    520.592587410351      8.927167038029      0.893830712553      0.072029240340
    520.613324583771      4.582179044663      0.378125847207      0.038471074052
    520.634061757192      1.863770398047      0.128403749235      0.016176106472
    520.654798930613      0.588902351980      0.034311901782      0.005233713518
```

In the strongest row the mean of xx, yy and zz is 6.72, so before any further broadening σ = 520.5 eV × (6.72/10000) × 623 Å³/(ħc = 1973.3 eV Å) = 11 Mb, as 1 Å² is 100 Mb. The table's scale differs from the bands' by a constant, and on theirs that row is at 5.83 eV.

With the PAW file's arbitrary constant, the hole changes the energy by (-884.895) − (-754.511) = -130.385 eV, and the lowest empty level is at 5.692 eV. So on the scale with that constant, which isn't the photon's energy, the transitions begin at -124.692 eV. This site stands for O2.

A hole in Se1's 1s shell, on a 2×2×2 mesh. The settings with the hole are below, and then the last cycles without it and with it.

```
ENCUT = 450
LREAL = Auto
NBANDS = 120
ISMEAR = 0
SIGMA = 0.03
METAGGA = R2SCAN
ICORELEVEL = 2
CLNT = 2
CLN = 1
CLL = 0
CLZ = 1
NELECT = 224.0

       N       E                     dE             d eps       ncg     rms          rms(c)
DAV:   6    -0.754517757535E+03    0.62659E-04   -0.88354E-04  1768   0.753E-02    0.883E-02
DAV:   7    -0.754517778178E+03   -0.20643E-04   -0.11358E-04  1072   0.416E-02
   1 F= -.75451778E+03 E0= -.75451778E+03  d E =-.308486E-18
the core state eigenenergies are
  25-  1s -12571.9555  2s  -1625.7913  2p  -1433.6995  3s   -217.9724  3p   -156.6605
       3d    -54.8819

       N       E                     dE             d eps       ncg     rms          rms(c)
DAV:  11    -0.446975815002E+03    0.40504E-04   -0.42411E-04  1944   0.792E-02    0.620E-02
DAV:  12    -0.446975805888E+03    0.91143E-05   -0.57044E-05  1024   0.339E-02
   1 F= -.44697581E+03 E0= -.44697581E+03  d E =-.758658E-13
```

The transitions use 464 bands on a 3×3×3 mesh, and are amplified 6e+06 times. These are VASP's rows round the strongest, with the energy in eV on its own scale and ε₂ along xx, yy and zz, cut of the off-diagonal columns, which aren't used:

```
  12508.196020971644      0.043872794098      0.000005785499      0.029785058846
  12508.220395276912      0.356386070687      0.000078150214      0.238850149194
  12508.244769582181      1.954078301413      0.000663555842      1.289320291637
  12508.269143887452      7.345077071186      0.003545115110      4.765136189306
  12508.293518192721     19.028328886739      0.011928922085     12.149407181351
  12508.317892497989     33.737421509462      0.025301047380     21.260759490583
  12508.342266803260     40.312176930498      0.033845267375     25.163187533238
  12508.366641108529     31.898451765138      0.028563948526     19.786569455952
  12508.391015413798     16.461391913610      0.015209169739     10.172201499249
  12508.415389719068      5.475561060906      0.005107749817      3.376542890087
  12508.439764024337      1.164000902897      0.001081267664      0.717114373755
  12508.464138329606      0.157172282445      0.000144162344      0.096811178348
  12508.488512634874      0.013419891613      0.000012093207      0.008268399884
```

In the strongest row the mean of xx, yy and zz is 21.8, so before any further broadening σ = 12508.3 eV × (21.8/6e+06) × 623 Å³/(ħc = 1973.3 eV Å) = 1.44 Mb, as 1 Å² is 100 Mb. The table's scale differs from the bands' by a constant, and on theirs that row is at 4.80 eV.

With the PAW file's arbitrary constant, the hole changes the energy by (-446.976) − (-754.518) = 307.542 eV, and the lowest empty level is at 4.236 eV. So on the scale with that constant, which isn't the photon's energy, the transitions begin at 311.778 eV. This site stands for Se1.

### The spectra

Each is the mean over directions and sites, broadened by a Gaussian of 0.7 eV and a Lorentzian of 0.4 eV. Energies are counted from where the reference's curve first reaches half its greatest height. Two crystals' maxima need not be the same features. So the reference's whole curve is moved, in steps of 0.01 eV up to 4 either way, and scaled, until it fits the other best by least squares, leaving out the last 4 eV. The misfit is the root mean square of what is left, as a share of the curve's own, and the shift is given only where that is under 15%. Transitions are kept up to 20 eV above the lowest empty level, or until bands run out, so an edge with weak low states ends soon after its main peak. A charged cell's images would raise a tightly bound final state by their energy and lower a free one by as much, so they aren't corrected for. The error bar is the largest of the difference between two crystals' image energies, the fit's own uncertainty, taken as half the range of shifts whose misfit is within a tenth of the best, and the spectra's step of 0.05 eV. Pb's edge in Ba3Sr2PbSe6O18 wasn't calculated. Sr's curve in F1-24 rests only on Sr2 and Sr4 (of 4 sites). No edge came from Sr1, which may differ. Ba's curve in F1-24 rests only on Ba1 (of 6 sites). No edge came from Ba4, which may differ. In F1-1 these sites' edges stand in for their element's other sites: O3, O7, O11, O16, O30, O33 and O36 (of 36 sites); Se1, Se3 and Se8 (of 12 sites); Sr2 and Sr4 (of 4 sites); Ba2 (of 6 sites). In F1-24 these sites' edges stand in for their element's other sites: O4, O9, O20, O24, O25, O26, O31 and O32 (of 36 sites); Se5, Se7 and Se8 (of 12 sites).

#### O

The curves' zero, the half height of BaSeO3's, lies at -125.20 eV on the scale with the file's constant. The cross-sections are in Mb per atom.

| Energy (eV) | Ba3Sr2PbSe6O18 (F1) | BaSeO3 | SrSeO3 | PbSeO3 |
| --- | --- | --- | --- | --- |
| -2.80 | 0.0167 | 0.018 | 0.0142 | 0.0168 |
| -2.55 | 0.0197 | 0.0212 | 0.0165 | 0.02 |
| -2.30 | 0.0235 | 0.0253 | 0.0194 | 0.0237 |
| -2.05 | 0.0284 | 0.0306 | 0.023 | 0.0285 |
| -1.80 | 0.0351 | 0.0377 | 0.0277 | 0.0346 |
| -1.55 | 0.0444 | 0.0476 | 0.0337 | 0.043 |
| -1.30 | 0.0584 | 0.0623 | 0.042 | 0.0549 |
| -1.05 | 0.0814 | 0.0856 | 0.0538 | 0.0738 |
| -0.80 | 0.125 | 0.127 | 0.0719 | 0.108 |
| -0.55 | 0.225 | 0.217 | 0.103 | 0.181 |
| -0.30 | 0.456 | 0.435 | 0.163 | 0.353 |
| -0.05 | 0.874 | 0.901 | 0.305 | 0.688 |
| +0.20 | 1.32 | 1.55 | 0.641 | 1.11 |
| +0.45 | 1.48 | 1.92 | 1.24 | 1.33 |
| +0.70 | 1.3 | 1.68 | 1.8 | 1.25 |
| +0.95 | 1.03 | 1.12 | 1.81 | 1.07 |
| +1.20 | 0.874 | 0.745 | 1.31 | 1.01 |
| +1.45 | 0.836 | 0.7 | 0.873 | 1.05 |
| +1.70 | 0.882 | 0.815 | 0.755 | 1.11 |
| +1.95 | 0.936 | 0.883 | 0.81 | 1.17 |
| +2.20 | 0.915 | 0.861 | 0.867 | 1.23 |
| +2.45 | 0.83 | 0.809 | 0.868 | 1.28 |
| +2.70 | 0.728 | 0.756 | 0.823 | 1.29 |
| +2.95 | 0.641 | 0.704 | 0.759 | 1.22 |
| +3.20 | 0.589 | 0.663 | 0.693 | 1.11 |
| +3.45 | 0.574 | 0.647 | 0.647 | 0.991 |
| +3.70 | 0.587 | 0.661 | 0.634 | 0.88 |
| +3.95 | 0.614 | 0.705 | 0.636 | 0.765 |
| +4.20 | 0.646 | 0.777 | 0.639 | 0.648 |
| +4.45 | 0.68 | 0.866 | 0.649 | 0.541 |
| +4.70 | 0.708 | 0.926 | 0.699 | 0.453 |
| +4.95 | 0.728 | 0.905 | 0.817 | 0.377 |
| +5.20 | 0.74 | 0.793 | 0.973 | 0.308 |
| +5.45 | 0.742 | 0.643 | 1.05 | 0.255 |
| +5.70 | 0.73 | 0.524 | 0.98 | 0.222 |
| +5.95 | 0.707 | 0.469 | 0.821 | 0.199 |
| +6.20 | 0.676 | 0.453 | 0.693 | 0.179 |
| +6.45 | 0.639 | 0.421 | 0.637 | 0.164 |
| +6.70 | 0.594 | 0.365 | 0.603 | 0.167 |
| +6.95 | 0.533 | 0.314 | 0.547 | 0.205 |
| +7.20 | 0.464 | 0.292 | 0.479 | 0.274 |
| +7.45 | 0.41 | 0.308 | 0.421 | 0.343 |
| +7.70 | 0.39 | 0.363 | 0.392 | 0.381 |
| +7.95 | 0.405 | 0.446 | 0.403 | 0.382 |
| +8.20 | 0.437 | 0.522 | 0.45 | 0.363 |
| +8.45 | 0.457 | 0.548 | 0.5 | 0.346 |
| +8.70 | 0.45 | 0.516 | 0.515 | 0.342 |
| +8.95 | 0.424 | 0.455 | 0.482 | 0.357 |
| +9.20 | 0.394 | 0.391 | 0.419 | 0.387 |
| +9.45 | 0.371 | 0.334 | 0.354 | 0.416 |
| +9.70 | 0.363 | 0.297 | 0.311 | 0.428 |
| +9.95 | 0.371 | 0.288 | 0.297 | 0.429 |
| +10.20 | 0.393 | 0.3 | 0.298 | 0.433 |
| +10.45 | 0.423 | 0.319 | 0.307 | 0.443 |
| +10.70 | 0.447 | 0.332 | 0.324 | 0.453 |
| +10.95 | 0.457 | 0.35 | 0.343 | 0.464 |
| +11.20 | 0.456 | 0.378 | 0.354 | 0.475 |
| +11.45 | 0.447 | 0.4 | 0.351 | 0.485 |
| +11.70 | 0.432 | 0.401 | 0.331 | 0.489 |
| +11.95 | 0.414 | 0.383 | 0.305 | 0.485 |
| +12.20 | 0.4 | 0.367 | 0.287 | 0.477 |
| +12.45 | 0.397 | 0.363 | 0.282 | 0.485 |
| +12.70 | 0.404 | 0.373 | 0.283 | 0.515 |
| +12.95 | 0.42 | 0.394 | 0.287 | 0.552 |
| +13.20 | 0.44 | 0.423 | 0.29 | 0.578 |
| +13.45 | 0.458 | 0.454 | 0.291 | 0.582 |
| +13.70 | 0.47 | 0.487 | 0.3 | 0.567 |
| +13.95 | 0.478 | 0.52 | 0.321 | 0.549 |
| +14.20 | 0.485 | 0.544 | 0.344 | 0.543 |
| +14.45 | 0.487 | 0.548 | 0.364 | 0.544 |
| +14.70 | 0.483 | 0.541 | 0.388 | 0.539 |
| +14.95 | 0.474 | 0.541 | 0.427 | 0.523 |
| +15.20 | 0.466 | 0.549 | 0.466 | 0.503 |
| +15.45 | 0.46 | 0.561 | 0.488 | 0.481 |
| +15.70 | 0.46 | 0.575 | 0.498 | 0.458 |
| +15.95 | 0.464 | 0.581 | 0.509 | 0.443 |
| +16.20 | 0.47 | 0.572 | 0.519 | 0.445 |
| +16.45 | 0.476 | 0.553 | 0.528 | 0.455 |
| +16.70 | 0.478 | 0.531 | 0.546 | 0.461 |
| +16.95 | 0.471 | 0.51 | 0.569 | 0.461 |
| +17.20 | 0.458 | 0.49 | 0.584 | 0.459 |
| +17.45 | 0.444 | 0.472 | 0.594 | 0.455 |
| +17.70 | 0.432 | 0.457 | 0.6 | 0.444 |
| +17.95 | 0.422 | 0.448 | 0.583 | 0.424 |
| +18.20 | 0.414 | 0.444 | 0.538 | 0.405 |
| +18.45 | 0.408 | 0.436 | 0.486 | 0.395 |
| +18.70 | 0.404 | 0.416 | 0.446 | 0.389 |
| +18.95 | 0.402 | 0.395 | 0.428 | 0.38 |
| +19.20 |  | 0.38 | 0.439 |  |
| +19.45 |  |  | 0.468 |  |

#### Se

The curves' zero, the half height of BaSeO3's, lies at 311.36 eV on the scale with the file's constant. The cross-sections are in Mb per atom.

| Energy (eV) | Ba3Sr2PbSe6O18 (F1) | BaSeO3 | SrSeO3 | PbSeO3 |
| --- | --- | --- | --- | --- |
| -2.70 | 0.00206 | 0.0022 | 0.00196 | 0.00187 |
| -2.45 | 0.00243 | 0.0026 | 0.00229 | 0.00219 |
| -2.20 | 0.00289 | 0.00312 | 0.00272 | 0.0026 |
| -1.95 | 0.00351 | 0.00382 | 0.00327 | 0.00314 |
| -1.70 | 0.00436 | 0.00477 | 0.00402 | 0.00386 |
| -1.45 | 0.00557 | 0.00616 | 0.00507 | 0.00486 |
| -1.20 | 0.00739 | 0.00829 | 0.00661 | 0.00634 |
| -0.95 | 0.0104 | 0.0119 | 0.00906 | 0.00873 |
| -0.70 | 0.0163 | 0.0192 | 0.0135 | 0.0131 |
| -0.45 | 0.0297 | 0.0361 | 0.0231 | 0.0228 |
| -0.20 | 0.0603 | 0.0753 | 0.0456 | 0.0453 |
| +0.05 | 0.115 | 0.144 | 0.0912 | 0.0881 |
| +0.30 | 0.178 | 0.213 | 0.154 | 0.14 |
| +0.55 | 0.212 | 0.229 | 0.204 | 0.176 |
| +0.80 | 0.197 | 0.182 | 0.209 | 0.186 |
| +1.05 | 0.153 | 0.13 | 0.172 | 0.172 |
| +1.30 | 0.121 | 0.11 | 0.13 | 0.143 |
| +1.55 | 0.109 | 0.0998 | 0.113 | 0.117 |
| +1.80 | 0.0896 | 0.0735 | 0.104 | 0.0943 |
| +2.05 | 0.058 | 0.0425 | 0.0784 | 0.0661 |
| +2.30 | 0.0323 | 0.0232 | 0.0464 | 0.0424 |
| +2.55 | 0.0203 | 0.0155 | 0.0267 | 0.0326 |
| +2.80 | 0.0177 | 0.0142 | 0.0198 | 0.0323 |
| +3.05 | 0.0194 | 0.0161 | 0.0192 | 0.0343 |
| +3.30 | 0.0224 | 0.0194 | 0.0206 | 0.0356 |
| +3.55 | 0.0255 | 0.0232 | 0.0227 | 0.0363 |
| +3.80 | 0.0279 | 0.0266 | 0.0251 | 0.0361 |
| +4.05 | 0.0294 | 0.0287 | 0.027 | 0.0348 |
| +4.30 | 0.0297 | 0.0293 | 0.0279 | 0.0328 |
| +4.55 | 0.029 | 0.0288 | 0.0277 | 0.0308 |
| +4.80 | 0.0283 | 0.0281 | 0.027 | 0.0292 |
| +5.05 | 0.0274 | 0.0274 | 0.0262 | 0.0276 |
| +5.30 | 0.026 | 0.0269 | 0.0255 | 0.0254 |
| +5.55 | 0.0242 | 0.0258 | 0.0249 | 0.0229 |
| +5.80 | 0.0222 | 0.024 | 0.0247 | 0.0199 |
| +6.05 | 0.0203 | 0.0224 | 0.0241 | 0.0164 |
| +6.30 | 0.0187 | 0.0209 | 0.0222 | 0.0129 |
| +6.55 | 0.0172 | 0.0193 | 0.0195 | 0.0104 |
| +6.80 | 0.0158 | 0.0173 | 0.0179 | 0.00894 |
| +7.05 | 0.0148 | 0.0154 | 0.0174 | 0.00767 |
| +7.30 | 0.014 | 0.014 | 0.0174 | 0.00655 |
| +7.55 | 0.0129 | 0.0128 | 0.0168 | 0.00547 |
| +7.80 | 0.0116 | 0.0118 | 0.0151 | 0.00448 |
| +8.05 | 0.0106 | 0.011 | 0.0131 | 0.00408 |
| +8.30 | 0.0103 | 0.0105 | 0.0114 | 0.0047 |
| +8.55 | 0.0105 | 0.0104 | 0.0105 | 0.00657 |
| +8.80 | 0.0111 | 0.0107 | 0.0106 | 0.00947 |
| +9.05 | 0.0122 | 0.0115 | 0.0111 | 0.0125 |
| +9.30 | 0.0134 | 0.0124 | 0.0114 | 0.0145 |
| +9.55 | 0.0144 | 0.0128 | 0.0112 | 0.0151 |
| +9.80 | 0.0145 | 0.0125 | 0.0104 | 0.0155 |
| +10.05 | 0.014 | 0.012 | 0.0097 | 0.0166 |
| +10.30 | 0.0134 | 0.0123 | 0.00938 | 0.0182 |
| +10.55 | 0.0134 | 0.0135 | 0.00932 | 0.0201 |
| +10.80 | 0.0143 | 0.0158 | 0.00934 | 0.0226 |
| +11.05 | 0.0164 | 0.0197 | 0.00979 | 0.0254 |
| +11.30 | 0.0198 | 0.0252 | 0.0112 | 0.028 |
| +11.55 | 0.0243 | 0.0314 | 0.0137 | 0.0304 |
| +11.80 | 0.0291 | 0.0369 | 0.0176 | 0.0323 |
| +12.05 | 0.0336 | 0.0417 | 0.0225 | 0.0339 |
| +12.30 | 0.0375 | 0.0465 | 0.0276 | 0.0358 |
| +12.55 | 0.0409 | 0.0503 | 0.0321 | 0.0384 |
| +12.80 | 0.0435 | 0.0512 | 0.0364 | 0.0408 |
| +13.05 | 0.0446 | 0.0483 | 0.0418 | 0.0419 |
| +13.30 | 0.0442 | 0.0432 | 0.0473 | 0.0414 |
| +13.55 | 0.0428 | 0.038 | 0.0503 | 0.0404 |
| +13.80 | 0.0408 | 0.0341 | 0.0492 | 0.0393 |
| +14.05 | 0.0386 | 0.0311 | 0.0455 | 0.0374 |
| +14.30 | 0.0362 | 0.0287 | 0.042 | 0.035 |
| +14.55 | 0.0337 | 0.0265 | 0.0395 | 0.0326 |
| +14.80 | 0.0313 | 0.0246 | 0.0381 | 0.0304 |
| +15.05 | 0.0288 | 0.0228 | 0.0368 | 0.0282 |
| +15.30 | 0.0263 | 0.0211 | 0.0343 | 0.0264 |
| +15.55 | 0.0239 | 0.0194 | 0.031 | 0.0253 |
| +15.80 | 0.0217 | 0.0181 | 0.0279 | 0.0247 |
| +16.05 | 0.0197 | 0.0173 | 0.0254 | 0.0239 |
| +16.30 | 0.0181 | 0.0171 | 0.023 | 0.0229 |
| +16.55 | 0.0171 | 0.0173 | 0.0205 | 0.0215 |
| +16.80 | 0.0165 | 0.0177 | 0.0183 | 0.0199 |
| +17.05 | 0.0163 | 0.018 | 0.0165 | 0.0184 |
| +17.30 | 0.0164 | 0.0179 | 0.0152 | 0.0176 |
| +17.55 | 0.0166 | 0.0174 | 0.0146 | 0.0173 |
| +17.80 | 0.0167 | 0.0168 | 0.0148 | 0.0173 |
| +18.05 | 0.0167 | 0.0167 | 0.0154 | 0.0173 |
| +18.30 | 0.0166 | 0.0167 | 0.0161 | 0.0171 |
| +18.55 | 0.0164 | 0.0166 | 0.0163 | 0.0166 |
| +18.80 | 0.0162 | 0.016 | 0.0159 | 0.0159 |
| +19.05 | 0.0157 | 0.0155 | 0.0153 | 0.015 |
| +19.30 |  |  | 0.015 | 0.0144 |

#### Sr

The curves' zero, the half height of SrSeO3's, lies at 267.19 eV on the scale with the file's constant. The cross-sections are in Mb per atom.

| Energy (eV) | Ba3Sr2PbSe6O18 (F1) | SrSeO3 |
| --- | --- | --- |
| -9.45 | 0 | 0 |
| -9.20 | 0 | 0 |
| -8.95 | 0.0000349 | 0 |
| -8.70 | 0.0000426 | 0.0000395 |
| -8.45 | 0.0000518 | 0.0000468 |
| -8.20 | 0.000063 | 0.0000559 |
| -7.95 | 0.0000779 | 0.0000687 |
| -7.70 | 0.0000995 | 0.000086 |
| -7.45 | 0.000134 | 0.000112 |
| -7.20 | 0.000199 | 0.000157 |
| -6.95 | 0.000336 | 0.00025 |
| -6.70 | 0.000585 | 0.000434 |
| -6.45 | 0.000897 | 0.000716 |
| -6.20 | 0.00113 | 0.000988 |
| -5.95 | 0.00129 | 0.00118 |
| -5.70 | 0.00152 | 0.00137 |
| -5.45 | 0.00188 | 0.00162 |
| -5.20 | 0.00228 | 0.00186 |
| -4.95 | 0.0026 | 0.00204 |
| -4.70 | 0.00281 | 0.00228 |
| -4.45 | 0.00298 | 0.00275 |
| -4.20 | 0.00323 | 0.00351 |
| -3.95 | 0.00363 | 0.00433 |
| -3.70 | 0.00418 | 0.00492 |
| -3.45 | 0.00472 | 0.00519 |
| -3.20 | 0.00508 | 0.00517 |
| -2.95 | 0.00519 | 0.00486 |
| -2.70 | 0.00516 | 0.00448 |
| -2.45 | 0.00518 | 0.00441 |
| -2.20 | 0.00546 | 0.00476 |
| -1.95 | 0.00608 | 0.00536 |
| -1.70 | 0.00695 | 0.00613 |
| -1.45 | 0.00793 | 0.00717 |
| -1.20 | 0.00899 | 0.00861 |
| -0.95 | 0.0103 | 0.0104 |
| -0.70 | 0.0122 | 0.0123 |
| -0.45 | 0.0153 | 0.014 |
| -0.20 | 0.0192 | 0.0159 |
| +0.05 | 0.0232 | 0.0183 |
| +0.30 | 0.0266 | 0.0215 |
| +0.55 | 0.0293 | 0.0255 |
| +0.80 | 0.0309 | 0.0301 |
| +1.05 | 0.0314 | 0.0336 |
| +1.30 | 0.0316 | 0.0339 |
| +1.55 | 0.0319 | 0.0317 |
| +1.80 | 0.0325 | 0.0302 |
| +2.05 | 0.0331 | 0.0318 |
| +2.30 | 0.0322 | 0.0346 |
| +2.55 | 0.0292 | 0.0349 |
| +2.80 | 0.0251 | 0.0316 |
| +3.05 | 0.0213 | 0.0268 |
| +3.30 | 0.0184 | 0.0227 |
| +3.55 | 0.0166 | 0.0196 |
| +3.80 | 0.0157 | 0.0173 |
| +4.05 | 0.0154 | 0.0156 |
| +4.30 | 0.0156 | 0.0146 |
| +4.55 | 0.0162 | 0.0146 |
| +4.80 | 0.0171 | 0.0157 |
| +5.05 | 0.0182 | 0.0178 |
| +5.30 | 0.0195 | 0.0202 |
| +5.55 | 0.0205 | 0.022 |
| +5.80 | 0.0208 | 0.0228 |
| +6.05 | 0.0205 | 0.0226 |
| +6.30 | 0.0201 | 0.0216 |
| +6.55 | 0.0198 | 0.0202 |
| +6.80 | 0.0193 | 0.0193 |
| +7.05 | 0.0186 | 0.019 |
| +7.30 | 0.0177 | 0.0185 |
| +7.55 | 0.0168 | 0.0175 |
| +7.80 | 0.0159 | 0.0163 |
| +8.05 | 0.0152 | 0.0152 |
| +8.30 | 0.0146 | 0.0142 |
| +8.55 | 0.0142 | 0.0129 |
| +8.80 | 0.0138 | 0.0118 |
| +9.05 | 0.0133 | 0.0112 |
| +9.30 | 0.0129 | 0.0112 |
| +9.55 | 0.0125 | 0.0116 |
| +9.80 | 0.0124 | 0.0117 |
| +10.05 | 0.0124 | 0.0114 |
| +10.30 | 0.0127 | 0.0109 |
| +10.55 | 0.0129 | 0.0104 |
| +10.80 | 0.013 | 0.0104 |
| +11.05 | 0.013 | 0.0108 |
| +11.30 | 0.013 | 0.0114 |
| +11.55 | 0.013 | 0.0119 |
| +11.80 | 0.0129 | 0.0122 |
| +12.05 | 0.0128 | 0.0122 |
| +12.30 | 0.0127 | 0.0119 |

#### Ba

The curves' zero, the half height of BaSeO3's, lies at 584.81 eV on the scale with the file's constant. The cross-sections are in Mb per atom.

| Energy (eV) | Ba3Sr2PbSe6O18 (F1) | BaSeO3 |
| --- | --- | --- |
| -12.90 | 0 | 0 |
| -12.65 | 0 | 0 |
| -12.40 | 0 | 0 |
| -12.15 | 0 | 0 |
| -11.90 | 0 | 0 |
| -11.65 | 0 | 0 |
| -11.40 | 0 | 0 |
| -11.15 | 0.0000132 | 0 |
| -10.90 | 0.0000219 | 0 |
| -10.65 | 0.0000355 | 0 |
| -10.40 | 0.0000585 | 0.0000118 |
| -10.15 | 0.000095 | 0.0000202 |
| -9.90 | 0.000127 | 0.0000395 |
| -9.65 | 0.000122 | 0.0000752 |
| -9.40 | 0.000085 | 0.000112 |
| -9.15 | 0.0000499 | 0.000118 |
| -8.90 | 0.0000325 | 0.0000877 |
| -8.65 | 0.0000272 | 0.0000542 |
| -8.40 | 0.0000276 | 0.000037 |
| -8.15 | 0.0000309 | 0.0000327 |
| -7.90 | 0.0000373 | 0.0000348 |
| -7.65 | 0.0000481 | 0.0000409 |
| -7.40 | 0.000069 | 0.0000522 |
| -7.15 | 0.000113 | 0.0000743 |
| -6.90 | 0.000196 | 0.000121 |
| -6.65 | 0.000322 | 0.000215 |
| -6.40 | 0.000465 | 0.000363 |
| -6.15 | 0.000588 | 0.000522 |
| -5.90 | 0.000676 | 0.000631 |
| -5.65 | 0.000745 | 0.000679 |
| -5.40 | 0.000811 | 0.000701 |
| -5.15 | 0.00087 | 0.000739 |
| -4.90 | 0.00092 | 0.000842 |
| -4.65 | 0.000961 | 0.00103 |
| -4.40 | 0.00101 | 0.00128 |
| -4.15 | 0.0011 | 0.00147 |
| -3.90 | 0.00121 | 0.00155 |
| -3.65 | 0.00131 | 0.0015 |
| -3.40 | 0.00136 | 0.0014 |
| -3.15 | 0.00134 | 0.00133 |
| -2.90 | 0.0013 | 0.00133 |
| -2.65 | 0.00129 | 0.00139 |
| -2.40 | 0.00132 | 0.00147 |
| -2.15 | 0.0014 | 0.00157 |
| -1.90 | 0.00152 | 0.00171 |
| -1.65 | 0.00172 | 0.00196 |
| -1.40 | 0.00203 | 0.00231 |
| -1.15 | 0.00247 | 0.00269 |
| -0.90 | 0.00303 | 0.00307 |
| -0.65 | 0.00367 | 0.00348 |
| -0.40 | 0.00435 | 0.00395 |
| -0.15 | 0.00511 | 0.00461 |
| +0.10 | 0.00598 | 0.0056 |
| +0.35 | 0.00678 | 0.00669 |
| +0.60 | 0.00726 | 0.00739 |
| +0.85 | 0.00742 | 0.00747 |
| +1.10 | 0.00744 | 0.00732 |
| +1.35 | 0.00753 | 0.00722 |
| +1.60 | 0.00786 | 0.00731 |
| +1.85 | 0.00849 | 0.00794 |
| +2.10 | 0.00928 | 0.00918 |
| +2.35 | 0.00994 | 0.0102 |
| +2.60 | 0.0101 | 0.0102 |
| +2.85 | 0.00957 | 0.00942 |
| +3.10 | 0.0087 | 0.00849 |
| +3.35 | 0.00794 | 0.00774 |
| +3.60 | 0.00744 | 0.00728 |
| +3.85 | 0.00718 | 0.00702 |
| +4.10 | 0.00705 | 0.00686 |
| +4.35 | 0.00699 | 0.0067 |
| +4.60 | 0.007 | 0.00654 |
| +4.85 | 0.00711 | 0.00668 |
| +5.10 | 0.00727 | 0.00722 |
| +5.35 | 0.00738 | 0.00785 |
| +5.60 | 0.00739 | 0.00829 |
| +5.85 | 0.00738 | 0.00859 |
| +6.10 | 0.00747 | 0.00875 |
| +6.35 | 0.00757 | 0.00862 |
| +6.60 | 0.00759 | 0.00817 |
| +6.85 | 0.00756 | 0.00759 |
| +7.10 | 0.0076 | 0.00713 |
| +7.35 | 0.00773 | 0.00686 |
| +7.60 | 0.00781 | 0.00671 |
| +7.85 | 0.00765 | 0.00659 |
| +8.10 | 0.00725 | 0.00642 |
| +8.35 | 0.00675 | 0.00614 |
| +8.60 | 0.00626 | 0.00582 |
| +8.85 | 0.00582 | 0.00563 |
| +9.10 |  | 0.00562 |
| +9.35 |  | 0.00576 |

| Element | Phase | Fitted shift (eV) | The fit's uncertainty (eV) | Difference of image energies (eV) |
| --- | --- | --- | --- | --- |
| O | SrSeO3 | +0.38 | 0.07 | 0.17 |
| Se | Ba3Sr2PbSe6O18 (F1) | +0.12 | 0.03 | 0.04 |
| Se | SrSeO3 | +0.23 | 0.05 | 0.17 |
| Sr | Ba3Sr2PbSe6O18 (F1) | -0.28 | 0.07 | 0.13 |
| Ba | Ba3Sr2PbSe6O18 (F1) | -0.01 | 0.07 | 0.04 |

| Element | Phase | Reference | Up to five most prominent maxima, in eV (height in Mb) | Misfit to the reference (%) | Shift that aligns them (eV) |
| --- | --- | --- | --- | --- | --- |
| O | Ba3Sr2PbSe6O18 (F1) | BaSeO3 | +0.4 (1.49), +2.0 (0.938), +5.3 (0.743), +8.5 (0.458), +14.4 (0.487) | 18.9 | shapes differ |
| O | BaSeO3 | BaSeO3 | +0.5 (1.92), +2.0 (0.884), +4.7 (0.93), +8.4 (0.548), +15.9 (0.581) | the reference |  |
| O | SrSeO3 | BaSeO3 | +0.9 (1.89), +2.3 (0.875), +5.4 (1.05), +8.6 (0.516), +17.7 (0.6) | 14.7 | +0.38 ± 0.17 |
| O | PbSeO3 | BaSeO3 | +0.5 (1.34), +2.6 (1.29), +7.8 (0.385), +13.3 (0.583) | 36.9 | shapes differ |
| Se | Ba3Sr2PbSe6O18 (F1) | BaSeO3 | +0.6 (0.213), +4.2 (0.0297), +13.1 (0.0447) | 7.1 | +0.12 ± 0.05 |
| Se | BaSeO3 | BaSeO3 | +0.5 (0.231), +4.3 (0.0293), +12.7 (0.0513) | the reference |  |
| Se | SrSeO3 | BaSeO3 | +0.7 (0.213), +4.3 (0.0279), +13.6 (0.0504) | 11.8 | +0.23 ± 0.17 |
| Se | PbSeO3 | BaSeO3 | +0.8 (0.186), +13.0 (0.0419) | 16.7 | shapes differ |
| Sr | Ba3Sr2PbSe6O18 (F1) | SrSeO3 | +2.0 (0.0331), +5.7 (0.0208) | 6.1 | -0.28 ± 0.13 |
| Sr | SrSeO3 | SrSeO3 | +1.2 (0.0342), +2.4 (0.0352), +5.9 (0.0228) | the reference |  |
| Ba | Ba3Sr2PbSe6O18 (F1) | BaSeO3 | +2.5 (0.0101), +7.6 (0.00781) | 4.4 | -0.01 ± 0.07 |
| Ba | BaSeO3 | BaSeO3 | +2.4 (0.0103), +6.1 (0.00876) | the reference |  |

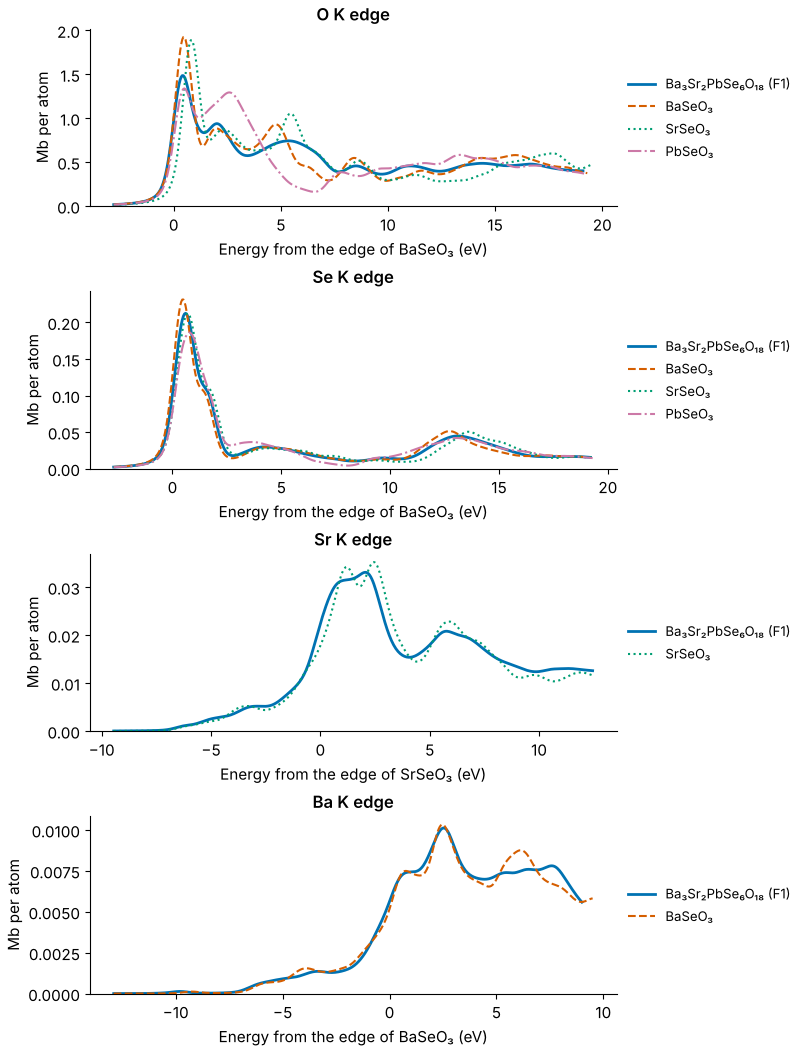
The K edges of a powder of Ba3Sr2PbSe6O18 (F1) and of its competing phases, with a whole core hole, in r²SCAN. Lines are broadened by a Gaussian of 0.7 eV and a Lorentzian of 0.4 eV. The hole's lifetime isn't included, and would blur a heavy element's edge much more.

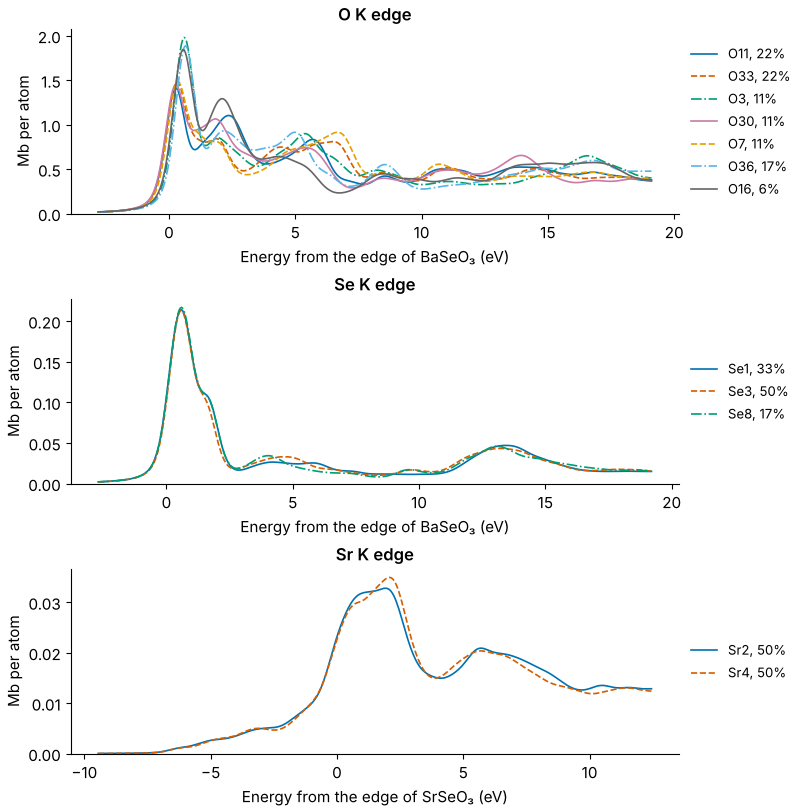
The K edges of single sites of Ba3Sr2PbSe6O18 (F1-1), each with the share of the element's atoms that it stands for.

### Wall times

Each is the whole time from the start to the converged result. Like runs can differ several times over from one machine to another.

```
VASP, r²SCAN, ground state, a hole in O3's 1s and its K edge, Ba3Sr2PbSe6O18 (F1-1), 60 atoms, 450 eV, 2×2×2 k-points, then 752 bands on 3×3×3: 19.9 min on 16 virtual CPU cores (AMD EPYC)
VASP, r²SCAN, ground state, a hole in O7's 1s and its K edge, Ba3Sr2PbSe6O18 (F1-1), 60 atoms, 450 eV, 2×2×2 k-points, then 752 bands on 3×3×3: 19.2 min on 16 virtual CPU cores (AMD EPYC)
VASP, r²SCAN, ground state, a hole in O11's 1s and its K edge, Ba3Sr2PbSe6O18 (F1-1), 60 atoms, 450 eV, 2×2×2 k-points, then 752 bands on 3×3×3: 55.2 min on 16 virtual CPU cores (Intel(R) Xeon(R) Processor)
VASP, r²SCAN, ground state, a hole in O16's 1s and its K edge, Ba3Sr2PbSe6O18 (F1-1), 60 atoms, 450 eV, 2×2×2 k-points, then 752 bands on 3×3×3: 28.3 min on 16 virtual CPU cores (Intel(R) Xeon(R) Processor @ 2.80GHz)
VASP, r²SCAN, ground state, a hole in O30's 1s and its K edge, Ba3Sr2PbSe6O18 (F1-1), 60 atoms, 450 eV, 2×2×2 k-points, then 752 bands on 3×3×3: 9.1 min on 16 virtual CPU cores (AMD EPYC)
VASP, r²SCAN, ground state, a hole in O33's 1s and its K edge, Ba3Sr2PbSe6O18 (F1-1), 60 atoms, 450 eV, 2×2×2 k-points, then 752 bands on 3×3×3: 19.8 min on 16 virtual CPU cores (AMD EPYC)
VASP, r²SCAN, ground state, a hole in O36's 1s and its K edge, Ba3Sr2PbSe6O18 (F1-1), 60 atoms, 450 eV, 2×2×2 k-points, then 752 bands on 3×3×3: 23.2 min on 16 virtual CPU cores (AMD EPYC)
VASP, r²SCAN, ground state, a hole in Se1's 1s and its K edge, Ba3Sr2PbSe6O18 (F1-1), 60 atoms, 450 eV, 2×2×2 k-points, then 752 bands on 3×3×3: 20.7 min on 16 virtual CPU cores (Intel(R) Xeon(R) Processor @ 2.80GHz)
VASP, r²SCAN, ground state, a hole in Se3's 1s and its K edge, Ba3Sr2PbSe6O18 (F1-1), 60 atoms, 450 eV, 2×2×2 k-points, then 752 bands on 3×3×3: 35.0 min on 16 virtual CPU cores (Intel(R) Xeon(R) Processor)
VASP, r²SCAN, ground state, a hole in Se8's 1s and its K edge, Ba3Sr2PbSe6O18 (F1-1), 60 atoms, 450 eV, 2×2×2 k-points, then 752 bands on 3×3×3: 23.6 min on 16 virtual CPU cores (AMD EPYC)
VASP, r²SCAN, ground state, a hole in Sr2's 1s and its K edge, Ba3Sr2PbSe6O18 (F1-1), 60 atoms, 450 eV, 2×2×2 k-points, then 752 bands on 3×3×3: 24.2 min on 16 virtual CPU cores (AMD EPYC)
VASP, r²SCAN, ground state, a hole in Sr4's 1s and its K edge, Ba3Sr2PbSe6O18 (F1-1), 60 atoms, 450 eV, 2×2×2 k-points, then 752 bands on 3×3×3: 26.3 min on 16 virtual CPU cores (Intel(R) Xeon(R) Processor @ 2.80GHz)
VASP, r²SCAN, ground state, a hole in Ba2's 1s and its K edge, Ba3Sr2PbSe6O18 (F1-1), 60 atoms, 450 eV, 2×2×2 k-points, then 752 bands on 3×3×3: 27.1 min on 16 virtual CPU cores (AMD EPYC)
VASP, r²SCAN, ground state, a hole in O4's 1s and its K edge, Ba3Sr2PbSe6O18 (F1-24), 60 atoms, 450 eV, 2×2×2 k-points, then 752 bands on 3×3×3: 16.6 min on 16 virtual CPU cores (Intel(R) Xeon(R) Processor)
VASP, r²SCAN, ground state, a hole in O9's 1s and its K edge, Ba3Sr2PbSe6O18 (F1-24), 60 atoms, 450 eV, 2×2×2 k-points, then 752 bands on 3×3×3: 68.4 min on 16 virtual CPU cores (Intel(R) Xeon(R) Processor)
VASP, r²SCAN, ground state, a hole in O20's 1s and its K edge, Ba3Sr2PbSe6O18 (F1-24), 60 atoms, 450 eV, 2×2×2 k-points, then 752 bands on 3×3×3: 24.1 min on 16 virtual CPU cores (Intel(R) Xeon(R) Processor)
VASP, r²SCAN, ground state, a hole in O24's 1s and its K edge, Ba3Sr2PbSe6O18 (F1-24), 60 atoms, 450 eV, 2×2×2 k-points, then 752 bands on 3×3×3: 27.2 min on 16 virtual CPU cores (Intel(R) Xeon(R) Processor @ 2.80GHz)
VASP, r²SCAN, ground state, a hole in O25's 1s and its K edge, Ba3Sr2PbSe6O18 (F1-24), 60 atoms, 450 eV, 2×2×2 k-points, then 752 bands on 3×3×3: 19.7 min on 16 virtual CPU cores (AMD EPYC)
VASP, r²SCAN, ground state, a hole in O26's 1s and its K edge, Ba3Sr2PbSe6O18 (F1-24), 60 atoms, 450 eV, 2×2×2 k-points, then 752 bands on 3×3×3: 18.4 min on 16 virtual CPU cores (AMD EPYC)
VASP, r²SCAN, ground state, a hole in O31's 1s and its K edge, Ba3Sr2PbSe6O18 (F1-24), 60 atoms, 450 eV, 2×2×2 k-points, then 752 bands on 3×3×3: 28.0 min on 16 virtual CPU cores (AMD EPYC)
VASP, r²SCAN, ground state, a hole in O32's 1s and its K edge, Ba3Sr2PbSe6O18 (F1-24), 60 atoms, 450 eV, 2×2×2 k-points, then 752 bands on 3×3×3: 21.3 min on 16 virtual CPU cores (AMD EPYC)
VASP, r²SCAN, ground state, a hole in Se5's 1s and its K edge, Ba3Sr2PbSe6O18 (F1-24), 60 atoms, 450 eV, 2×2×2 k-points, then 752 bands on 3×3×3: 21.6 min on 16 virtual CPU cores (Intel(R) Xeon(R) Processor @ 2.80GHz)
VASP, r²SCAN, ground state, a hole in Se7's 1s and its K edge, Ba3Sr2PbSe6O18 (F1-24), 60 atoms, 450 eV, 2×2×2 k-points, then 752 bands on 3×3×3: 22.1 min on 16 virtual CPU cores (Intel(R) Xeon(R) Processor @ 2.80GHz)
VASP, r²SCAN, ground state, a hole in Se8's 1s and its K edge, Ba3Sr2PbSe6O18 (F1-24), 60 atoms, 450 eV, 2×2×2 k-points, then 752 bands on 3×3×3: 20.3 min on 16 virtual CPU cores (Intel(R) Xeon(R) Processor @ 2.80GHz)
VASP, r²SCAN, ground state, a hole in Sr2's 1s and its K edge, Ba3Sr2PbSe6O18 (F1-24), 60 atoms, 450 eV, 2×2×2 k-points, then 752 bands on 3×3×3: 29.0 min on 16 virtual CPU cores (AMD EPYC)
VASP, r²SCAN, ground state, a hole in Sr4's 1s and its K edge, Ba3Sr2PbSe6O18 (F1-24), 60 atoms, 450 eV, 2×2×2 k-points, then 752 bands on 3×3×3: 11.6 min on 16 virtual CPU cores (AMD EPYC)
VASP, r²SCAN, ground state, a hole in Ba1's 1s and its K edge, Ba3Sr2PbSe6O18 (F1-24), 60 atoms, 450 eV, 2×2×2 k-points, then 752 bands on 3×3×3: 25.2 min on 16 virtual CPU cores (AMD EPYC)
VASP, r²SCAN, ground state, a hole in Ba4's 1s and its K edge (the edge failed), Ba3Sr2PbSe6O18 (F1-24), 60 atoms, 450 eV, 2×2×2 k-points: 164.5 min on 16 virtual CPU cores (Intel(R) Xeon(R) Processor)
VASP, r²SCAN, ground state, a hole in O2's 1s and its K edge, BaSeO3, 80 atoms, 450 eV, 2×2×2 k-points, then 1040 bands on 3×3×2: 22.8 min on 16 virtual CPU cores (AMD EPYC)
VASP, r²SCAN, ground state, a hole in Se1's 1s and its K edge, BaSeO3, 80 atoms, 450 eV, 2×2×2 k-points, then 1040 bands on 3×3×2: 30.9 min on 16 virtual CPU cores (AMD EPYC)
VASP, r²SCAN, ground state, a hole in Ba1's 1s and its K edge, BaSeO3, 80 atoms, 450 eV, 2×2×2 k-points, then 1040 bands on 3×3×2: 34.0 min on 16 virtual CPU cores (Intel(R) Xeon(R) Processor)
VASP, r²SCAN, ground state, a hole in O2's 1s and its K edge, SrSeO3, 40 atoms, 450 eV, 2×2×2 k-points, then 480 bands on 3×3×3: 11.3 min on 16 virtual CPU cores (Intel(R) Xeon(R) Processor)
VASP, r²SCAN, ground state, a hole in Se1's 1s and its K edge, SrSeO3, 40 atoms, 450 eV, 2×2×2 k-points, then 480 bands on 3×3×3: 8.6 min on 16 virtual CPU cores (AMD EPYC)
VASP, r²SCAN, ground state, a hole in Sr1's 1s and its K edge, SrSeO3, 40 atoms, 450 eV, 2×2×2 k-points, then 480 bands on 3×3×3: 7.8 min on 16 virtual CPU cores (Intel(R) Xeon(R) Processor)
VASP, r²SCAN, ground state, a hole in O1's 1s and its K edge, PbSeO3, 40 atoms, 450 eV, 2×2×2 k-points, then 464 bands on 3×3×3: 8.1 min on 16 virtual CPU cores (AMD EPYC)
VASP, r²SCAN, ground state, a hole in O2's 1s and its K edge, PbSeO3, 40 atoms, 450 eV, 2×2×2 k-points, then 464 bands on 3×3×3: 8.4 min on 16 virtual CPU cores (AMD EPYC)
VASP, r²SCAN, ground state, a hole in Se1's 1s and its K edge, PbSeO3, 40 atoms, 450 eV, 2×2×2 k-points, then 464 bands on 3×3×3: 5.5 min on 16 virtual CPU cores (Intel(R) Xeon(R) Processor)
```

## Surface energies, cleavage and equilibrium shape of Ba₃Sr₂PbSe₆O₁₈, polymorph F1

### Set-up

The slabs are cut from F1-1, the ordering of polymorph F1 that stands for the most weight at 300 K, 42%. Miller indices refer to the conventional P1 cell with a = 8.670, b = 10.691 and c = 11.109 Å, α = 107.1°, β = 92.4° and γ = 98.2°.

A face's energy γ is what it costs to make a unit of its area, found from a slab with two faces: γ = (E_slab − N e_crystal)/2A, where the slab has N atoms and A is the area of one side. It sets which faces a crystal shows, where it cleaves, and how much small particles or thin films pay for their surface.

The many faces and cuts are ranked first in PET-MAD, an open machine-learned potential trained on r²SCAN, with the D3 dispersion correction added. The faces tried are the lattice's densest planes and those whose planes of atoms lie furthest apart. Each is cut between every two planes of atoms, through a plane whose atoms can be shared between the two sides, and along the path that breaks the weakest bonds, which needn't be flat. Every slab has the crystal's own composition. The lowest cuts are relaxed with their middle held, first in their own symmetry and then after a random shake of 0.1 Å.

### The ranking in PET-MAD

| Face | Spacing of lattice planes (Å) | Widest empty space between planes of atoms (Å) | Faces of its kind, with their opposites |
| --- | --- | --- | --- |
| (001) | 10.58 | 0.50 | 2 |
| (010) | 10.08 | 0.97 | 2 |
| (0 1 −1) | 8.74 | 1.38 | 2 |
| (100) | 8.55 | 0.79 | 2 |
| (1 −1 0) | 7.12 | 0.34 | 2 |
| (1 0 −1) | 6.96 | 0.52 | 2 |
| (011) | 6.39 | 0.27 | 2 |
| (101) | 6.38 | 2.08 | 2 |
| (1 −1 1) | 6.33 | 0.49 | 2 |
| (110) | 6.05 | 0.59 | 2 |
| (−1 1 1) | 5.55 | 1.25 | 2 |
| (1 4 −3) | 2.28 | 1.05 | 2 |
| (1 0 −5) | 2.10 | 0.98 | 2 |

(1 4 −3) and (1 0 −5) gave no usable slab, being too large or rejected as below.

For the cuts that were relaxed the program returned the following, with energies in J/m². Each relaxation has at most 90 steps, and a shake is kept only if it gains over 0.02 J/m² and 4%. A result is rejected if an atom moves over 3 Å, atoms come too close, the slab swells by 2.4 Å or its surface energy falls below −0.03 J/m², which may also drop a real reconstruction. Broken bonds are counted for one surface cell, whose area is given. A bond's cutoff is put in the widest gap among that pair's distances in the crystal, between 1.15 and 1.4 times the shortest, which gives 3.49 Å for Ba–O, 3.40 Å for Pb–O, 3.42 Å for Sr–O and 2.16 Å for Se–O.

| Face | Atoms | Area (Å²) | Like sides | Broken bonds | Largest move (Å) | As cut | Relaxed | Shaken |
| --- | --- | --- | --- | --- | --- | --- | --- | --- |
| (101) | 120 | 152.2 | no | 4 Sr–O, 2 Pb–O, 6 Ba–O | 0.44 | 0.465 | 0.414 | 0.414 |
| (010) | 60 | 96.2 | no | 2 Sr–O, 6 Ba–O, 4 Pb–O | 0.25 | 0.484 | 0.426 | 0.426 |
| (010) | 60 | 96.2 | no | 6 Ba–O, 5 Sr–O, 1 Pb–O | 0.34 | 0.530 | 0.463 | 0.463 |
| (010) | 60 | 96.2 | no | 5 Sr–O, 1 Pb–O, 6 Ba–O | 0.33 | 0.531 | 0.463 | 0.463 |
| (010) | 120 | 192.5 | no | 4 Sr–O, 1 Se–O, 13 Ba–O, 8 Pb–O | 1.92 | 0.772 | 0.529 (cut to 40 steps, as more were rejected) | rejected |
| (1 0 −1) | 120 | 139.5 | no | 12 Ba–O, 6 Sr–O, 6 Pb–O | 1.05 | 0.724 | 0.559 | 0.559 |
| (101) | 120 | 152.2 | no | 4 Pb–O, 12 Ba–O, 8 Sr–O | 0.31 | 0.623 | 0.560 | 0.560 |
| (100) | 120 | 113.5 | no | 10 Ba–O, 2 Sr–O, 6 Pb–O | 0.79 | 0.804 | 0.564 | 0.564 |
| (1 0 −1) | 120 | 139.5 | no | 12 Ba–O, 4 Pb–O, 8 Sr–O | 1.01 | 0.750 | 0.579 | 0.579 |
| (110) | 120 | 160.3 | no | 12 Ba–O, 2 Pb–O, 4 Sr–O | 1.08 | 0.717 | 0.586 | 0.586 |
| (100) | 120 | 113.5 | no | 5 Sr–O, 8 Ba–O, 5 Pb–O | 1.06 | 0.884 | 0.598 | 0.598 |
| (110) | 120 | 160.3 | no | 10 Pb–O, 12 Ba–O, 4 Sr–O | 0.46 | 0.772 | 0.619 | 0.619 |
| (0 1 −1) | 120 | 111.0 | no | 6 Pb–O, 12 Sr–O | 0.52 | 0.997 | 0.662 | 0.662 |
| (1 −1 1) | 120 | 153.3 | no | 6 Sr–O, 6 Pb–O, 12 Ba–O | 0.62 | 0.797 | 0.668 | 0.668 |
| (−1 1 1) | 120 | 174.7 | no | 12 Sr–O, 18 Ba–O, 6 Pb–O | 1.20 | 0.977 | 0.692 | 0.692 |
| (011) | 120 | 151.8 | no | 8 Pb–O, 14 Ba–O, 8 Sr–O | 1.01 | 1.113 | 0.705 | 0.705 |
| (0 1 −1) | 120 | 111.0 | no | 18 Ba–O | 0.28 | 0.857 | 0.706 | 0.706 |
| (1 0 −1) | 120 | 139.5 | no | 10 Ba–O, 2 Se–O, 8 Pb–O, 4 Sr–O | 2.15 | 1.293 | 0.722 | 0.722 |
| (110) | 120 | 160.3 | no | 4 Pb–O, 8 Sr–O, 12 Ba–O | 0.91 | 1.081 | 0.759 | 0.759 |
| (1 −1 0) | 120 | 136.4 | no | 4 Se–O, 8 Pb–O, 12 Ba–O, 2 Sr–O | 2.36 | 1.734 | 0.768 | 0.767 |
| (001) | 60 | 91.7 | no | 12 Ba–O, 4 Pb–O, 4 Sr–O | 2.46 | 1.339 | 0.778 | 0.778 |
| (1 −1 0) | 120 | 136.4 | no | 14 Ba–O, 8 Sr–O, 8 Pb–O | 1.24 | 1.295 | 0.785 | 0.785 |
| (−1 1 1) | 120 | 174.7 | no | 8 Pb–O, 16 Ba–O, 2 Se–O, 10 Sr–O | 2.31 | 1.419 | 0.788 | 0.788 |
| (001) | 60 | 91.7 | no | 4 Pb–O, 8 Ba–O, 8 Sr–O | 2.53 | 1.423 | 0.789 | 0.789 |
| (1 −1 0) | 120 | 136.4 | no | 16 Ba–O, 7 Sr–O, 7 Pb–O | 1.32 | 1.308 | 0.816 | 0.816 |
| (1 −1 1) | 120 | 153.3 | no | 20 Ba–O, 5 Sr–O, 5 Pb–O | 2.44 | 1.281 | 0.826 | 0.816 |
| (100) | 120 | 113.5 | no | 7 Ba–O, 2 Se–O, 5 Pb–O, 2 Sr–O | 0.73 | 1.091 | 0.839 | 0.839 |
| (001) | 60 | 91.7 | no | 10 Ba–O, 6 Sr–O, 2 Pb–O | 0.94 | 1.140 | 0.874 | 0.874 |
| (011) | 120 | 151.8 | no | 3 Se–O, 8 Pb–O, 11 Ba–O, 5 Sr–O | 1.71 | 1.454 | 0.901 | 0.900 |
| (001) | 60 | 91.7 | no | 8 Ba–O, 2 Se–O, 3 Sr–O, 3 Pb–O | 2.17 | 1.492 | 0.945 | 0.945 |
| (001) | 60 | 91.7 | no | 2 Se–O, 3 Pb–O, 8 Ba–O, 5 Sr–O | 2.49 | 1.709 | 1.175 | 1.175 |
| (001) | 60 | 91.7 | no | 2 Se–O, 5 Sr–O, 8 Ba–O, 3 Pb–O | 2.51 | 1.700 | 1.176 | 1.176 |
| (1 −1 1) | 120 | 153.3 | no | 12 Ba–O, 10 Sr–O, 4 Se–O, 2 Pb–O | 2.25 | 1.681 | 1.259 | rejected |

A face's best cut is its lowest, though a tie within 5% goes to one with like sides, and then to the one with fewest atoms. The whole ranking took 9 minutes on a machine with 60 CPU cores.

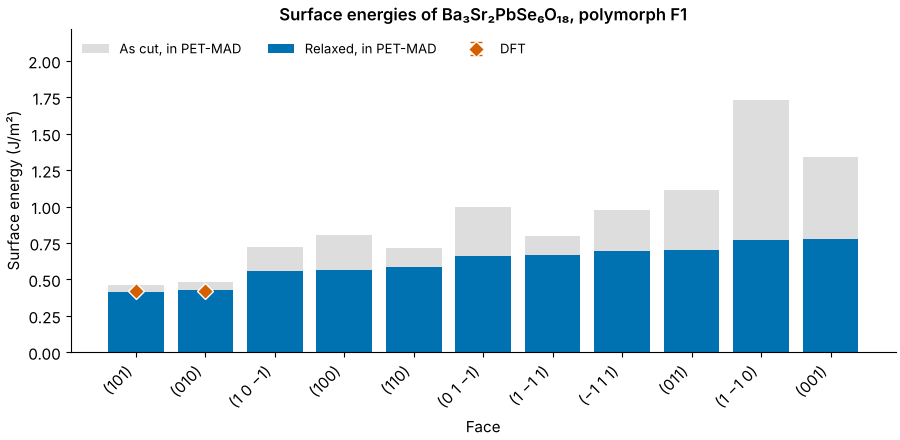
The energy of each face's best cut, before and after relaxing in PET-MAD, and in DFT for the faces that were run there, with their numerical errors where those are larger than the markers.

### The equilibrium shape

By Wulff's construction, the shape of least surface energy for its volume has each face at a distance from the centre in proportion to its γ. A face whose plane lies outside the others' doesn't appear. Where a slab's sides differ, both get their mean energy.

| Face | γ (J/m²) | Share of the area |
| --- | --- | --- |
| (101) | 0.414 | 32% |
| (010) | 0.426 | 32% |
| (1 0 −1) | 0.559 | 23% |
| (100) | 0.564 | 4% |
| (110) | 0.586 | 2% |
| (0 1 −1) | 0.662 | 7% |
| (1 −1 1) | 0.668 | under 1% |
| (−1 1 1) | 0.692 | none |
| (011) | 0.705 | under 1% |
| (1 −1 0) | 0.768 | under 1% |
| (001) | 0.778 | none |

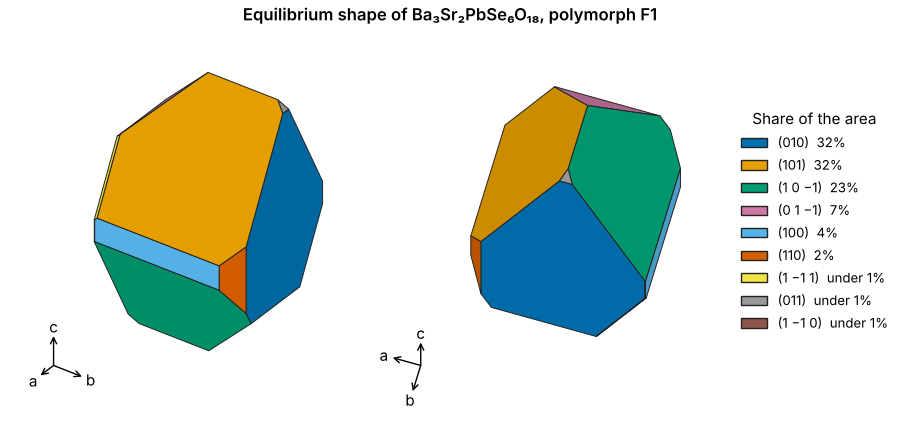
The equilibrium shape by Wulff's construction from PET-MAD's surface energies, seen from two directions. Faces that symmetry makes equal share a colour with their opposites, and the arrows are the cell's edges. It lacks (1 4 −3), (1 0 −5), which gave no usable slab.

The mean over the area is Σ share × γ = 0.478 J/m², and the faces' spread about it is 17% of that. With the distances in units of γ, the shape has an area of 5.061 and a volume of 0.8069, so its shape factor A/V^(2/3) is 5.84, against (36π)^(1/3) = 4.84 for a sphere. The crystal has 16.17 Å³ an atom, so a particle whose volume is that of a cube of side L has a surface energy per atom of 29.85 meV/Å² × 5.84 × 16.17 Å³/L, which is 56 meV for 5 nm, 14 meV for 20 nm and 3 meV for 100 nm.

### Slabs in DFT

The faces (101) and (010) are calculated in r²SCAN+rVV10, in VASP with a 600 eV cutoff. Each run starts from PET-MAD's slab. After each DFT point, the next geometry is the least of PET-MAD's energy with its slope corrected to DFT's forces, within 0.2 Å.

#### The (101) face

The slab has 120 atoms in 2 repeats of the crystal, and as cut is 11.5 Å thick between its outermost atoms, with 15.8 Å of vacuum. Its surface cell is 10.691 by 14.376 Å at 98.1°, with an area of 152.15 Å², and its k-mesh is 2×1×1. The cut breaks 4 Sr–O bonds, 2 Pb–O bonds and 6 Ba–O bonds in each surface cell. For speed the projectors are applied in real space, here and in the crystal's run. Its two sides differ, so a dipole correction is applied, and the energy is the mean of the two. The 60 atoms nearest the middle are held.

The crystal itself is calculated first, in a cell with the same surface vectors and a 2×1×2 mesh, so that errors of the mesh cancel. VASP printed:

```
  FREE ENERGIE OF THE ION-ELECTRON SYSTEM (eV)
  ---------------------------------------------------
  free  energy   TOTEN  =      -848.34528871 eV

  energy  without entropy=     -848.34528871  energy(sigma->0) =     -848.34528871

 POSITION                                       TOTAL-FORCE (eV/Angst)
 -----------------------------------------------------------------------------------
      3.31203      1.14394      1.08494         0.001887      0.002327      0.007717
      5.89635      6.21120      5.28431        -0.001772      0.007350     -0.003934
      4.77938     -1.34584      2.58151        -0.006321     -0.002243     -0.004354
      2.40694     -3.03928      3.82636         0.001520     -0.002954      0.006734
      7.27549      8.46540      5.24376         0.002657      0.001732      0.003844
      4.97928     13.14342      1.17380        -0.000964     -0.001322      0.001920
      5.26450     -3.29237      5.31280         0.000800      0.003789     -0.008875
     -0.09112     13.14465      1.11427         0.004537      0.002423     -0.001745
      3.63316     10.86340      1.14023         0.003341      0.001918      0.004465
      6.76623     10.52133      2.37426        -0.001502      0.000174     -0.002707
      1.89324      8.69082      5.32184         0.000380      0.008052      0.003489
      4.18695      8.83551      4.02358         0.000713     -0.001956      0.006487
     -1.61842     10.64527      1.09295         0.001866     -0.001104      0.012535
      3.04492      1.47686      5.25492        -0.001556      0.006426     -0.006127
     -0.07482      8.24578      2.50429        -0.008492      0.000371      0.001997
      8.11000      6.32069      3.88938        -0.000182     -0.007950      0.006445
      4.47202      3.70675      5.19919         0.000749     -0.001637      0.004364
      2.15457      8.39977      1.13290        -0.000525      0.001862      0.004060
      0.36451      6.19737      5.33756        -0.003010      0.001544     -0.004254
      7.69607      8.41930      1.08220         0.004672      0.005952     -0.004067
      0.79337      6.13295      1.13313         0.000878      0.003127      0.001694
      3.89631      5.80500      2.36793        -0.005516     -0.000263     -0.004128
     -0.99449      3.96078      5.28822        -0.000597      0.007655      0.000188
      1.31584      4.11846      4.01923        -0.003378     -0.002914      0.005302
      6.17815      5.90447      1.03945         0.004230      0.004806      0.016500
      0.15888     -3.23169      5.25002        -0.000114      0.004528     -0.002849
      7.63817      3.34303      2.58307         0.000158      0.005543     -0.008655
      5.23539      1.58588      3.79830        -0.003338     -0.001686      0.002863
      1.55416     -0.99004      5.24107        -0.004329     -0.002034      0.001174
     -0.79228      3.62318      1.17296         0.005145     -0.007263      0.004633
      8.12871      1.46483      5.30808        -0.000017      0.005520     -0.005379
      4.81223      3.67037      1.10944         0.008813      0.006513     -0.010704
      8.55054      1.35438      1.13176         0.004083      0.004973      0.003780
      0.99479      1.04660      2.36042        -0.004031     -0.001119     -0.005752
      6.78580     -0.78509      5.27061         0.000581      0.008329      0.005963
      9.11624     -0.63350      4.03259         0.001513     -0.004242      0.007328
      2.73871      9.71560      4.24037        -0.000508     -0.022195     -0.011538
      4.18463     12.06090      2.22327         0.031243      0.021002     -0.020492
      6.72018      7.24265      4.20018         0.014115     -0.016192     -0.006574
      2.44045      0.15456      2.16762         0.019042     -0.009405      0.010645
     -0.14220      4.98883      4.23203         0.024162      0.019100     -0.023802
      1.33163      7.34931      2.19603        -0.011038     -0.000531      0.005285
      3.85740      2.50119      4.16104         0.017192      0.006930     -0.008920
      8.21783      9.63909      2.16815        -0.051460      0.008289      0.024045
      7.65666      0.23645      4.22141         0.011051     -0.016165     -0.002921
      9.09315      2.55098      2.22204        -0.036999     -0.002172     -0.021678
      0.98045     -2.19441      4.17690         0.000177     -0.013778     -0.006758
      5.33526      4.90896      2.15092        -0.009165     -0.036030      0.007218
      5.89805      1.32422      1.28664        -0.000525     -0.000300      0.001146
      7.12266      3.85239      5.11124        -0.001477      0.000791      0.002808
      0.96098     10.77931      1.29513        -0.001338     -0.001525     -0.000258
      4.20035     -0.93306      5.09706        -0.001943     -0.000219      0.002446
      3.17173      6.19068      5.06187        -0.002383      0.000521      0.002014
      9.80740     -1.08723      1.34076        -0.000064     -0.000118      0.001101
      0.28143      1.46672      5.05582        -0.001153      0.001607      0.002068
      4.89853      8.41205      1.32463        -0.000560     -0.000411      0.000877
      8.09151     -3.28457      5.06698        -0.001856      0.000400      0.001068
      1.99673      3.66381      1.32846        -0.000114      0.000492      0.002374
     -0.63367      8.52764      5.14739         0.000157      0.001608      0.001342
      8.70850      6.10181      1.24279         0.000562      0.002074     -0.001447
 -----------------------------------------------------------------------------------
    total drift:                                0.023827     -0.045531     -0.071902
```

Its 60 atoms have −848.3453 eV, or −14.13909 eV each, and its largest force is 0.057 eV/Å. Those leftover forces are taken off the slab's, and the work that they do is added back to its energy, so that only the face moves the atoms.

The slab's point 1:

```
       N       E                     dE             d eps       ncg     rms          rms(c)
DAV:   1    -0.168886625347E+04   -0.16889E+04   -0.22185E+01  3210   0.160E+01    0.183E+01
DAV:   2    -0.168901587066E+04   -0.14962E+00   -0.31704E+00  3675   0.408E+00    0.147E+01
DAV:   3    -0.168881143544E+04    0.20444E+00   -0.14537E+00  4050   0.385E+00    0.204E+00
DAV:   4    -0.168878100661E+04    0.30429E-01   -0.33264E-01  3390   0.145E+00    0.165E+00
DAV:   5    -0.168873177496E+04    0.49232E-01   -0.16173E-01  4200   0.121E+00    0.514E-01
DAV:   6    -0.168873042035E+04    0.13546E-02   -0.28264E-02  3465   0.388E-01    0.400E-01
DAV:   7    -0.168872659546E+04    0.38249E-02   -0.46591E-03  3990   0.296E-01    0.256E-01
DAV:   8    -0.168872384168E+04    0.27538E-02   -0.46742E-03  3570   0.209E-01    0.168E-01
DAV:   9    -0.168872455298E+04   -0.71130E-03   -0.95723E-03  3900   0.314E-01    0.153E-01
DAV:  10    -0.168872545328E+04   -0.90030E-03   -0.23954E-03  3480   0.208E-01    0.753E-02
DAV:  11    -0.168872792527E+04   -0.24720E-02   -0.32136E-03  3315   0.152E-01    0.745E-02
DAV:  12    -0.168873023728E+04   -0.23120E-02   -0.29596E-03  3630   0.103E-01    0.614E-02
DAV:  13    -0.168873065512E+04   -0.41785E-03   -0.25989E-04  2895   0.502E-02    0.549E-02
DAV:  14    -0.168873078642E+04   -0.13129E-03   -0.28957E-05  1890   0.265E-02    0.511E-02
DAV:  15    -0.168873241990E+04   -0.16335E-02   -0.65346E-04  2610   0.432E-02    0.195E-02
DAV:  16    -0.168873299710E+04   -0.57720E-03   -0.35207E-04  2745   0.358E-02    0.286E-02
DAV:  17    -0.168873311891E+04   -0.12181E-03   -0.34593E-05  1920   0.252E-02    0.187E-02
DAV:  18    -0.168873342676E+04   -0.30785E-03   -0.16626E-04  2340   0.264E-02    0.174E-02
DAV:  19    -0.168873350653E+04   -0.79771E-04   -0.34534E-05  1980   0.252E-02    0.102E-02
DAV:  20    -0.168873350217E+04    0.43580E-05   -0.16158E-04  2490   0.199E-02
   1 F= -.16887335E+04 E0= -.16887335E+04  d E =-.994375E-21

  FREE ENERGIE OF THE ION-ELECTRON SYSTEM (eV)
  ---------------------------------------------------
  free  energy   TOTEN  =     -1688.73350217 eV

  energy  without entropy=    -1688.73350217  energy(sigma->0) =    -1688.73350217

 dipolmoment           0.000000      0.000000     -0.001939 electrons x Angstroem

 POSITION                                       TOTAL-FORCE (eV/Angst)
 -----------------------------------------------------------------------------------
      5.08368      1.21125      8.08533         0.042176     -0.021737     -0.081099
      0.53272     11.21841      8.26836         0.059642     -0.008299     -0.038542
      8.04693      6.07252      8.19061         0.015975     -0.019004     -0.057026
      1.37625      4.12828      8.27405         0.017572     -0.027849      0.000876
      4.25348      8.76549      8.29280         0.024457     -0.022993      0.011103
      7.13032     13.56436      8.30547         0.017408     -0.008164     -0.004296
      4.53630      3.61495      9.15897        -0.027170     -0.070019     -0.092564
     -0.56093     13.29429      9.34986        -0.002150     -0.013114     -0.057962
      7.32646      8.39870      9.31825        -0.023962     -0.044437     -0.084306
      8.82283     10.96897      9.36228         0.022237      0.064725     -0.079446
      2.90385      1.52932      9.43250         0.027938      0.024421     -0.113383
      4.75394     13.39340      9.38484         0.014347      0.052907     -0.064392
      5.80201      6.22258      9.45111         0.015734      0.023669     -0.079781
      9.69392      3.93364      9.37985         0.011380      0.051249     -0.049614
      8.05238      1.48504      9.34974        -0.024947     -0.019579     -0.086182
      3.27376     10.93831      9.38857        -0.024309     -0.024850     -0.042069
      1.89531      8.67435      9.43414         0.066091      0.034415     -0.033248
      0.33336      6.21662      9.46489        -0.019396     -0.092152     -0.071000
      4.93885      0.16217     11.51816        -0.030028     -0.023945      0.090358
      6.45677      2.67700     11.56090         0.010882      0.084670      0.078144
      0.04338      9.63325     11.56364        -0.040595     -0.115081     -0.282059
      7.83352      4.90297     11.57166         0.019539      0.039889      0.055116
      1.54359     12.15968     11.58815        -0.018788     -0.030579      0.017662
      9.36081      7.40236     11.59298         0.126042      0.217015     -0.139530
      5.28189      9.84369     11.61047         0.049584      0.031154     -0.004839
      0.91527      2.65748     11.61161        -0.105796     -0.059500      0.089923
     10.24530      0.39066     11.61184        -0.023340      0.056922     -0.001408
      2.39387      5.12111     11.61894         0.044831      0.034735     -0.015151
      6.63030     12.11249     11.65167        -0.028688     -0.114620      0.020999
      3.73999      7.40113     11.65251        -0.077334     -0.098702      0.090142
      8.41737      9.53591     12.83912         0.124236     -0.065825     -0.054617
      2.65702      0.06271     12.84664         0.038290     -0.044337      0.004026
      5.52694      4.77904     12.85297         0.039567     -0.007511     -0.024572
      9.37712      2.50349     12.98300        -0.038741      0.016026      0.002431
      1.51073      7.14347     13.06022        -0.046900      0.018127      0.010054
      4.36952     11.83234     13.06178         0.010425     -0.027431      0.011487
      1.96675     10.07519     14.27701         0.058124     -0.059112     -0.025498
      9.82952      5.45003     14.30507        -0.013307      0.028136     -0.009989
      6.87071      0.57839     14.36809        -0.010948     -0.022664     -0.000226
      8.73843     12.60777     14.49794        -0.034902      0.006761     -0.013451
      2.94766      3.09321     14.50229        -0.041534      0.043610      0.022172
      5.84760      7.85580     14.51130        -0.118305      0.077715      0.060029
      1.20337     12.19606     15.67790        -0.013256     -0.115345     -0.094282
      8.97675      7.49927     15.71977        -0.067678     -0.046168     -0.009385
      6.03620      2.72311     15.72247        -0.050060     -0.111808     -0.052342
      7.58146      5.25762     15.72873         0.036455      0.091282      0.030644
     -0.22373      9.96617     15.73363         0.068145      0.032036     -0.091625
      3.51716      7.70422     15.74932         0.104717      0.199102      0.176877
      4.65705      0.46891     15.76302        -0.011716      0.040982      0.052849
      6.42809     12.45008     15.76692         0.002875     -0.008376     -0.069633
      4.86007      9.95414     15.78678        -0.086710     -0.137908      0.247055
      1.99585      5.19694     15.79151         0.035955      0.067502     -0.029906
      0.65395      2.94852     15.80054         0.081728      0.070095     -0.087672
      9.81645      0.45507     15.81627        -0.010350     -0.003727     -0.068449
      1.69403      8.62735     17.89168        -0.077643     -0.039592      0.067492
      3.22001     11.16611     17.91300         0.019679      0.110625      0.071272
      9.55268      3.87631     17.98018        -0.019204     -0.045581      0.082025
      4.57815     13.43502     17.96262        -0.026233     -0.057934      0.063040
      0.25232      6.40880     17.97766         0.032597      0.038706      0.037611
      8.07113      1.68148     17.97737         0.027618      0.023645      0.076655
      4.12402      4.02582     17.92920         0.011920      0.023876      0.060846
      8.43188     11.10822     17.95147        -0.032121     -0.019016      0.081333
      6.91708      8.91313     18.00509         0.054431      0.068871      0.112502
     -0.75852     13.52952     17.91722         0.017781      0.061103      0.118815
      5.33373      6.39350     18.04094        -0.024113     -0.061707      0.076960
      2.39849      1.69988     18.17471        -0.041680     -0.057241      0.085709
      7.15329      3.90181     19.04635        -0.035759     -0.020105      0.000590
     -0.65907      8.60745     19.06832        -0.044249      0.017326     -0.007234
      2.20841     13.29529     19.06744        -0.020708      0.006767     -0.006443
      6.13306     11.21253     19.11048        -0.048857      0.031616      0.071076
      0.00774      1.11863     19.24078        -0.044244      0.049319      0.076470
      2.93814      5.94700     19.16660        -0.025131      0.025859      0.055080
      3.83999      2.33355      8.23503        -0.031716      0.027244      0.131536
     -0.96099     11.99139      8.30784        -0.058830     -0.009802      0.042717
      6.74254      7.12759      8.31801        -0.025233      0.023636      0.061340
      7.67791      0.16015      8.31388         0.034404     -0.016788      0.074424
     -0.09517      4.96480      8.34850        -0.016379      0.066805      0.062554
      2.81730      9.66013      8.34525        -0.040891     -0.029036      0.048597
      2.06662     13.39827     12.62963        -0.035600      0.090899      0.185798
     -0.82819      8.64387     12.64633        -0.200235     -0.047337      0.459719
      6.97854      3.89679     12.64686        -0.078811     -0.032870      0.231565
      0.09234      1.60701     12.67474         0.066672      0.046991     -0.012973
      5.82451     11.04029     12.70075        -0.008256      0.083392      0.011518
      2.94534      6.31861     12.70197         0.074497      0.054968     -0.000724
      0.58876     10.99050     14.63974        -0.034311      0.085384      0.059270
      8.40303      6.29490     14.65560         0.045947     -0.004335     -0.044125
      5.48089      1.50035     14.67889         0.079584      0.090210     -0.059466
      4.38801      8.72575     14.70011         0.118490     -0.152026     -0.449206
      7.28039     13.47814     14.71074         0.028556     -0.005876     -0.165234
      1.49942      3.97331     14.71908        -0.010806     -0.155186     -0.231275
      0.75835      7.68363     19.00511         0.081119      0.022436     -0.065885
      8.55657      2.94787     19.03148         0.010892     -0.013411     -0.040899
      3.66637     12.43352     19.01038         0.013486     -0.075366     -0.065513
      7.46614     10.19108     19.03486         0.019343     -0.086003     -0.087686
      4.48127      5.28694     19.04959         0.010050     -0.021991     -0.042270
      1.56921      0.50949     19.10459         0.035652     -0.028213     -0.117409
      2.14080     13.29024      9.28022         0.039690     -0.057842      0.138850
      7.11621      3.89713      9.31527         0.046621     -0.038260      0.154196
      2.62940      9.81353     11.76535         0.106617      0.010509     -0.221456
     -0.27831      5.03702     11.77384         0.033925     -0.093538     -0.154035
      0.93170      7.55625     15.57577        -0.086680      0.009584      0.213838
      3.85401     12.34170     15.58994        -0.021161      0.118136      0.147273
      1.43038      4.11088     18.04469        -0.056953      0.030806     -0.143558
      7.16622     13.52663     18.06926        -0.038081      0.007951     -0.155087
      0.23132      1.46431      9.17875        -0.010249     -0.000615      0.126789
      3.15763      6.14671      9.18455         0.020495      0.024731      0.123218
      6.08323     10.91668      9.19684         0.015608     -0.008695      0.109826
      3.65923      2.66975     11.80334        -0.045555     -0.034332     -0.255332
     -1.27192     12.15312     11.80717        -0.055244      0.133431     -0.144214
      6.53875      7.40208     11.81946        -0.081146      0.000509     -0.198243
      7.70402      9.95603     15.53453         0.108987      0.041565      0.210776
      1.93243      0.44838     15.54058         0.002950     -0.010164      0.216472
      4.82287      5.20474     15.54569         0.066986     -0.094210      0.133276
      0.42069     11.14043     18.15075         0.006931     -0.022952     -0.133391
      8.14995      6.42482     18.16301        -0.016191      0.007218     -0.117002
      5.26971      1.63703     18.17524         0.009969      0.041295     -0.119075
     -0.59955      8.57030      9.35005        -0.006726      0.005773      0.102689
      7.46921      0.35951     11.72149        -0.011912     -0.036069     -0.284863
      8.81827      2.78535     15.62610        -0.041995     -0.012138      0.296918
      4.21991      8.87202     17.99812         0.015966     -0.035265     -0.120434
 -----------------------------------------------------------------------------------
    total drift:                                0.206714      0.039257      0.117538
```

The slab's point 2:

```
       N       E                     dE             d eps       ncg     rms          rms(c)
DAV:   1    -0.168727439434E+04   -0.16873E+04   -0.36219E+02  2475   0.404E+01    0.337E+00
DAV:   2    -0.168868245590E+04   -0.14081E+01   -0.15505E+01  3360   0.120E+01    0.156E+00
DAV:   3    -0.168877995809E+04   -0.97502E-01   -0.10496E+00  3930   0.273E+00    0.147E+00
DAV:   4    -0.168876644089E+04    0.13517E-01   -0.61732E-02  3765   0.708E-01    0.109E+00
DAV:   5    -0.168876812705E+04   -0.16862E-02   -0.13982E-01  3690   0.971E-01    0.548E-01
DAV:   6    -0.168876628663E+04    0.18404E-02   -0.29181E-02  3615   0.503E-01    0.379E-01
DAV:   7    -0.168876547917E+04    0.80746E-03   -0.15256E-02  4200   0.263E-01    0.201E-01
DAV:   8    -0.168876556294E+04   -0.83776E-04   -0.23224E-03  3555   0.169E-01    0.213E-01
DAV:   9    -0.168876561916E+04   -0.56219E-04   -0.22426E-03  3615   0.115E-01    0.183E-01
DAV:  10    -0.168876528218E+04    0.33699E-03   -0.72508E-04  3510   0.894E-02    0.116E-01
DAV:  11    -0.168876529048E+04   -0.83080E-05   -0.14839E-03  3510   0.990E-02    0.302E-02
DAV:  12    -0.168876536792E+04   -0.77436E-04   -0.21362E-04  2610   0.377E-02    0.207E-02
DAV:  13    -0.168876558137E+04   -0.21345E-03   -0.16287E-04  2595   0.357E-02    0.217E-02
DAV:  14    -0.168876580119E+04   -0.21982E-03   -0.23644E-04  2790   0.403E-02    0.113E-02
DAV:  15    -0.168876591925E+04   -0.11806E-03   -0.95113E-05  2220   0.266E-02    0.921E-03
DAV:  16    -0.168876599333E+04   -0.74079E-04   -0.36283E-05  1995   0.231E-02    0.662E-03
DAV:  17    -0.168876608806E+04   -0.94724E-04   -0.68154E-05  2145   0.197E-02    0.601E-03
DAV:  18    -0.168876612418E+04   -0.36124E-04   -0.19616E-05  1905   0.186E-02    0.402E-03
DAV:  19    -0.168876613522E+04   -0.11038E-04   -0.29788E-05  1920   0.143E-02
   1 F= -.16887661E+04 E0= -.16887661E+04  d E =-.573013-139

  FREE ENERGIE OF THE ION-ELECTRON SYSTEM (eV)
  ---------------------------------------------------
  free  energy   TOTEN  =     -1688.76613522 eV

  energy  without entropy=    -1688.76613522  energy(sigma->0) =    -1688.76613522

 dipolmoment           0.000000      0.000000      0.009689 electrons x Angstroem
```

The slab's point 3, which is its lowest:

```
       N       E                     dE             d eps       ncg     rms          rms(c)
DAV:   1    -0.168866004202E+04   -0.16887E+04   -0.36377E+01  2385   0.127E+01    0.977E-01
DAV:   2    -0.168876317561E+04   -0.10313E+00   -0.12018E+00  3705   0.281E+00    0.520E-01
DAV:   3    -0.168876734529E+04   -0.41697E-02   -0.48604E-02  3630   0.546E-01    0.442E-01
DAV:   4    -0.168876714135E+04    0.20395E-03   -0.78982E-03  3510   0.249E-01    0.190E-01
DAV:   5    -0.168876794389E+04   -0.80254E-03   -0.53914E-03  3270   0.132E-01    0.125E-01
DAV:   6    -0.168876785756E+04    0.86329E-04   -0.12093E-03  3900   0.106E-01    0.637E-02
DAV:   7    -0.168876790384E+04   -0.46282E-04   -0.30492E-04  2925   0.343E-02    0.425E-02
DAV:   8    -0.168876790455E+04   -0.70808E-06   -0.23936E-05  1830   0.287E-02
   1 F= -.16887679E+04 E0= -.16887679E+04  d E =-.110094-128

  FREE ENERGIE OF THE ION-ELECTRON SYSTEM (eV)
  ---------------------------------------------------
  free  energy   TOTEN  =     -1688.76790455 eV

  energy  without entropy=    -1688.76790455  energy(sigma->0) =    -1688.76790455

 dipolmoment           0.000000      0.000000      0.006129 electrons x Angstroem

 POSITION                                       TOTAL-FORCE (eV/Angst)
 -----------------------------------------------------------------------------------
      5.07448      1.17390      8.02907        -0.001772     -0.002989      0.001191
      0.57001     11.24466      8.23705        -0.003788     -0.000655     -0.001982
      8.03477      6.05405      8.14869        -0.003504     -0.005634      0.004885
      1.38069      4.11144      8.29421        -0.000926     -0.005855      0.007639
      4.26211      8.75089      8.31170        -0.002483      0.000080      0.005422
      7.15089     13.56090      8.31832        -0.003657     -0.003314      0.007117
      4.56381      3.58155      9.13157        -0.004697     -0.006235      0.000419
     -0.54359     13.29259      9.35427        -0.008549     -0.005013     -0.004112
      7.33646      8.38054      9.29629         0.006320      0.003053      0.004343
      8.85454     10.96578      9.33772        -0.000371      0.008783     -0.001829
      2.92371      1.51215      9.42919        -0.001323      0.006697     -0.004173
      4.76586     13.38957      9.37317        -0.002183      0.008044      0.006997
      5.81118      6.21032      9.45199        -0.003235      0.004777     -0.000180
      9.69380      3.93241      9.38719         0.000229      0.006105      0.002966
      8.05326      1.48281      9.33661        -0.002916      0.001400     -0.008250
      3.28236     10.92514      9.39830         0.001991      0.005983     -0.008215
      1.90174      8.66712      9.44086         0.004608      0.012246      0.002430
      0.33550      6.20566      9.46632        -0.002656      0.002327     -0.001160
      4.93885      0.16217     11.51816        -0.000033     -0.026485      0.119076
      6.45677      2.67700     11.56090         0.013966      0.068105      0.107756
      0.04338      9.63325     11.56364        -0.050324     -0.117609     -0.241276
      7.83352      4.90297     11.57166         0.029446      0.045496      0.101675
      1.54359     12.15968     11.58815        -0.014890     -0.046682      0.054304
      9.36081      7.40236     11.59298         0.115094      0.205513     -0.135874
      5.28189      9.84369     11.61047         0.067211      0.016419      0.019472
      0.91527      2.65748     11.61161        -0.092292     -0.056335      0.118561
     10.24530      0.39066     11.61184        -0.028755      0.045236      0.033683
      2.39387      5.12111     11.61894         0.047523      0.017211      0.012870
      6.63030     12.11249     11.65167        -0.011799     -0.111428      0.029595
      3.73999      7.40113     11.65251        -0.063095     -0.106695      0.114302
      8.41737      9.53591     12.83912         0.116850     -0.067745     -0.062170
      2.65702      0.06271     12.84664         0.031390     -0.040926      0.014125
      5.52694      4.77904     12.85297         0.035664     -0.006843     -0.022826
      9.37712      2.50349     12.98300        -0.040020      0.014887      0.007716
      1.51073      7.14347     13.06022        -0.040093      0.010342      0.005483
      4.36952     11.83234     13.06178         0.026184     -0.034119      0.002196
      1.96675     10.07519     14.27701         0.047392     -0.056936     -0.019738
      9.82952      5.45003     14.30507        -0.023181      0.024971     -0.001138
      6.87071      0.57839     14.36809        -0.012955     -0.017809     -0.003895
      8.73843     12.60777     14.49794        -0.023481      0.000406     -0.011516
      2.94766      3.09321     14.50229        -0.044405      0.038198      0.024234
      5.84760      7.85580     14.51130        -0.109517      0.064806      0.067596
      1.20337     12.19606     15.67790        -0.026042     -0.096979     -0.119463
      8.97675      7.49927     15.71977        -0.083287     -0.045621     -0.032850
      6.03620      2.72311     15.72247        -0.048843     -0.100278     -0.070398
      7.58146      5.25762     15.72873         0.023232      0.078906      0.009256
     -0.22373      9.96617     15.73363         0.041870      0.029392     -0.128539
      3.51716      7.70422     15.74932         0.105308      0.172615      0.163796
      4.65705      0.46891     15.76302        -0.031725      0.041003      0.018860
      6.42809     12.45008     15.76692         0.009646     -0.019271     -0.107570
      4.86007      9.95414     15.78678        -0.073330     -0.160666      0.195358
      1.99585      5.19694     15.79151         0.025281      0.074873     -0.067063
      0.65395      2.94852     15.80054         0.054423      0.062838     -0.096894
      9.81645      0.45507     15.81627        -0.014664      0.011819     -0.089990
      1.67549      8.62637     17.87556         0.005384      0.010877      0.008671
      3.21430     11.15961     17.90281         0.002952      0.003513     -0.004266
      9.52886      3.86542     17.99589         0.004488      0.002519      0.003966
      4.57549     13.42016     17.94596        -0.000613     -0.002071      0.010565
      0.23986      6.41012     17.97659         0.007447      0.007579     -0.008468
      8.05721      1.66710     17.99224         0.006778     -0.003635     -0.010216
      4.09434      4.02611     17.93033         0.004230      0.004966      0.000508
      8.40904     11.10803     17.96777         0.001037      0.004021     -0.004831
      6.90288      8.91317     18.02007         0.001363      0.001834      0.001056
     -0.78674     13.54153     17.93130         0.001415      0.000128     -0.002520
      5.30957      6.38406     18.05897         0.007560     -0.006712      0.005347
      2.35701      1.70774     18.20592         0.001415     -0.001114      0.001311
      7.10800      3.88899     19.01810         0.000752     -0.004384     -0.005709
     -0.68114      8.61514     19.04079        -0.003485     -0.000359     -0.005330
      2.20121     13.29263     19.03699         0.000858     -0.001137     -0.003761
      6.12271     11.20270     19.16008        -0.008037     -0.003187     -0.000274
     -0.02053      1.10344     19.30621        -0.007048     -0.002768     -0.008959
      2.91715      5.93883     19.19967         0.002497      0.001054     -0.006887
      3.84527      2.30802      8.21776        -0.000686     -0.009796     -0.002249
     -0.93172     12.00281      8.29473        -0.014201     -0.018823      0.004030
      6.73508      7.11161      8.30427         0.043300      0.000504     -0.052916
      7.69559      0.15244      8.30548         0.034660     -0.012843      0.010217
     -0.08891      4.95363      8.35421         0.026546      0.029138     -0.015386
      2.82590      9.64894      8.35362         0.011470     -0.052343     -0.006386
      2.06662     13.39827     12.62963        -0.038987      0.087993      0.179858
     -0.82819      8.64387     12.64633        -0.177456     -0.030847      0.489519
      6.97854      3.89679     12.64686        -0.075545     -0.027971      0.242551
      0.09234      1.60701     12.67474         0.065751      0.043730      0.018576
      5.82451     11.04029     12.70075        -0.030922      0.082397      0.050026
      2.94534      6.31861     12.70197         0.065914      0.066311      0.034331
      0.58876     10.99050     14.63974        -0.019127      0.075839      0.017896
      8.40303      6.29490     14.65560         0.063570      0.004085     -0.076488
      5.48089      1.50035     14.67889         0.086776      0.081577     -0.087342
      4.38801      8.72575     14.70011         0.122546     -0.111366     -0.472304
      7.28039     13.47814     14.71074         0.017689     -0.006585     -0.155665
      1.49942      3.97331     14.71908         0.007296     -0.140835     -0.240001
      0.74056      7.69567     18.99286        -0.003621     -0.019003      0.019069
      8.51786      2.94484     19.03865         0.038775     -0.008242      0.028503
      3.65898     12.42604     18.99356        -0.057457      0.011617      0.025704
      7.45601     10.18335     19.05454        -0.014373      0.046370     -0.002224
      4.45669      5.27362     19.06268        -0.021614      0.012299     -0.012075
      1.54300      0.50675     19.13104         0.011277      0.029857     -0.010064
      2.16240     13.27121      9.28828        -0.002850     -0.000933      0.009104
      7.13111      3.88477      9.32848        -0.000726      0.003983      0.005614
      2.62940      9.81353     11.76535         0.111112      0.003621     -0.235845
     -0.27831      5.03702     11.77384         0.038852     -0.104970     -0.167504
      0.93170      7.55625     15.57577        -0.101963      0.007587      0.219817
      3.85401     12.34170     15.58994        -0.027636      0.108461      0.162770
      1.40304      4.11920     18.03398        -0.003368      0.002600     -0.001155
      7.15382     13.52405     18.06193        -0.004102      0.000271     -0.005698
      0.24542      1.45944      9.19780        -0.004032      0.004498      0.005397
      3.17052      6.13864      9.20366        -0.002937      0.002993      0.004560
      6.10255     10.90860      9.21242        -0.003242     -0.002953      0.003701
      3.65923      2.66975     11.80334        -0.033823     -0.067547     -0.324019
     -1.27192     12.15312     11.80717        -0.031140      0.134355     -0.202535
      6.53875      7.40208     11.81946        -0.080790     -0.015274     -0.250441
      7.70402      9.95603     15.53453         0.096867      0.047446      0.287433
      1.93243      0.44838     15.54058        -0.020936     -0.017135      0.300989
      4.82287      5.20474     15.54569         0.042575     -0.114401      0.195339
      0.40739     11.14848     18.12750         0.001388     -0.003106     -0.002772
      8.13163      6.42556     18.14538        -0.002674      0.000678      0.002198
      5.25266      1.64065     18.15875        -0.001202     -0.000903     -0.000891
     -0.60138      8.56179      9.36217        -0.003007      0.000759     -0.000228
      7.46921      0.35951     11.72149        -0.016407     -0.044250     -0.327477
      8.81827      2.78535     15.62610        -0.054935     -0.032425      0.341252
      4.21713      8.85586     17.98409         0.005559      0.002050      0.000784
 -----------------------------------------------------------------------------------
    total drift:                                0.223641      0.256198     -0.062583
```

The whole job in r²SCAN+rVV10, with the crystal's run, took 56 minutes on a machine with 60 CPU cores. For each point the relaxation's driver returned the following. Its force is the largest on a free atom, after the crystal's are taken off.

| Point | Energy (eV) | Work added back (eV) | Largest force (eV/Å) | Surface energy (J/m²) | Expected further fall (J/m²) | Electronic cycles |
| --- | --- | --- | --- | --- | --- | --- |
| 1 | −1688.7335 | 0.0170 | 0.164 | 0.4198 | 0.0018 | 20 |
| 2 | −1688.7661 | 0.0151 | 0.061 | 0.4180 | 0.0001 | 19 |
| 3 | −1688.7679 | 0.0152 | 0.057 | 0.4179 | 0.0001 | 8 |

At the lowest point, γ = (E_slab + W − N e_crystal)/2A = (−1688.7679 + (0.0152) − 120 × (−14.13909))/(2 × 152.15) = 0.02608 eV/Å², or 0.418 J/m². PET-MAD gave 0.414. The largest force on a held atom is 0.52 eV/Å. The relaxation ends here, since a further step is expected to gain under 0.004 J/m².

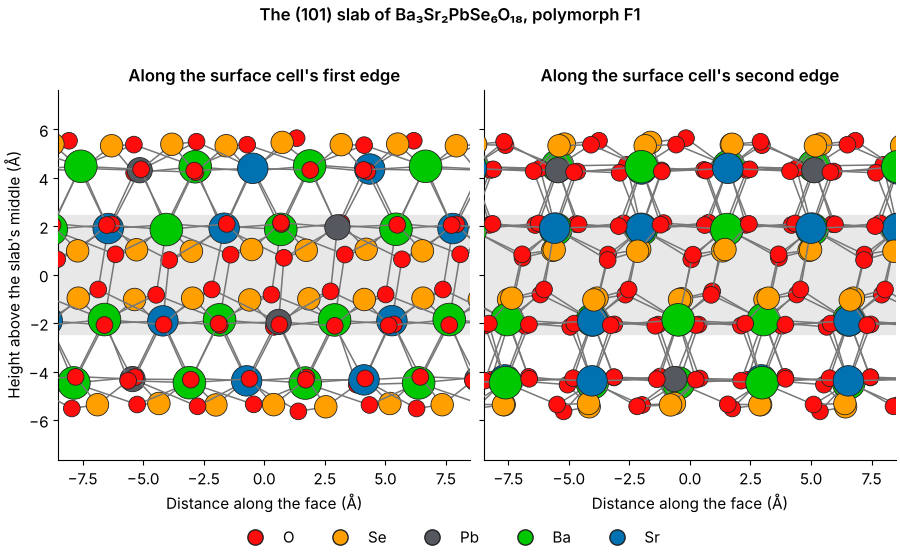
The (101) slab at its lowest point in DFT, seen edge on from two directions, with vacuum above and below. The grey band spans the atoms that were held where the crystal has them.

To test the thickness, the same cut is relaxed in PET-MAD with more repeats and a deeper skin of free atoms, in the cut's own symmetry. It returned:

| Atoms | Thickness (Å) | Energy (eV) | Crystal's energy per atom (eV) | γ (J/m²) |
| --- | --- | --- | --- | --- |
| 120 | 11.54 | −781.6795 | −6.579539 | 0.4141 |
| 180 | 17.92 | −1176.4683 | −6.579539 | 0.4132 |

Once relaxed it has O and Se outermost. The atom that moved most is O 1, by 0.46 Å. The atoms are numbered in the order of VASP's output. In the table x and y lie in the face and z is the height above the slab's middle, all in Å. The move is from the atom's place in the crystal, and a positive outward move is away from the middle. Neighbours are counted out to the bonds' cutoffs.

| Atom | x | y | z | Move | Outward | Neighbours in the crystal, as cut and relaxed |
| --- | --- | --- | --- | --- | --- | --- |
| O 1 | 5.074 | 1.174 | −5.640 | 0.461 | −0.129 | 4, 3, 2 |
| O 2 | 0.570 | 11.245 | −5.432 | 0.368 | −0.309 | 4, 3, 3 |
| O 3 | 8.035 | 6.054 | −5.521 | 0.319 | −0.158 | 4, 3, 2 |
| O 4 | 1.381 | 4.111 | −5.375 | 0.185 | −0.173 | 4, 3, 3 |
| O 5 | 4.262 | 8.751 | −5.358 | 0.218 | −0.186 | 4, 3, 3 |
| O 6 | 7.151 | 13.561 | −5.351 | 0.198 | −0.184 | 4, 3, 3 |
| O 7 | 4.564 | 3.582 | −4.538 | 0.230 | +0.169 | 4, 4, 4 |
| O 8 | −0.544 | 13.293 | −4.315 | 0.086 | −0.012 | 4, 4, 4 |
| O 9 | 7.336 | 8.381 | −4.373 | 0.115 | +0.049 | 4, 4, 4 |
| O 10 | 8.855 | 10.966 | −4.332 | 0.050 | +0.014 | 4, 4, 4 |
| O 11 | 2.924 | 1.512 | −4.240 | 0.146 | −0.073 | 4, 4, 4 |
| O 12 | 4.766 | 13.390 | −4.296 | 0.058 | −0.001 | 4, 4, 4 |
| O 13 | 5.811 | 6.210 | −4.217 | 0.108 | −0.066 | 4, 4, 4 |
| O 14 | 9.694 | 3.932 | −4.282 | 0.029 | +0.003 | 4, 4, 4 |
| O 15 | 8.053 | 1.483 | −4.333 | 0.107 | +0.073 | 4, 4, 4 |
| O 16 | 3.282 | 10.925 | −4.271 | 0.052 | +0.016 | 4, 4, 4 |
| O 17 | 1.902 | 8.667 | −4.229 | 0.031 | −0.017 | 4, 4, 4 |
| O 18 | 0.336 | 6.206 | −4.203 | 0.041 | −0.027 | 4, 4, 4 |
| O 19 | 4.939 | 0.162 | −2.151 | held |  | 4, 4, 4 |
| O 20 | 6.457 | 2.677 | −2.108 | held |  | 4, 4, 4 |
| O 21 | 0.043 | 9.633 | −2.106 | held |  | 4, 4, 4 |
| O 22 | 7.834 | 4.903 | −2.098 | held |  | 4, 4, 4 |
| O 23 | 1.544 | 12.160 | −2.081 | held |  | 4, 4, 4 |
| O 24 | 9.361 | 7.402 | −2.076 | held |  | 4, 4, 4 |
| O 25 | 5.282 | 9.844 | −2.059 | held |  | 4, 4, 4 |
| O 26 | 0.915 | 2.657 | −2.058 | held |  | 4, 4, 4 |
| O 27 | 10.245 | 0.391 | −2.058 | held |  | 4, 4, 4 |
| O 28 | 2.394 | 5.121 | −2.050 | held |  | 4, 4, 4 |
| O 29 | 6.630 | 12.112 | −2.018 | held |  | 4, 4, 4 |
| O 30 | 3.740 | 7.401 | −2.017 | held |  | 4, 4, 4 |
| O 31 | 8.417 | 9.536 | −0.830 | held |  | 4, 4, 4 |
| O 32 | 2.657 | 0.063 | −0.823 | held |  | 4, 4, 4 |
| O 33 | 5.527 | 4.779 | −0.816 | held |  | 4, 4, 4 |
| O 34 | 9.377 | 2.503 | −0.686 | held |  | 4, 4, 4 |
| O 35 | 1.511 | 7.143 | −0.609 | held |  | 4, 4, 4 |
| O 36 | 4.370 | 11.832 | −0.608 | held |  | 4, 4, 4 |
| O 37 | 1.967 | 10.075 | 0.608 | held |  | 4, 4, 4 |
| O 38 | 9.830 | 5.450 | 0.636 | held |  | 4, 4, 4 |
| O 39 | 6.871 | 0.578 | 0.699 | held |  | 4, 4, 4 |
| O 40 | 8.738 | 12.608 | 0.829 | held |  | 4, 4, 4 |
| O 41 | 2.948 | 3.093 | 0.833 | held |  | 4, 4, 4 |
| O 42 | 5.848 | 7.856 | 0.842 | held |  | 4, 4, 4 |
| O 43 | 1.203 | 12.196 | 2.009 | held |  | 4, 4, 4 |
| O 44 | 8.977 | 7.499 | 2.050 | held |  | 4, 4, 4 |
| O 45 | 6.036 | 2.723 | 2.053 | held |  | 4, 4, 4 |
| O 46 | 7.581 | 5.258 | 2.059 | held |  | 4, 4, 4 |
| O 47 | −0.224 | 9.966 | 2.064 | held |  | 4, 4, 4 |
| O 48 | 3.517 | 7.704 | 2.080 | held |  | 4, 4, 4 |
| O 49 | 4.657 | 0.469 | 2.094 | held |  | 4, 4, 4 |
| O 50 | 6.428 | 12.450 | 2.098 | held |  | 4, 4, 4 |
| O 51 | 4.860 | 9.954 | 2.117 | held |  | 4, 4, 4 |
| O 52 | 1.996 | 5.197 | 2.122 | held |  | 4, 4, 4 |
| O 53 | 0.654 | 2.949 | 2.131 | held |  | 4, 4, 4 |
| O 54 | 9.816 | 0.455 | 2.147 | held |  | 4, 4, 4 |
| O 55 | 1.675 | 8.626 | 4.206 | 0.032 | −0.020 | 4, 4, 4 |
| O 56 | 3.214 | 11.160 | 4.233 | 0.044 | −0.035 | 4, 4, 4 |
| O 57 | 9.529 | 3.865 | 4.326 | 0.069 | +0.055 | 4, 4, 4 |
| O 58 | 4.575 | 13.420 | 4.277 | 0.030 | −0.003 | 4, 4, 4 |
| O 59 | 0.240 | 6.410 | 4.307 | 0.066 | +0.011 | 4, 4, 4 |
| O 60 | 8.057 | 1.667 | 4.323 | 0.068 | +0.022 | 4, 4, 4 |
| O 61 | 4.094 | 4.026 | 4.261 | 0.108 | −0.057 | 4, 4, 4 |
| O 62 | 8.409 | 11.108 | 4.298 | 0.084 | −0.021 | 4, 4, 4 |
| O 63 | 6.903 | 8.913 | 4.351 | 0.087 | +0.031 | 4, 4, 4 |
| O 64 | −0.787 | 13.542 | 4.262 | 0.129 | −0.065 | 4, 4, 4 |
| O 65 | 5.310 | 6.384 | 4.390 | 0.088 | +0.030 | 4, 4, 4 |
| O 66 | 2.357 | 1.708 | 4.537 | 0.233 | +0.176 | 4, 4, 4 |
| O 67 | 7.108 | 3.889 | 5.349 | 0.231 | −0.198 | 4, 3, 3 |
| O 68 | −0.681 | 8.615 | 5.371 | 0.206 | −0.183 | 4, 3, 3 |
| O 69 | 2.201 | 13.293 | 5.368 | 0.203 | −0.193 | 4, 3, 3 |
| O 70 | 6.123 | 11.203 | 5.491 | 0.290 | −0.200 | 4, 3, 3 |
| O 71 | −0.021 | 1.103 | 5.637 | 0.437 | −0.131 | 4, 3, 2 |
| O 72 | 2.917 | 5.939 | 5.530 | 0.354 | −0.239 | 4, 3, 2 |
| Se 73 | 3.845 | 2.308 | −5.452 | 0.199 | +0.045 | 3, 3, 3 |
| Se 74 | −0.932 | 12.003 | −5.375 | 0.123 | −0.016 | 3, 3, 3 |
| Se 75 | 6.735 | 7.112 | −5.365 | 0.132 | −0.002 | 3, 3, 3 |
| Se 76 | 7.696 | 0.152 | −5.364 | 0.094 | +0.018 | 3, 3, 3 |
| Se 77 | −0.089 | 4.954 | −5.315 | 0.067 | −0.020 | 3, 3, 3 |
| Se 78 | 2.826 | 9.649 | −5.316 | 0.110 | −0.012 | 3, 3, 3 |
| Se 79 | 2.067 | 13.398 | −1.040 | held |  | 3, 3, 3 |
| Se 80 | −0.828 | 8.644 | −1.023 | held |  | 3, 3, 3 |
| Se 81 | 6.979 | 3.897 | −1.023 | held |  | 3, 3, 3 |
| Se 82 | 0.092 | 1.607 | −0.995 | held |  | 3, 3, 3 |
| Se 83 | 5.825 | 11.040 | −0.969 | held |  | 3, 3, 3 |
| Se 84 | 2.945 | 6.319 | −0.967 | held |  | 3, 3, 3 |
| Se 85 | 0.589 | 10.991 | 0.970 | held |  | 3, 3, 3 |
| Se 86 | 8.403 | 6.295 | 0.986 | held |  | 3, 3, 3 |
| Se 87 | 5.481 | 1.500 | 1.009 | held |  | 3, 3, 3 |
| Se 88 | 4.388 | 8.726 | 1.031 | held |  | 3, 3, 3 |
| Se 89 | 7.280 | 13.478 | 1.041 | held |  | 3, 3, 3 |
| Se 90 | 1.499 | 3.973 | 1.050 | held |  | 3, 3, 3 |
| Se 91 | 0.741 | 7.696 | 5.323 | 0.096 | −0.014 | 3, 3, 3 |
| Se 92 | 8.518 | 2.945 | 5.369 | 0.115 | +0.015 | 3, 3, 3 |
| Se 93 | 3.659 | 12.426 | 5.324 | 0.071 | −0.030 | 3, 3, 3 |
| Se 94 | 7.456 | 10.183 | 5.385 | 0.105 | +0.003 | 3, 3, 3 |
| Se 95 | 4.457 | 5.274 | 5.393 | 0.132 | −0.015 | 3, 3, 3 |
| Se 96 | 1.543 | 0.507 | 5.462 | 0.185 | +0.052 | 3, 3, 3 |
| Sr 97 | 2.162 | 13.271 | −4.381 | 0.094 | −0.090 | 9, 8, 8 |
| Sr 98 | 7.131 | 3.885 | −4.341 | 0.120 | −0.116 | 9, 8, 7 |
| Sr 99 | 2.629 | 9.814 | −1.904 | held |  | 9, 9, 9 |
| Sr 100 | −0.278 | 5.037 | −1.896 | held |  | 9, 9, 9 |
| Sr 101 | 0.932 | 7.556 | 1.906 | held |  | 9, 9, 9 |
| Sr 102 | 3.854 | 12.342 | 1.921 | held |  | 9, 9, 9 |
| Sr 103 | 1.403 | 4.119 | 4.365 | 0.119 | −0.108 | 9, 8, 7 |
| Sr 104 | 7.154 | 13.524 | 4.393 | 0.089 | −0.089 | 9, 8, 8 |
| Ba 105 | 0.245 | 1.459 | −4.472 | 0.055 | −0.040 | 9, 8, 8 |
| Ba 106 | 3.171 | 6.139 | −4.466 | 0.066 | −0.040 | 9, 8, 8 |
| Ba 107 | 6.103 | 10.909 | −4.457 | 0.071 | −0.044 | 9, 8, 8 |
| Ba 108 | 3.659 | 2.670 | −1.866 | held |  | 9, 9, 9 |
| Ba 109 | −1.272 | 12.153 | −1.862 | held |  | 9, 9, 9 |
| Ba 110 | 6.539 | 7.402 | −1.850 | held |  | 9, 9, 9 |
| Ba 111 | 7.704 | 9.956 | 1.865 | held |  | 9, 9, 9 |
| Ba 112 | 1.932 | 0.448 | 1.871 | held |  | 9, 9, 9 |
| Ba 113 | 4.823 | 5.205 | 1.876 | held |  | 9, 9, 9 |
| Ba 114 | 0.407 | 11.148 | 4.458 | 0.056 | −0.053 | 9, 8, 8 |
| Ba 115 | 8.132 | 6.426 | 4.476 | 0.064 | −0.039 | 9, 8, 8 |
| Ba 116 | 5.253 | 1.641 | 4.489 | 0.063 | −0.038 | 9, 8, 8 |
| Pb 117 | −0.601 | 8.562 | −4.307 | 0.122 | −0.113 | 9, 8, 7 |
| Pb 118 | 7.469 | 0.360 | −1.948 | held |  | 9, 9, 9 |
| Pb 119 | 8.818 | 2.785 | 1.957 | held |  | 9, 9, 9 |
| Pb 120 | 4.217 | 8.856 | 4.315 | 0.116 | −0.114 | 9, 8, 7 |

These are the cut slab's bonds that have an atom within 2 Å of the outermost ones, with the same pairs of atoms after relaxing.

| Bond | Count | Mean and range as cut (Å) | Relaxed (Å) |
| --- | --- | --- | --- |
| Ba–O | 60 | 2.840 (2.73 to 3.05) | 2.822 (2.65 to 3.04) |
| Pb–O | 20 | 2.767 (2.53 to 3.25) | 2.769 (2.51 to 3.46) |
| Sr–O | 40 | 2.739 (2.58 to 3.23) | 2.698 (2.56 to 3.64) |
| Se–O | 36 | 1.705 (1.69 to 1.71) | 1.710 (1.68 to 1.73) |

No surface stress is taken from this slab, since a held atom is under more than 0.5 eV/Å or has lost a neighbour.

By Tersoff and Hamann's rule, an STM's current follows the density of the states between the Fermi level and the bias, at the tip. The tip is set to follow the density that those states have on average 2.5 Å above the outermost atom, or 8 times their largest near 5 Å if that is more. From VASP's partial densities the program returned:

| States | Window on the slab's zero (eV) | Levels in it | Density followed (e/Å³) | Lowest and highest tip (Å) | Corrugation (Å) |
| --- | --- | --- | --- | --- | --- |
| filled | −2.21 to −1.70 | 31 | 1.46e−04 | −0.12 and 2.93 | at least 3.05 |

The tip is kept between −2.0 and 5 Å. An image that rests on few levels depends on the k-mesh. A crystal with a gap would have to be doped, or be a thin film on a conductor, to be imaged.

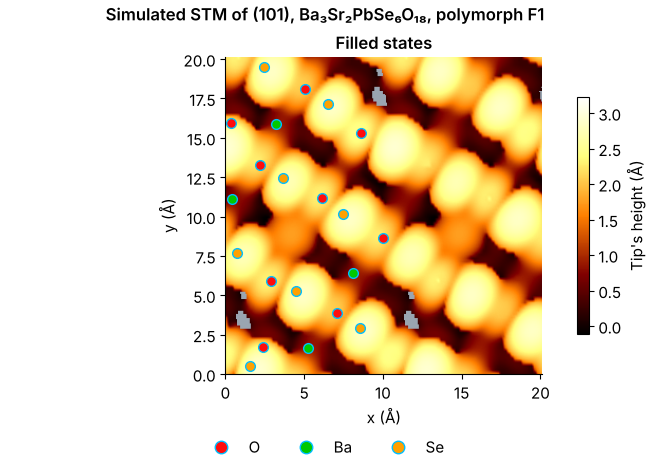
The (101) slab's upper side in a simulated constant-current STM, from its filled states within 0.5 eV of the gap. Heights are from the outermost atom, and the atoms within 1.2 Å of that are marked in the left half. In the grey areas the tip came within 1.5 Å of an atom, or within 0.15 Å of its lowest allowed height, before it reached that current, and gaps of under about 1 Å between such areas are grey too.

#### The (010) face

The slab has 60 atoms in 1 repeat of the crystal, and as cut is 9.1 Å thick between its outermost atoms, with 15.8 Å of vacuum. Its surface cell is 8.670 by 11.109 Å at 87.6°, with an area of 96.24 Å², and its k-mesh is 2×2×1. The cut breaks 2 Sr–O bonds, 6 Ba–O bonds and 4 Pb–O bonds in each surface cell. For speed the projectors are applied in real space, here and in the crystal's run. Its two sides differ, so a dipole correction is applied, and the energy is the mean of the two. The 20 atoms nearest the middle are held.

The crystal itself is calculated first, in a cell with the same surface vectors and a 2×2×2 mesh, so that errors of the mesh cancel. VASP printed:

```
  FREE ENERGIE OF THE ION-ELECTRON SYSTEM (eV)
  ---------------------------------------------------
  free  energy   TOTEN  =      -848.34215627 eV

  energy  without entropy=     -848.34215627  energy(sigma->0) =     -848.34215627

 POSITION                                       TOTAL-FORCE (eV/Angst)
 -----------------------------------------------------------------------------------
      0.82591     11.89606      9.59886         0.003906     -0.003477      0.006671
      1.71728      3.18317      3.91335        -0.008608     -0.002680     -0.000895
      4.89397     10.05383      1.02123        -0.002953      0.004429     -0.004979
      5.74206     13.04803      9.01718         0.006652      0.002386      0.005677
     -0.00259      1.96057      5.50469         0.000288     -0.000270      0.007528
      3.36933     11.38587      2.72968        -0.000264      0.002991      0.002946
      8.12263      9.98102      2.04823        -0.011283      0.005300      0.001313
      2.52133     13.10987      8.01228        -0.004826      0.003696      0.004190
      4.58216      1.58262      1.14345         0.001597     -0.001242      0.004936
      5.26850      2.02915      4.42758        -0.003340      0.001923      0.000471
      1.13976     11.22963      0.48319        -0.000648     -0.006137      0.001682
      7.96673      1.49838      2.27054         0.005282     -0.000668      0.004452
      3.91434      3.40647      6.22943         0.005772     -0.002606      0.008988
      5.23872      5.83382      0.57882        -0.007073      0.001795     -0.003806
      6.32088      4.78458      7.79196         0.001424     -0.001768     -0.005532
      0.30241      4.61200      5.59104         0.009362      0.004797      0.002775
      3.51692      4.65273      2.20750         0.002358      0.000719      0.005933
      4.89160      6.17108      9.49764        -0.000635     -0.001380      0.002824
      1.02816      4.71137      8.79312        -0.005047      0.004471     -0.001180
      5.57744      4.64004      4.62853        -0.007867      0.002352      0.003938
      6.58761      7.43278      7.90925        -0.002554     -0.000184      0.000531
      0.12720      4.64700      1.08505        -0.000458      0.003009     -0.004999
      2.66737      5.98147      7.19578        -0.004408     -0.004872     -0.000048
      1.29939      7.32758      9.00946         0.005123     -0.002726      0.001491
      7.42850      6.06348      2.84592         0.006575     -0.010744      0.013577
      7.23790     11.65260      7.30463        -0.005007      0.000195     -0.001526
      1.38113      7.45577      4.34812        -0.011790      0.002681      0.002131
      3.78209      7.29336      2.21582         0.003443     -0.000192      0.000541
      5.54726     10.42497      8.91912        -0.001215      0.000391      0.001666
     -0.16468      8.78215      6.08858         0.002910      0.006164      0.009878
      4.55913      7.33803      5.38751        -0.007653      0.000485      0.003179
      0.48441      7.25742      1.27872        -0.014120      0.003736      0.006105
      1.50035     10.07422      4.49938         0.001437     -0.003187      0.005017
      2.15969     10.49946      7.78876        -0.003712      0.005765     -0.004000
      6.21362      8.61559      3.80717        -0.000740     -0.007503      0.004153
      4.86957      9.95349      5.64841         0.005992     -0.000849      0.005448
      8.21522     11.38295      1.08914         0.012578     -0.005393     -0.029202
      4.97172     11.30973      2.15414         0.015710     -0.001318     -0.005405
      0.11905      3.32670      4.49899         0.006722      0.017944      0.000343
      2.40204     11.70805      8.97342        -0.025432      0.004552     -0.036203
      1.08787      6.11913      7.81630         0.029003      0.020813      0.005644
      6.48685      6.05455      8.90391        -0.005631     -0.002249      0.003400
      3.63964      5.98508      1.14983        -0.015026     -0.018333     -0.010545
      5.49373      3.24037      5.61510         0.026812     -0.027254     -0.022165
      4.64091      8.75941      4.44644        -0.026451      0.031992      0.010245
      1.43219      8.69529      5.50381         0.020616     -0.006065     -0.031499
      5.64421     11.78448      7.89226        -0.013681      0.007709      0.009499
      0.35536      5.87118      2.25548         0.019144     -0.039655     -0.005282
      2.01337      9.20572      2.04111         0.000584      0.001047      0.001309
      2.97691      5.39506      4.69992         0.000792      0.000237      0.001243
      3.60559      3.96031      8.74141         0.000535      0.001610      0.000176
      6.55352      8.05286      1.29631         0.000756      0.000613      0.000872
      1.95671      2.51429      1.27351        -0.000205      0.000008      0.001064
      3.09146     12.12504      5.41991        -0.000511      0.002081      0.002473
      3.96585      8.34385      7.99289         0.000098      0.000396      0.001564
      6.16042      3.65806      2.06320        -0.000004      0.000804      0.001866
      7.53259     10.97351      4.64040         0.000537      0.001415      0.001924
     -0.47586      9.49608      8.77147         0.000178      0.000261      0.002158
     -0.51235      2.80895      8.10728        -0.001931     -0.000185      0.002609
      7.08569      6.55523      5.32052        -0.003114      0.002170      0.002837
 -----------------------------------------------------------------------------------
    total drift:                                0.031174     -0.041860     -0.111781
```

Its 60 atoms have −848.3422 eV, or −14.13904 eV each, and its largest force is 0.044 eV/Å. Those leftover forces are taken off the slab's, and the work that they do is added back to its energy, so that only the face moves the atoms.

The slab's point 1:

```
       N       E                     dE             d eps       ncg     rms          rms(c)
DAV:   1    -0.843420412815E+03   -0.84342E+03   -0.11047E+01  3270   0.160E+01    0.135E+01
DAV:   2    -0.843452570944E+03   -0.32158E-01   -0.17011E+00  3885   0.502E+00    0.106E+01
DAV:   3    -0.843341750462E+03    0.11082E+00   -0.10381E+00  4125   0.533E+00    0.199E+00
DAV:   4    -0.843317996428E+03    0.23754E-01   -0.28008E-01  3300   0.191E+00    0.167E+00
DAV:   5    -0.843272166829E+03    0.45830E-01   -0.23805E-01  4380   0.213E+00    0.375E-01
DAV:   6    -0.843273504496E+03   -0.13377E-02   -0.32783E-02  3270   0.723E-01    0.322E-01
DAV:   7    -0.843273024533E+03    0.47996E-03   -0.75281E-03  4065   0.400E-01    0.272E-01
DAV:   8    -0.843271940862E+03    0.10837E-02   -0.27354E-03  3435   0.223E-01    0.133E-01
DAV:   9    -0.843273006669E+03   -0.10658E-02   -0.22740E-03  3750   0.154E-01    0.667E-02
DAV:  10    -0.843274598678E+03   -0.15920E-02   -0.10928E-03  3210   0.113E-01    0.760E-02
DAV:  11    -0.843276467063E+03   -0.18684E-02   -0.12285E-03  3300   0.104E-01    0.495E-02
DAV:  12    -0.843277722902E+03   -0.12558E-02   -0.77132E-04  3720   0.850E-02    0.452E-02
DAV:  13    -0.843278209095E+03   -0.48619E-03   -0.15246E-04  3165   0.599E-02    0.259E-02
DAV:  14    -0.843279129525E+03   -0.92043E-03   -0.71267E-04  2775   0.565E-02    0.312E-02
DAV:  15    -0.843279268334E+03   -0.13881E-03   -0.12738E-04  2955   0.336E-02    0.183E-02
DAV:  16    -0.843279471827E+03   -0.20349E-03   -0.94965E-05  2640   0.291E-02    0.151E-02
DAV:  17    -0.843279500292E+03   -0.28465E-04   -0.10222E-04  2685   0.260E-02    0.153E-02
DAV:  18    -0.843279515168E+03   -0.14876E-04   -0.29011E-05  2280   0.255E-02
   1 F= -.84327952E+03 E0= -.84327952E+03  d E =-.480753E-33

  FREE ENERGIE OF THE ION-ELECTRON SYSTEM (eV)
  ---------------------------------------------------
  free  energy   TOTEN  =      -843.27951517 eV

  energy  without entropy=     -843.27951517  energy(sigma->0) =     -843.27951517

 dipolmoment           0.000000      0.000000     -0.028332 electrons x Angstroem

 POSITION                                       TOTAL-FORCE (eV/Angst)
 -----------------------------------------------------------------------------------
      2.80902      5.90454      7.98864        -0.032467     -0.012798      0.029629
      6.89291      0.60968      8.16001        -0.013759      0.018668      0.030658
      2.09328     10.37371      8.64229        -0.022519     -0.012179      0.001377
      6.15495      4.65731      8.63369         0.017355      0.014312     -0.004729
      6.51570      7.40022      8.55154         0.000076     -0.002593     -0.024409
      2.06138      1.98208      8.68291        -0.028220      0.041419     -0.032913
      1.05964      4.69017      9.50938         0.037594      0.068374     -0.037194
      5.51954     10.37088      9.48869         0.024350      0.028716      0.021328
      1.23130      7.33176      9.55370         0.008060     -0.044703     -0.014032
      5.19191      1.87911      9.76139         0.030961     -0.031006     -0.017863
      4.90660      6.22282     10.28005        -0.018641      0.002675      0.003509
      0.38190      0.85782     10.33277         0.005452     -0.003342     -0.008173
      7.81712      3.34234     11.26947         0.163806     -0.123055     -0.067967
      3.71058      9.04619     11.36510         0.062696     -0.075470      0.024022
      2.90092      2.16654     11.80751         0.041800      0.198381      0.193866
      7.26948      7.85938     11.87133        -0.013426      0.201063      0.142490
      3.05402      4.79500     11.92973        -0.001344      0.015444      0.040500
      7.62669     10.46979     12.06500        -0.094141     -0.024692     -0.103311
      6.12958      2.09373     12.83451         0.059324      0.025664      0.141875
      1.98879      7.86510     12.99378         0.017720     -0.049005      0.008406
      2.25396     10.50574     13.00211        -0.030810     -0.182819     -0.141072
      6.43859      4.71075     13.05682         0.017955     -0.181968     -0.110986
      1.37628      3.49858     13.51596        -0.088012      0.093317     -0.006969
      5.90037      9.27585     13.63220        -0.204839      0.100112      0.100651
      4.20914      0.65633     14.56904        -0.009265      0.003280      0.014257
      8.84245      6.35887     14.63025         0.000193      0.003284      0.003243
      8.60161     10.72687     15.09607        -0.047996      0.030506      0.025622
      3.82598      5.23475     15.38338        -0.001221      0.053463      0.000437
      8.21712      2.22781     15.42279        -0.039675     -0.013443     -0.041202
      4.01007      7.87395     15.41087        -0.062513     -0.057636      0.022624
      3.01678     10.59036     16.20578         0.017297     -0.042765      0.030948
      7.21945      5.19237     16.35091        -0.001152      0.002099      0.039619
      7.58957      7.93564     16.26707        -0.013239     -0.034575      0.001603
      2.95911      2.20343     16.28138         0.021519     -0.002250     -0.014242
      6.38917      0.84190     16.70916         0.010172     -0.014180     -0.046055
      2.25458      6.67641     16.93886         0.031320      0.017094     -0.037679
      1.18198      6.02649      8.43625         0.047111     -0.005809      0.014708
      5.24142      0.69336      8.54009        -0.000683      0.039099     -0.044473
      6.46477      6.03578      9.56368        -0.023877     -0.013457      0.015764
      1.95967      0.59831      9.65299         0.022271     -0.007747      0.041686
      6.22217      3.49566     11.87543        -0.313347      0.163461      0.064255
      2.11151      9.19746     11.93611        -0.152832      0.252196      0.001325
      2.97867      3.42245     12.94042         0.109865     -0.248655     -0.030027
      7.49764      9.08356     13.04176         0.392733     -0.183778     -0.155727
      2.63151      0.89259     15.25341         0.008185      0.031955     -0.040995
      7.27884      6.55453     15.33913        -0.003659      0.020561      0.005900
      8.04431      0.78616     16.34132         0.044232     -0.071435      0.073716
      3.88163      6.54569     16.49253        -0.016226      0.001214     -0.026593
      3.65794      3.95380      9.51076        -0.014201     -0.027524      0.032445
      4.56047      0.16558     12.08259        -0.109427      0.090752     -0.308979
      8.69073      1.31843     12.82739         0.124480     -0.086141      0.223114
      1.40299      8.61256     15.41287         0.025009      0.039718     -0.030411
      3.90116      8.28788      8.78707         0.011027      0.003363      0.030830
      8.17743      9.49080      9.47466         0.016842      0.015774      0.057878
      0.42858      5.72667     12.05980        -0.126935      0.063816     -0.254172
      4.63228      6.87044     12.84948         0.126870     -0.055983      0.205568
      5.55651      3.08997     15.42740        -0.008084     -0.011617     -0.049682
      1.17123      4.29434     16.10350        -0.017964     -0.015014     -0.004875
      8.17145      2.72740      8.93992        -0.006582     -0.019292      0.025858
      5.53309      9.86087     15.96285         0.020778      0.015154     -0.014978
 -----------------------------------------------------------------------------------
    total drift:                               -0.032969     -0.028693      0.037660
```

The slab's point 2, which is its lowest:

```
       N       E                     dE             d eps       ncg     rms          rms(c)
DAV:   1    -0.842994805381E+03   -0.84299E+03   -0.80312E+01  2535   0.282E+01    0.138E+00
DAV:   2    -0.843272302822E+03   -0.27750E+00   -0.29224E+00  3600   0.735E+00    0.745E-01
DAV:   3    -0.843283910890E+03   -0.11608E-01   -0.13616E-01  4020   0.136E+00    0.647E-01
DAV:   4    -0.843282014387E+03    0.18965E-02   -0.11775E-02  3675   0.462E-01    0.352E-01
DAV:   5    -0.843284111650E+03   -0.20973E-02   -0.12984E-02  3345   0.329E-01    0.178E-01
DAV:   6    -0.843283997070E+03    0.11458E-03   -0.25146E-03  3915   0.244E-01    0.902E-02
DAV:   7    -0.843284122312E+03   -0.12524E-03   -0.72639E-04  3495   0.760E-02    0.605E-02
DAV:   8    -0.843284129162E+03   -0.68498E-05   -0.13103E-04  3225   0.701E-02
   1 F= -.84328413E+03 E0= -.84328413E+03  d E =-.958306E-33

  FREE ENERGIE OF THE ION-ELECTRON SYSTEM (eV)
  ---------------------------------------------------
  free  energy   TOTEN  =      -843.28412916 eV

  energy  without entropy=     -843.28412916  energy(sigma->0) =     -843.28412916

 dipolmoment           0.000000      0.000000     -0.029847 electrons x Angstroem

 POSITION                                       TOTAL-FORCE (eV/Angst)
 -----------------------------------------------------------------------------------
      2.82138      5.90424      7.99518         0.006406     -0.002715      0.001868
      6.91499      0.61170      8.16841         0.012765      0.004280      0.004809
      2.10154     10.36809      8.66350         0.002145      0.004291      0.011833
      6.16616      4.66044      8.63600         0.008568      0.000950     -0.000746
      6.52255      7.40101      8.55370        -0.000783      0.000724      0.000404
      2.06744      1.97709      8.68332        -0.001680      0.004000      0.006091
      1.07630      4.68964      9.51123         0.001823      0.008757      0.000253
      5.53188     10.38224      9.49041         0.007349      0.009859      0.001352
      1.23723      7.32659      9.55621         0.005643     -0.004963     -0.001682
      5.20683      1.88684      9.74815         0.014019      0.011782     -0.012682
      4.90828      6.22296     10.28126        -0.000117     -0.001915      0.000401
      0.39366      0.86048     10.34251         0.011085     -0.001231      0.009912
      7.81712      3.34234     11.26947         0.162056     -0.120038     -0.044923
      3.71058      9.04619     11.36510         0.061896     -0.062992      0.039038
      2.90092      2.16654     11.80751         0.051516      0.198248      0.182405
      7.26948      7.85938     11.87133        -0.007405      0.214386      0.148144
      3.05402      4.79500     11.92973        -0.000343      0.002495      0.055853
      7.62669     10.46979     12.06500        -0.089680     -0.009920     -0.086845
      6.12958      2.09373     12.83451         0.059907      0.020788      0.125149
      1.98879      7.86510     12.99378         0.009102     -0.043979     -0.009777
      2.25396     10.50574     13.00211        -0.040604     -0.182069     -0.127632
      6.43859      4.71075     13.05682         0.016166     -0.193133     -0.118938
      1.37628      3.49858     13.51596        -0.096775      0.084292     -0.019647
      5.90037      9.27585     13.63220        -0.185205      0.088309      0.081159
      4.21616      0.65356     14.56193         0.010668     -0.011275      0.000908
      8.82848      6.35663     14.63083        -0.020156     -0.000721      0.001784
      8.58658     10.70576     15.12190        -0.021225     -0.003060      0.022399
      3.82025      5.24185     15.36655        -0.006435      0.002410     -0.010023
      8.20914      2.20629     15.41382        -0.008062     -0.024170      0.005291
      3.99152      7.87658     15.40293        -0.016601      0.007997     -0.002580
      3.02810     10.58794     16.20542         0.002512     -0.001377     -0.000708
      7.21569      5.17964     16.35933         0.001376     -0.006924      0.007243
      7.56612      7.92175     16.27299        -0.005392     -0.008561      0.001789
      2.96427      2.20407     16.26485         0.009366      0.001018     -0.006887
      6.37939      0.83724     16.71038        -0.009034      0.005291      0.005457
      2.23645      6.67430     16.91755        -0.013672     -0.002810     -0.002322
      1.19390      6.02316      8.43741         0.038159      0.015487      0.011314
      5.26048      0.69756      8.53213        -0.031272      0.003458      0.016488
      6.46897      6.03749      9.56782        -0.011224     -0.006555      0.010804
      1.97192      0.59934      9.66479        -0.054196     -0.024694     -0.073117
      6.22217      3.49566     11.87543        -0.302743      0.177176      0.041199
      2.11151      9.19746     11.93611        -0.143299      0.226608     -0.009249
      2.97867      3.42245     12.94042         0.111247     -0.217610     -0.018479
      7.49764      9.08356     13.04176         0.380233     -0.208166     -0.139156
      2.63941      0.88582     15.24483        -0.013890      0.030858      0.041502
      7.26514      6.54099     15.34433         0.030784     -0.013446      0.012253
      8.03582      0.77704     16.35469         0.023682      0.033062     -0.014463
      3.86521      6.54791     16.48064         0.023273     -0.026314     -0.029889
      3.65992      3.94853      9.51747         0.000343      0.002163      0.000294
      4.56047      0.16558     12.08259        -0.096083      0.083021     -0.322331
      8.69073      1.31843     12.82739         0.121368     -0.072156      0.235537
      1.40355      8.61661     15.40382         0.001649      0.002298     -0.000458
      3.91257      8.28859      8.79334         0.001004      0.001303      0.006114
      8.18901      9.49115      9.49048         0.001730      0.004976      0.002237
      0.42858      5.72667     12.05980        -0.122974      0.067564     -0.255228
      4.63228      6.87044     12.84948         0.117517     -0.064120      0.213969
      5.55047      3.08482     15.41350        -0.001328     -0.000854      0.001368
      1.15979      4.28470     16.09749        -0.002633      0.003757     -0.000348
      8.17887      2.72516      8.94492        -0.002409     -0.008152      0.007932
      5.54520      9.85309     15.96249        -0.000137      0.002313     -0.006441
 -----------------------------------------------------------------------------------
    total drift:                               -0.002107     -0.124430      0.064073
```

The whole job in r²SCAN+rVV10, with the crystal's run, took 32 minutes on a machine with 60 CPU cores. For each point the relaxation's driver returned the following. Its force is the largest on a free atom, after the crystal's are taken off.

| Point | Energy (eV) | Work added back (eV) | Largest force (eV/Å) | Surface energy (J/m²) | Expected further fall (J/m²) | Electronic cycles |
| --- | --- | --- | --- | --- | --- | --- |
| 1 | −843.2795 | −0.0136 | 0.125 | 0.4203 | 0.0007 | 18 |
| 2 | −843.2841 | −0.0164 | 0.055 | 0.4197 | 0.0002 | 8 |

At the lowest point, γ = (E_slab + W − N e_crystal)/2A = (−843.2841 + (−0.0164) − 60 × (−14.13904))/(2 × 96.24) = 0.02619 eV/Å², or 0.420 J/m². PET-MAD gave 0.426. The largest force on a held atom is 0.46 eV/Å. The relaxation ends here, since a further step is expected to gain under 0.004 J/m².

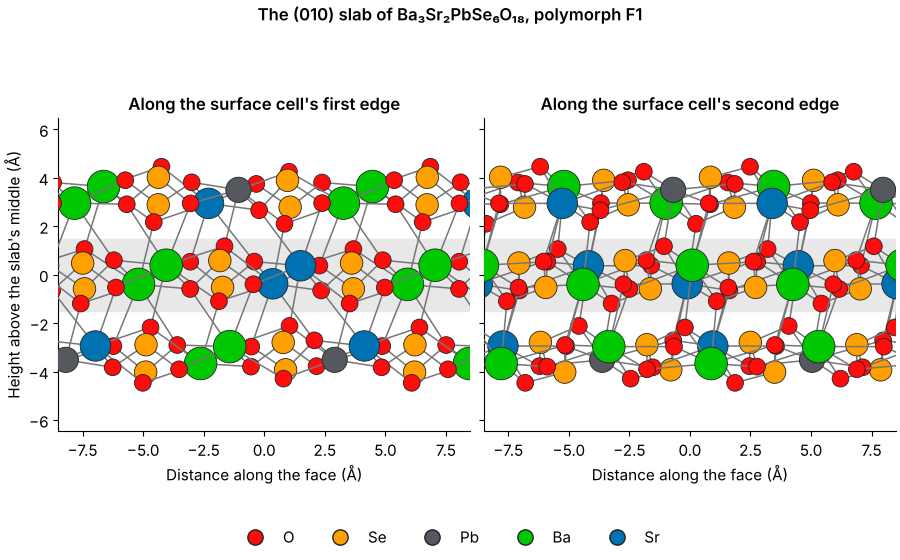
The (010) slab at its lowest point in DFT, seen edge on from two directions, with vacuum above and below. The grey band spans the atoms that were held where the crystal has them.

To test the thickness, the same cut is relaxed in PET-MAD with more repeats and a deeper skin of free atoms, in the cut's own symmetry. It returned:

| Atoms | Thickness (Å) | Energy (eV) | Crystal's energy per atom (eV) | γ (J/m²) |
| --- | --- | --- | --- | --- |
| 60 | 9.12 | −389.6380 | −6.579351 | 0.4264 |
| 120 | 19.20 | −784.4383 | −6.579351 | 0.4232 |
| 180 | 29.28 | −1179.2036 | −6.579351 | 0.4228 |

To test the mesh, the first point is run again on 3×3×1, with the crystal on 3×3×2. The crystal's energy and then the slab's:

```
  FREE ENERGIE OF THE ION-ELECTRON SYSTEM (eV)
  ---------------------------------------------------
  free  energy   TOTEN  =      -848.34221521 eV

  energy  without entropy=     -848.34221521  energy(sigma->0) =     -848.34221521

  FREE ENERGIE OF THE ION-ELECTRON SYSTEM (eV)
  ---------------------------------------------------
  free  energy   TOTEN  =      -843.28001148 eV

  energy  without entropy=     -843.28001148  energy(sigma->0) =     -843.28001148
```

With −0.0135 eV of work added back, they give 0.4203 J/m² against 0.4203, a change of 0.0000.

Once relaxed it has O and Se outermost. The atom that moved most is O 4, by 0.24 Å. The atoms are numbered in the order of VASP's output. In the table x and y lie in the face and z is the height above the slab's middle, all in Å. The move is from the atom's place in the crystal, and a positive outward move is away from the middle. Neighbours are counted out to the bonds' cutoffs.

| Atom | x | y | z | Move | Outward | Neighbours in the crystal, as cut and relaxed |
| --- | --- | --- | --- | --- | --- | --- |
| O 1 | 2.821 | 5.904 | −4.463 | 0.197 | −0.095 | 4, 3, 3 |
| O 2 | 6.915 | 0.612 | −4.289 | 0.222 | −0.160 | 4, 3, 3 |
| O 3 | 2.102 | 10.368 | −3.794 | 0.223 | −0.171 | 4, 3, 3 |
| O 4 | 6.166 | 4.660 | −3.822 | 0.243 | −0.140 | 4, 3, 3 |
| O 5 | 6.523 | 7.401 | −3.904 | 0.094 | +0.060 | 4, 3, 3 |
| O 6 | 2.067 | 1.977 | −3.775 | 0.048 | +0.033 | 4, 3, 3 |
| O 7 | 1.076 | 4.690 | −2.947 | 0.055 | −0.014 | 4, 4, 4 |
| O 8 | 5.532 | 10.382 | −2.967 | 0.140 | +0.133 | 4, 4, 4 |
| O 9 | 1.237 | 7.327 | −2.902 | 0.169 | +0.157 | 4, 4, 4 |
| O 10 | 5.207 | 1.887 | −2.710 | 0.097 | −0.027 | 4, 4, 4 |
| O 11 | 4.908 | 6.223 | −2.177 | 0.096 | −0.079 | 4, 4, 4 |
| O 12 | 0.394 | 0.860 | −2.115 | 0.082 | −0.039 | 4, 4, 4 |
| O 13 | 7.817 | 3.342 | −1.188 | held |  | 4, 4, 4 |
| O 14 | 3.711 | 9.046 | −1.093 | held |  | 4, 4, 4 |
| O 15 | 2.901 | 2.167 | −0.650 | held |  | 4, 4, 4 |
| O 16 | 7.269 | 7.859 | −0.587 | held |  | 4, 4, 4 |
| O 17 | 3.054 | 4.795 | −0.528 | held |  | 4, 4, 4 |
| O 18 | 7.627 | 10.470 | −0.393 | held |  | 4, 4, 4 |
| O 19 | 6.130 | 2.094 | 0.377 | held |  | 4, 4, 4 |
| O 20 | 1.989 | 7.865 | 0.536 | held |  | 4, 4, 4 |
| O 21 | 2.254 | 10.506 | 0.544 | held |  | 4, 4, 4 |
| O 22 | 6.439 | 4.711 | 0.599 | held |  | 4, 4, 4 |
| O 23 | 1.376 | 3.499 | 1.058 | held |  | 4, 4, 4 |
| O 24 | 5.900 | 9.276 | 1.174 | held |  | 4, 4, 4 |
| O 25 | 4.216 | 0.654 | 2.104 | 0.081 | −0.032 | 4, 4, 4 |
| O 26 | 8.828 | 6.357 | 2.173 | 0.085 | −0.069 | 4, 4, 4 |
| O 27 | 8.587 | 10.706 | 2.664 | 0.075 | −0.012 | 4, 4, 4 |
| O 28 | 3.820 | 5.242 | 2.909 | 0.172 | +0.153 | 4, 4, 4 |
| O 29 | 8.209 | 2.206 | 2.956 | 0.133 | +0.128 | 4, 4, 4 |
| O 30 | 3.992 | 7.877 | 2.945 | 0.064 | −0.012 | 4, 4, 4 |
| O 31 | 3.028 | 10.588 | 3.748 | 0.049 | +0.032 | 4, 3, 3 |
| O 32 | 7.216 | 5.180 | 3.901 | 0.102 | +0.068 | 4, 3, 3 |
| O 33 | 7.566 | 7.922 | 3.815 | 0.187 | −0.104 | 4, 3, 3 |
| O 34 | 2.964 | 2.204 | 3.807 | 0.236 | −0.170 | 4, 3, 3 |
| O 35 | 6.379 | 0.837 | 4.253 | 0.219 | −0.164 | 4, 3, 3 |
| O 36 | 2.236 | 6.674 | 4.460 | 0.187 | −0.098 | 4, 3, 3 |
| Se 37 | 1.194 | 6.023 | −4.020 | 0.165 | +0.083 | 3, 3, 3 |
| Se 38 | 5.260 | 0.698 | −3.926 | 0.104 | +0.064 | 3, 3, 3 |
| Se 39 | 6.469 | 6.037 | −2.890 | 0.047 | +0.040 | 3, 3, 3 |
| Se 40 | 1.972 | 0.599 | −2.793 | 0.038 | +0.013 | 3, 3, 3 |
| Se 41 | 6.222 | 3.496 | −0.582 | held |  | 3, 3, 3 |
| Se 42 | 2.112 | 9.197 | −0.522 | held |  | 3, 3, 3 |
| Se 43 | 2.979 | 3.422 | 0.483 | held |  | 3, 3, 3 |
| Se 44 | 7.498 | 9.084 | 0.584 | held |  | 3, 3, 3 |
| Se 45 | 2.639 | 0.886 | 2.787 | 0.020 | +0.012 | 3, 3, 3 |
| Se 46 | 7.265 | 6.541 | 2.886 | 0.059 | +0.059 | 3, 3, 3 |
| Se 47 | 8.036 | 0.777 | 3.897 | 0.103 | +0.065 | 3, 3, 3 |
| Se 48 | 3.865 | 6.548 | 4.023 | 0.159 | +0.079 | 3, 3, 3 |
| Sr 49 | 3.660 | 3.949 | −2.940 | 0.091 | −0.072 | 9, 8, 8 |
| Sr 50 | 4.560 | 0.166 | −0.375 | held |  | 9, 9, 9 |
| Sr 51 | 8.691 | 1.318 | 0.370 | held |  | 9, 9, 9 |
| Sr 52 | 1.404 | 8.617 | 2.946 | 0.094 | −0.082 | 9, 8, 8 |
| Ba 53 | 3.913 | 8.289 | −3.665 | 0.123 | −0.096 | 9, 7, 7 |
| Ba 54 | 8.189 | 9.491 | −2.967 | 0.017 | −0.015 | 9, 8, 8 |
| Ba 55 | 0.429 | 5.727 | −0.398 | held |  | 9, 9, 9 |
| Ba 56 | 4.632 | 6.870 | 0.392 | held |  | 9, 9, 9 |
| Ba 57 | 5.550 | 3.085 | 2.956 | 0.017 | −0.013 | 9, 8, 8 |
| Ba 58 | 1.160 | 4.285 | 3.640 | 0.133 | −0.109 | 9, 7, 7 |
| Pb 59 | 8.179 | 2.725 | −3.513 | 0.159 | −0.133 | 9, 7, 7 |
| Pb 60 | 5.545 | 9.853 | 3.505 | 0.168 | −0.144 | 9, 7, 7 |

These are the cut slab's bonds that have an atom within 2 Å of the outermost ones, with the same pairs of atoms after relaxing.

| Bond | Count | Mean and range as cut (Å) | Relaxed (Å) |
| --- | --- | --- | --- |
| Ba–O | 34 | 2.850 (2.75 to 3.05) | 2.824 (2.69 to 3.11) |
| Pb–O | 14 | 2.728 (2.53 to 3.25) | 2.683 (2.43 to 3.27) |
| Sr–O | 20 | 2.771 (2.60 to 3.23) | 2.742 (2.58 to 3.17) |
| Se–O | 24 | 1.705 (1.69 to 1.71) | 1.707 (1.69 to 1.74) |

The surface stress f is the face's pull on the crystal along it. VASP printed these stresses for the slab's lowest point and then for the crystal, where a negative one is tension. x and y are those of the coordinates above, in which the surface cell's edges are (8.670, 0.000) and (0.465, 11.100) Å.

```
  Direction    XX          YY          ZZ          XY          YZ          ZX
  in kB      -3.59836    -5.56141    -0.63764    -1.24310    -0.37135     0.14751

  Direction    XX          YY          ZZ          XY          YZ          ZX
  in kB      -1.43465    -1.41295    -1.37666     0.01353    -0.01535     0.06508
```

With the slab's cell of 2397.9 Å³, and the 970.3 Å³ that its atoms fill in the crystal, f = −0.01 (σ_slab V_slab − σ_crystal V_crystal)/2A in N/m. So f_xx = −0.01 × (−3.598 × 2397.9 − (−1.435) × 970.3)/(2 × 96.24) = 0.38 N/m, and likewise f_yy = 0.62 and f_xy = 0.16. Its principal values are 0.30 and 0.70 N/m. A positive value means that the face would shrink, and each is the mean of the slab's two sides.

At point 1, one step from the lowest, the slab's stress was:

```
  Direction    XX          YY          ZZ          XY          YZ          ZX
  in kB      -3.54617    -5.75842    -0.92685    -1.20181    -0.59332     0.10400
```

That step changes a principal value by at most 0.02 N/m.

At the starting geometry the slab's stress and the crystal's on the finer mesh were:

```
  Direction    XX          YY          ZZ          XY          YZ          ZX
  in kB      -3.56996    -5.77924    -0.93778    -1.20177    -0.59243     0.10406

  Direction    XX          YY          ZZ          XY          YZ          ZX
  in kB      -1.42738    -1.40814    -1.37854     0.01115    -0.01870     0.06528
```

There f_xx, f_yy and f_xy are 0.37, 0.65 and 0.15 N/m on the usual mesh, and 0.37, 0.65 and 0.15 on the finer. The largest change of a principal value is 0.00 N/m.

The error bar of this face's principal stresses, in N/m, is 0.015 for the last step and 0.003 for the mesh, which combine as √(0.015² + 0.003²) = 0.015. It leaves out the thickness and the held atoms.

By Tersoff and Hamann's rule, an STM's current follows the density of the states between the Fermi level and the bias, at the tip. The tip is set to follow the density that those states have on average 2.5 Å above the outermost atom, or 8 times their largest near 5 Å if that is more. From VASP's partial densities the program returned:

| States | Window on the slab's zero (eV) | Levels in it | Density followed (e/Å³) | Lowest and highest tip (Å) | Corrugation (Å) |
| --- | --- | --- | --- | --- | --- |
| filled | −2.90 to −2.39 | 25 | 7.68e−05 | −0.30 and 2.56 | at least 2.86 |
| empty | 1.67 to 2.18 | 19 | 2.59e−04 | −0.38 and 3.49 | at least 3.87 |

The tip is kept between −2.0 and 5 Å. An image that rests on few levels depends on the k-mesh. A crystal with a gap would have to be doped, or be a thin film on a conductor, to be imaged.

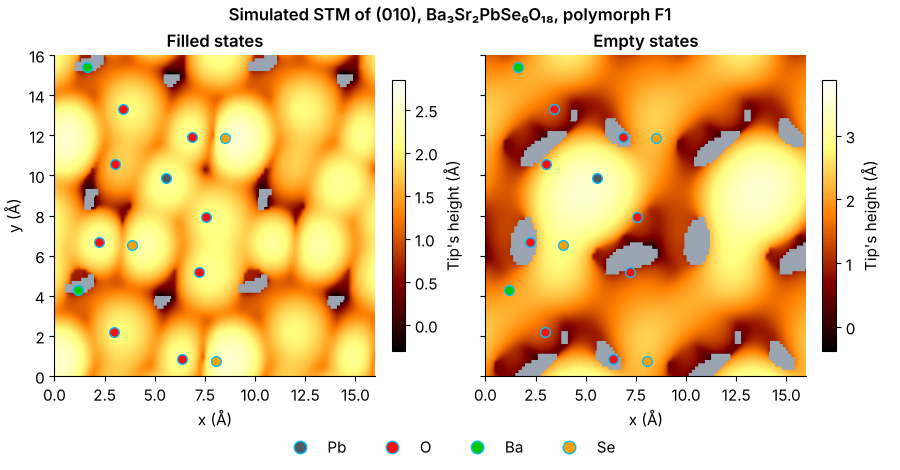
The (010) slab's upper side in a simulated constant-current STM, from its filled and empty states within 0.5 eV of the gap. Heights are from the outermost atom, and the atoms within 1.2 Å of that are marked up to x = 9 Å. In the grey areas the tip came within 1.5 Å of an atom, or within 0.15 Å of its lowest allowed height, before it reached that current, and gaps of under about 1 Å between such areas are grey too.

### What the slabs give

| Face | DFT (J/m²) | PET-MAD (J/m²) | Ratio | 2γ in DFT (meV/Å²) |
| --- | --- | --- | --- | --- |
| (101) | 0.418 | 0.414 | 1.01 | 52.2 |
| (010) | 0.420 | 0.426 | 0.98 | 52.4 |

The errors of (101) in J/m² are 0.000 for further relaxation, 0.001 for the thickness and 0.000 for the mesh, which combine as √(0.000² + 0.001² + 0.000²) = 0.001 (rounded up to 0.01). The errors of (010) in J/m² are 0.000 for further relaxation, 0.004 for the thickness and 0.000 for the mesh, which combine as √(0.000² + 0.004² + 0.000²) = 0.004 (rounded up to 0.01). The mesh's was found on (010), and is taken for every face. The error bars cover further relaxation, the thickness and the mesh. They don't cover the functional's own error.

The least work that parts the crystal along (101) is that of making two faces, 2γ = 0.836 J/m². A real crack takes more.

### Other orderings of this polymorph

Each of these is ranked in the same way, and the faces below are calculated in DFT. Its indices refer to its own conventional cell, so they needn't name the same plane.

#### F1-24

It stands for 29% of the weight, and its P1 cell has a = 8.680, b = 10.696 and c = 11.106 Å, α = 107.2°, β = 92.5° and γ = 98.2°. In PET-MAD its faces have (101) 0.411, (010) 0.439, (100) 0.552, (1 0 −1) 0.570, (110) 0.576, (0 1 −1) 0.655, (1 −1 1) 0.674, (001) 0.678, (−1 1 1) 0.688, (011) 0.737 and (1 −1 0) 0.764 J/m².

##### The (101) face of F1-24

The slab has 120 atoms in 2 repeats of the crystal, and as cut is 11.5 Å thick between its outermost atoms, with 15.8 Å of vacuum. Its surface cell is 10.696 by 14.393 Å at 98.2°, with an area of 152.39 Å², and its k-mesh is 2×1×1. The cut breaks 6 Ba–O bonds, 2 Pb–O bonds and 4 Sr–O bonds in each surface cell. For speed the projectors are applied in real space, here and in the crystal's run. Its two sides differ, so a dipole correction is applied, and the energy is the mean of the two. The 60 atoms nearest the middle are held.

The crystal itself is calculated first, in a cell with the same surface vectors and a 2×1×2 mesh, so that errors of the mesh cancel. VASP printed:

```
  FREE ENERGIE OF THE ION-ELECTRON SYSTEM (eV)
  ---------------------------------------------------
  free  energy   TOTEN  =      -848.23000642 eV

  energy  without entropy=     -848.23000642  energy(sigma->0) =     -848.23000642

 POSITION                                       TOTAL-FORCE (eV/Angst)
 -----------------------------------------------------------------------------------
      3.31038      1.14710      1.09822         0.000242      0.004875     -0.002043
      5.86065      6.31183      5.23488         0.000206      0.004815     -0.001508
      4.77594     -1.43260      2.55996        -0.018723     -0.004542     -0.002778
      2.44543     -3.03632      3.84800         0.005931     -0.006610     -0.012924
      7.35428      8.48429      5.23120        -0.017351     -0.016408     -0.017535
      4.95773     13.12716      1.17666         0.010072      0.017510     -0.014276
      5.29963     -3.31357      5.30405        -0.002298      0.004871     -0.004268
     -0.10183     13.15696      1.08908         0.002136     -0.010115     -0.005521
      3.66729     10.80421      1.13352         0.020476     -0.009544      0.001965
      6.74349     10.50928      2.34617         0.015046     -0.002940     -0.000730
      1.90182      8.70481      5.30760        -0.015461     -0.004991      0.003845
      4.18959      8.84592      3.96617         0.010165     -0.016995      0.007958
     -1.60756     10.63490      1.16709        -0.012718     -0.008292      0.001962
      3.03551      1.43301      5.28684        -0.003785     -0.024852      0.020215
      0.02048      8.32622      2.56928        -0.010343      0.010013      0.010192
      8.10592      6.37761      3.83918        -0.006952      0.010352      0.014962
      4.30213      3.70931      5.32191         0.003988      0.009910     -0.007371
      2.23286      8.38697      1.14755         0.004063     -0.002315     -0.006958
      0.35406      6.20146      5.28953         0.002735     -0.002243     -0.006233
      7.69043      8.37579      1.11839        -0.008773      0.016654     -0.002829
      0.77762      6.17286      1.17896        -0.003356     -0.006819     -0.004752
      3.83840      5.78213      2.34807        -0.005303      0.000836     -0.001608
     -0.92157      3.92312      5.33911        -0.003887     -0.005050      0.012485
      1.34128      4.10579      4.00259        -0.006153     -0.001927     -0.000909
      6.13702      5.93677      1.03391         0.001889      0.007182     -0.009477
      0.20201     -3.31383      5.21826        -0.001383      0.001453      0.002331
      7.64169      3.35721      2.39030        -0.011339     -0.005775      0.001548
      5.24810      1.68724      3.84669         0.024521      0.002214     -0.008965
      1.52031     -1.01768      5.25230         0.005555      0.000903      0.002684
     -0.73447      3.56235      1.10771        -0.003751     -0.000231     -0.005714
      8.18811      1.36521      5.29849         0.006338      0.008684      0.009294
      4.80078      3.67991      1.07393         0.004191     -0.003497      0.000276
      8.58052      1.29718      1.09484         0.014351     -0.001861      0.001676
      0.99393      1.01625      2.37838        -0.005964     -0.001031      0.002007
      6.76079     -0.82554      5.24017        -0.012641     -0.010550      0.005014
      9.09694     -0.73438      3.99295         0.004603     -0.009476     -0.002152
      2.73934      9.71976      4.22465        -0.027093      0.011902     -0.010979
      4.19031     12.02742      2.22143         0.010533      0.001200     -0.010087
      6.72195      7.32069      4.15844         0.045590     -0.028107      0.029071
      2.44448      0.13487      2.16059         0.019346     -0.018481      0.023712
     -0.12727      4.95023      4.23630         0.014137      0.008964      0.003423
      1.37328      7.36196      2.23362         0.015490     -0.007154     -0.005803
      3.80652      2.50550      4.21447        -0.029829      0.017110     -0.004431
      8.18796      9.61228      2.19154        -0.003566      0.025224     -0.016678
      7.66549      0.17331      4.20176        -0.021049      0.006831     -0.005262
      9.10396      2.53057      2.15017         0.009928      0.029042     -0.005882
      0.99322     -2.22685      4.17147        -0.012396      0.010081      0.004048
      5.29248      4.92715      2.12464        -0.013706      0.016609      0.003330
      5.90221      1.34436      1.26723        -0.006033     -0.000806      0.005300
      0.96910     10.78732      1.31032        -0.003803     -0.000848      0.002818
      4.18308     -0.98353      5.09183         0.002927      0.006238      0.008610
     -0.68296      8.55369      5.12304         0.010639     -0.002258     -0.003924
      7.06409      3.82748      5.05262        -0.001468     -0.005220     -0.001842
      3.14698      6.21519      5.05093         0.001726      0.002718      0.000779
      9.83028     -1.11945      1.32603        -0.004800      0.001237     -0.000597
      0.27747      1.43030      5.07172         0.006428     -0.005967      0.001202
      8.10283     -3.32246      5.02714        -0.002485      0.004371      0.002927
      1.99392      3.65706      1.32863        -0.001213      0.004355      0.002141
      4.76039      8.48683      1.28053        -0.008036      0.002031      0.003554
      8.63712      6.07204      1.24516         0.012403     -0.023278     -0.005288
 -----------------------------------------------------------------------------------
    total drift:                               -0.042808      0.026156      0.008158
```

Its 60 atoms have −848.2300 eV, or −14.13717 eV each, and its largest force is 0.061 eV/Å. Those leftover forces are taken off the slab's, and the work that they do is added back to its energy, so that only the face moves the atoms.

The slab's point 1:

```
       N       E                     dE             d eps       ncg     rms          rms(c)
DAV:   1    -0.168850586022E+04   -0.16885E+04   -0.25214E-04  2970   0.529E-02    0.382E-02
DAV:   2    -0.168850583448E+04    0.25737E-04   -0.60746E-05  2025   0.305E-02    0.320E-02
DAV:   3    -0.168850584316E+04   -0.86765E-05   -0.10697E-04  2220   0.514E-02    0.156E-02
DAV:   4    -0.168850584793E+04   -0.47654E-05   -0.49274E-05  1860   0.282E-02    0.131E-02
DAV:   5    -0.168850584489E+04    0.30392E-05   -0.20198E-05  1755   0.210E-02
   1 F= -.16885058E+04 E0= -.16885058E+04  d E =-.534912E-96

  FREE ENERGIE OF THE ION-ELECTRON SYSTEM (eV)
  ---------------------------------------------------
  free  energy   TOTEN  =     -1688.50584489 eV

  energy  without entropy=    -1688.50584489  energy(sigma->0) =    -1688.50584489

 dipolmoment           0.000000      0.000000      0.477787 electrons x Angstroem

 POSITION                                       TOTAL-FORCE (eV/Angst)
 -----------------------------------------------------------------------------------
      8.26759      6.42138      8.13967         0.023612      0.028752     -0.033788
      5.33917      1.70218      8.18632         0.090859     -0.061544     -0.071923
      0.63924     11.42690      8.06968         0.054559     -0.030946     -0.099581
      4.23352      8.77609      8.23318         0.046093     -0.020773     -0.007976
      7.09009     13.42716      8.19229         0.067386     -0.036123     -0.030777
      1.42076      4.05192      8.22619         0.013616     -0.004418     -0.050262
      8.95128     10.88363      9.14422         0.039432      0.050979     -0.113488
      7.31656      8.53050      9.33792        -0.053206     -0.071192     -0.173389
      5.87874      6.28705      9.24287         0.033386      0.073391     -0.135144
      4.68766     13.39650      9.26068         0.009748      0.027947     -0.075581
     -0.60824     13.28817      9.35058        -0.012382     -0.078709     -0.141090
      3.00048      1.45253      9.36590         0.021165      0.000313     -0.094880
      0.38280      6.19213      9.35376        -0.038600     -0.053874     -0.114930
      8.19287      1.35039      9.32522        -0.011608     -0.018429     -0.103780
      3.26872     10.93338      9.36989        -0.038669     -0.079345     -0.134171
      1.82599      8.71594      9.29937         0.028115      0.060543     -0.107796
      4.27423      3.75505      9.45046        -0.016522     -0.015215     -0.117086
      9.76090      3.90989      9.37613         0.024619      0.067804     -0.082692
      4.90412      0.17392     11.46775        -0.004605     -0.036587      0.042433
      1.52185     12.16432     11.50777        -0.022413     -0.035802     -0.010599
      9.36119      7.39410     11.52291        -0.030253     -0.065986     -0.033643
      5.30159      9.78159     11.52868         0.060852      0.075336     -0.004813
      0.03145      9.63152     11.53206        -0.051188     -0.059971     -0.002164
      6.68251     12.04677     11.54155        -0.004487     -0.059802     -0.132204
      6.45753      2.61293     11.55222         0.056698      0.057096     -0.075248
      2.43439      5.04135     11.56736         0.051732      0.143147      0.047370
      0.99996      2.62411     11.58139        -0.089744     -0.043459     -0.029996
      7.85547      4.87204     11.60093        -0.033082     -0.036873     -0.111009
      3.72483      7.36430     11.61050        -0.002226      0.042400     -0.132078
     10.24064      0.41000     11.61280        -0.012810      0.038627     -0.050339
      5.51059      4.74642     12.78001         0.073120     -0.007994     -0.031550
      2.60550      0.01927     12.78191         0.036504     -0.079825     -0.034902
      8.41091      9.50066     12.81222         0.063560     -0.061405     -0.081666
      4.36275     11.84163     12.82414         0.008118     -0.023473     -0.023166
      1.49701      7.05181     12.99379         0.000025      0.020258     -0.035139
      9.48350      2.56337     13.00312        -0.003890      0.000330     -0.028367
      6.87302      0.61475     14.27302         0.023228     -0.022348     -0.056764
      1.96917     10.17166     14.28053         0.053128     -0.010623     -0.041979
      9.86242      5.44810     14.28184         0.010778     -0.011329     -0.072211
      2.95670      3.08306     14.40001        -0.039063      0.030667      0.042133
      5.81801      7.75003     14.42679        -0.094605      0.052740     -0.013537
      8.75826     12.59020     14.43643         0.022271     -0.008768     -0.069755
      7.61900      5.17059     15.65210         0.029243      0.078976      0.008566
      6.12138      2.72144     15.66504        -0.093943     -0.106516     -0.103093
      4.62776      0.54897     15.66872         0.011951      0.052552      0.017226
      3.48186      7.65888     15.67401         0.094772      0.164432      0.149703
      8.93729      7.46673     15.68614        -0.060135     -0.087656     -0.061094
     -0.24343      9.91743     15.72068         0.107833      0.139203     -0.043405
      9.81708      0.43861     15.72337        -0.009581     -0.020853     -0.131031
      4.90918      9.84962     15.73233        -0.138348     -0.164347      0.194873
      2.02070      5.17085     15.73789         0.035188      0.033992     -0.125377
      0.66892      2.94195     15.74144         0.034518      0.030220     -0.107825
      1.02320     12.19373     15.75575        -0.047689     -0.150933      0.008292
      6.49542     12.40753     15.77295        -0.015906      0.008399     -0.170616
      1.64820      8.62280     17.78177        -0.068403     -0.029105      0.022402
      0.27301      6.36879     17.88939         0.012287     -0.012997     -0.005767
      8.08292      1.64993     17.89795         0.045232      0.040983      0.044199
      4.10690      3.98463     17.88478         0.020196      0.023978      0.019303
      9.55650      3.85305     17.95601        -0.040122     -0.048103      0.039075
      5.38776      6.32876     17.93632        -0.045196     -0.067378      0.035656
      3.22896     11.09909     17.90895        -0.007164      0.103770      0.048669
     -0.73478     13.44602     17.84557         0.017276      0.080958      0.082659
      8.53215     11.06852     17.86154        -0.031754     -0.005448      0.030815
      4.58848     13.40547     18.01208        -0.011602     -0.027469      0.001732
      2.39631      1.62477     18.12576        -0.020381     -0.006839      0.034856
      6.94554      8.92393     18.00747         0.028162      0.025961      0.050158
      2.16965     13.28334     18.92795        -0.011666      0.001930      0.003019
     -0.74638      8.52314     18.91895        -0.043027      0.038232      0.008390
      7.14411      3.84082     19.00447        -0.011390     -0.029241     -0.011661
      2.97322      6.00564     19.01835        -0.031392      0.007636      0.043000
      0.04063      0.99080     19.20207        -0.057713      0.058593      0.061153
      6.28171     11.27063     19.09144        -0.066977      0.057103      0.068621
      6.83222      7.30395      8.23301         0.033553     -0.017057      0.110848
     -0.91810     12.05251      8.18997        -0.045283      0.058058      0.136562
      7.72013      0.10547      8.23883        -0.043178      0.034025      0.056857
      3.86985      2.50597      8.32855        -0.093441      0.035999      0.038005
      2.80418      9.69347      8.27518        -0.038767      0.061694      0.106428
     -0.03945      4.90323      8.29874        -0.015020      0.021032      0.125301
      2.01355     13.41156     12.55848        -0.043027      0.094754      0.275686
      5.82503     11.01498     12.58401        -0.042472     -0.023599      0.095142
     -0.83445      8.61928     12.59443         0.007148      0.149774      0.322462
      6.95506      3.84942     12.62538        -0.087906      0.030350      0.140477
      2.95742      6.26456     12.65527        -0.077333     -0.156608      0.099273
      0.14038      1.59910     12.66746         0.005686      0.045455      0.127203
      5.48906      1.55783     14.59228         0.037071      0.082504      0.005414
      8.41021      6.25757     14.60531         0.063488      0.063796      0.011164
      4.38656      8.65772     14.63560         0.101237     -0.076230     -0.374371
      0.52759     10.98991     14.64831        -0.045462     -0.060218     -0.173650
      1.50644      3.95690     14.65848         0.010799     -0.088768     -0.203303
      7.28972     13.43465     14.67014        -0.034014     -0.007451     -0.075415
      0.71380      7.68436     18.90144         0.096220      0.020016     -0.008738
      4.49066      5.27770     18.96001         0.064980     -0.008354     -0.015314
      8.55722      2.89832     18.97798         0.002177     -0.009785     -0.058892
      3.60859     12.39556     18.99332        -0.001446     -0.037604     -0.031195
      1.60997      0.41319     19.05604         0.024656     -0.061994     -0.063419
      7.55635     10.18429     19.00375         0.081115     -0.034107     -0.069142
      2.11629     13.26490      9.24705         0.063353      0.033696      0.187715
     -0.74149      8.48354      9.28563         0.053890     -0.020374      0.214933
      2.62328      9.82877     11.70107        -0.002172      0.010849     -0.171665
     -0.26380      5.02446     11.74416         0.021592     -0.064266     -0.053518
      0.90414      7.50089     15.52567        -0.109177     -0.052712      0.271824
      8.78007      2.79083     15.55688        -0.005930     -0.004944      0.338470
      1.42955      4.09023     17.98081        -0.029822      0.025244     -0.112138
      7.15410     13.50913     18.03549        -0.046050     -0.004280     -0.100672
      6.07501     10.92669      9.10005         0.008564      0.026266      0.195288
      3.15220      6.24097      9.14108         0.014341     -0.024968      0.199262
      7.07629      3.80382      9.14276         0.005813     -0.036398      0.196800
      0.27123      1.42984      9.17478         0.017283     -0.018974      0.177644
      6.55135      7.36496     11.75987        -0.083299     -0.041682     -0.079627
     -1.28501     12.14147     11.76247        -0.030583      0.012093     -0.179066
      4.82390      5.16196     15.46098         0.053752     -0.074787      0.304579
      1.91409      0.45233     15.48477        -0.005673      0.066737      0.312789
      3.78516     12.31190     15.48645         0.046201      0.130398      0.315522
      7.69446      9.91472     15.50555         0.047577     -0.006940      0.289356
      5.29626      1.60232     18.11861        -0.017076      0.024738     -0.055060
      8.15541      6.38882     18.12075        -0.024691      0.037505     -0.074951
      7.40422      0.30918     11.67900         0.004037     -0.014602     -0.142333
      3.52749      2.72397     11.71437         0.006263      0.031358     -0.099860
      4.10135      8.80422     17.94741         0.028506     -0.034383     -0.043399
      0.26319     11.21651     17.98534         0.044996     -0.040808     -0.054248
 -----------------------------------------------------------------------------------
    total drift:                                0.026909      0.061144     -0.144248
```

The slab's point 2:

```
       N       E                     dE             d eps       ncg     rms          rms(c)
DAV:   1    -0.168582510073E+04   -0.16858E+04   -0.56855E+02  2505   0.523E+01    0.424E+00
DAV:   2    -0.168837357384E+04   -0.25485E+01   -0.26697E+01  3120   0.157E+01    0.199E+00
DAV:   3    -0.168858270091E+04   -0.20913E+00   -0.22097E+00  4050   0.424E+00    0.197E+00
DAV:   4    -0.168856191159E+04    0.20789E-01   -0.10345E-01  3705   0.912E-01    0.157E+00
DAV:   5    -0.168854560896E+04    0.16303E-01   -0.24674E-01  3750   0.142E+00    0.717E-01
DAV:   6    -0.168855118523E+04   -0.55763E-02   -0.69410E-02  3480   0.592E-01    0.717E-01
DAV:   7    -0.168854480202E+04    0.63832E-02   -0.26592E-02  4230   0.448E-01    0.349E-01
DAV:   8    -0.168854473245E+04    0.69567E-04   -0.36386E-03  3345   0.189E-01    0.317E-01
DAV:   9    -0.168854424345E+04    0.48900E-03   -0.44141E-03  3585   0.168E-01    0.203E-01
DAV:  10    -0.168854373726E+04    0.50618E-03   -0.16908E-03  3870   0.146E-01    0.108E-01
DAV:  11    -0.168854382160E+04   -0.84336E-04   -0.17600E-03  3735   0.976E-02    0.428E-02
DAV:  12    -0.168854401775E+04   -0.19615E-03   -0.18621E-04  2745   0.490E-02    0.387E-02
DAV:  13    -0.168854431187E+04   -0.29412E-03   -0.24807E-04  2910   0.463E-02    0.385E-02
DAV:  14    -0.168854475109E+04   -0.43923E-03   -0.43665E-04  3390   0.703E-02    0.224E-02
DAV:  15    -0.168854503099E+04   -0.27989E-03   -0.30278E-04  3360   0.412E-02    0.230E-02
DAV:  16    -0.168854510095E+04   -0.69963E-04   -0.38615E-05  1965   0.240E-02    0.169E-02
DAV:  17    -0.168854512535E+04   -0.24397E-04   -0.14488E-05  1890   0.154E-02
   1 F= -.16885451E+04 E0= -.16885451E+04  d E =-.572010E-80

  FREE ENERGIE OF THE ION-ELECTRON SYSTEM (eV)
  ---------------------------------------------------
  free  energy   TOTEN  =     -1688.54512535 eV

  energy  without entropy=    -1688.54512535  energy(sigma->0) =    -1688.54512535

 dipolmoment           0.000000      0.000000      0.350905 electrons x Angstroem
```

The slab's point 3, which is its lowest:

```
       N       E                     dE             d eps       ncg     rms          rms(c)
DAV:   1    -0.168845315093E+04   -0.16885E+04   -0.35538E+01  2340   0.127E+01    0.971E-01
DAV:   2    -0.168854178441E+04   -0.88633E-01   -0.10642E+00  3405   0.254E+00    0.498E-01
DAV:   3    -0.168854685169E+04   -0.50673E-02   -0.59255E-02  3825   0.496E-01    0.436E-01
DAV:   4    -0.168854607136E+04    0.78033E-03   -0.63158E-03  3480   0.233E-01    0.233E-01
DAV:   5    -0.168854723974E+04   -0.11684E-02   -0.65859E-03  3375   0.153E-01    0.115E-01
DAV:   6    -0.168854722571E+04    0.14027E-04   -0.15982E-03  3630   0.134E-01    0.536E-02
DAV:   7    -0.168854727454E+04   -0.48834E-04   -0.46888E-04  3315   0.416E-02    0.506E-02
DAV:   8    -0.168854725041E+04    0.24132E-04   -0.36040E-05  1950   0.356E-02
   1 F= -.16885473E+04 E0= -.16885473E+04  d E =-.130294E-71

  FREE ENERGIE OF THE ION-ELECTRON SYSTEM (eV)
  ---------------------------------------------------
  free  energy   TOTEN  =     -1688.54725041 eV

  energy  without entropy=    -1688.54725041  energy(sigma->0) =    -1688.54725041

 dipolmoment           0.000000      0.000000      0.355382 electrons x Angstroem

 POSITION                                       TOTAL-FORCE (eV/Angst)
 -----------------------------------------------------------------------------------
      8.30965      6.47547      8.11751        -0.014481      0.019442      0.011938
      5.37390      1.71001      8.15595         0.020872     -0.001902     -0.003340
      0.69607     11.48950      7.98785        -0.004165     -0.007431     -0.004482
      4.26090      8.76762      8.26927         0.013327     -0.019371      0.012757
      7.12601     13.41603      8.20266         0.006910     -0.007487      0.001972
      1.43613      4.04123      8.22025        -0.003456     -0.005254      0.002313
      9.02202     10.86299      9.09309         0.000156     -0.002114      0.010579
      7.31453      8.54346      9.33299        -0.019363     -0.011451     -0.010631
      5.90695      6.28853      9.19554         0.000204      0.006965      0.000260
      4.71510     13.41451      9.25537        -0.008270     -0.013729      0.002923
     -0.58650     13.27354      9.34948         0.007429      0.001225      0.001428
      3.02619      1.44016      9.31812        -0.003395     -0.025124      0.028568
      0.40382      6.18600      9.34394         0.007071      0.001000     -0.001426
      8.22062      1.36254      9.28002         0.009161      0.006211      0.013276
      3.28739     10.93693      9.36201         0.000653      0.005857     -0.000457
      1.83587      8.73053      9.29441        -0.016385     -0.014566      0.012219
      4.28501      3.74526      9.43583         0.007258      0.015231     -0.000255
      9.77492      3.91741      9.37633        -0.001384     -0.007789      0.016238
      4.90412      0.17392     11.46775         0.029417     -0.007351      0.079679
      1.52185     12.16432     11.50777         0.002010     -0.029052      0.042456
      9.36119      7.39410     11.52291        -0.042034     -0.101250      0.024923
      5.30159      9.78159     11.52868         0.076701      0.080794      0.062439
      0.03145      9.63152     11.53206        -0.049078     -0.067768      0.061640
      6.68251     12.04677     11.54155         0.021596     -0.028542     -0.084554
      6.45753      2.61293     11.55222         0.050479      0.037620     -0.046667
      2.43439      5.04135     11.56736         0.065009      0.117683      0.087408
      0.99996      2.62411     11.58139        -0.054811     -0.033170      0.001178
      7.85547      4.87204     11.60093        -0.029598     -0.023958     -0.062755
      3.72483      7.36430     11.61050         0.019878      0.046901     -0.085407
     10.24064      0.41000     11.61280        -0.014668      0.026765     -0.001995
      5.51059      4.74642     12.78001         0.064110     -0.009078     -0.043004
      2.60550      0.01927     12.78191         0.029085     -0.067772     -0.027654
      8.41091      9.50066     12.81222         0.052590     -0.060674     -0.081416
      4.36275     11.84163     12.82414         0.018729     -0.008968     -0.025406
      1.49701      7.05181     12.99379         0.012175      0.014589     -0.041818
      9.48350      2.56337     13.00312         0.002750      0.000500     -0.031139
      6.87302      0.61475     14.27302         0.022551     -0.029339     -0.068184
      1.96917     10.17166     14.28053         0.049167     -0.002859     -0.035899
      9.86242      5.44810     14.28184         0.000585     -0.003721     -0.068752
      2.95670      3.08306     14.40001        -0.027662      0.026372      0.026675
      5.81801      7.75003     14.42679        -0.083048      0.051798     -0.008649
      8.75826     12.59020     14.43643         0.023180     -0.008158     -0.073050
      7.61900      5.17059     15.65210         0.015452      0.095674     -0.010980
      6.12138      2.72144     15.66504        -0.105740     -0.109153     -0.130773
      4.62776      0.54897     15.66872         0.001127      0.048804     -0.000101
      3.48186      7.65888     15.67401         0.110145      0.163794      0.129503
      8.93729      7.46673     15.68614        -0.069157     -0.068179     -0.069329
     -0.24343      9.91743     15.72068         0.105325      0.142815     -0.062405
      9.81708      0.43861     15.72337        -0.009613     -0.018907     -0.163595
      4.90918      9.84962     15.73233        -0.129090     -0.158714      0.193325
      2.02070      5.17085     15.73789         0.033732      0.049239     -0.161100
      0.66892      2.94195     15.74144         0.034310      0.025943     -0.139348
      1.02320     12.19373     15.75575        -0.044313     -0.126081      0.010742
      6.49542     12.40753     15.77295        -0.035872      0.003915     -0.187804
      1.64629      8.61903     17.77863         0.002866      0.006455     -0.011172
      0.26864      6.37229     17.88526         0.004319     -0.004821     -0.002882
      8.08267      1.64845     17.88710         0.002832     -0.007915     -0.007390
      4.09219      3.98816     17.87014         0.016000      0.001097      0.002826
      9.54127      3.85628     17.94400         0.003860      0.005518     -0.006782
      5.36226      6.32698     17.95661        -0.007489     -0.000856     -0.005255
      3.21900     11.10230     17.91577        -0.008243      0.015443     -0.005229
     -0.75622     13.46397     17.85851         0.020710     -0.008585     -0.000710
      8.51598     11.08120     17.85909         0.003446     -0.001973     -0.008192
      4.57081     13.40611     18.01598        -0.013736     -0.008077      0.000409
      2.37203      1.63630     18.14343         0.011594      0.018776     -0.017223
      6.93087      8.94190     18.02196        -0.005068     -0.012110     -0.011784
      2.14429     13.27958     18.91934         0.006737      0.001053     -0.005080
     -0.74585      8.53092     18.91636        -0.002851     -0.000628     -0.001656
      7.11837      3.83582     18.96492        -0.001082     -0.001163      0.000990
      2.96565      5.97159     19.08271        -0.002671     -0.009416      0.008616
      0.02113      0.99941     19.24026        -0.000144      0.003968      0.001835
      6.28082     11.28950     19.12816        -0.011980      0.003277      0.000384
      6.85517      7.32872      8.20892         0.067733     -0.048490      0.037472
     -0.87741     12.06514      8.15841         0.007617      0.019174      0.032840
      7.75625      0.09794      8.21846        -0.030720      0.019476     -0.011299
      3.89726      2.50476      8.29843        -0.019922      0.018479     -0.020200
      2.83348      9.68962      8.27645        -0.014026      0.014670     -0.031887
     -0.02132      4.89683      8.29388         0.016595      0.032992     -0.004344
      2.01355     13.41156     12.55848        -0.062595      0.051653      0.258809
      5.82503     11.01498     12.58401        -0.066796     -0.059344      0.131639
     -0.83445      8.61928     12.59443         0.024390      0.165962      0.326732
      6.95506      3.84942     12.62538        -0.075248      0.031297      0.165283
      2.95742      6.26456     12.65527        -0.093499     -0.151931      0.144824
      0.14038      1.59910     12.66746        -0.009982      0.037605      0.153926
      5.48906      1.55783     14.59228         0.044854      0.091708     -0.006684
      8.41021      6.25757     14.60531         0.075089      0.045077     -0.022803
      4.38656      8.65772     14.63560         0.078533     -0.080722     -0.378530
      0.52759     10.98991     14.64831        -0.052329     -0.082641     -0.200680
      1.50644      3.95690     14.65848         0.004646     -0.084746     -0.207820
      7.28972     13.43465     14.67014        -0.023318     -0.001325     -0.074204
      0.71353      7.68629     18.89931        -0.009473      0.026764     -0.003001
      4.48518      5.25324     18.97480        -0.034205      0.027656     -0.002182
      8.53937      2.90455     18.96198        -0.025761     -0.028026      0.027611
      3.58817     12.39930     18.99821         0.005305      0.028125     -0.015137
      1.59062      0.42184     19.07347         0.005031     -0.007015     -0.030473
      7.55472     10.20208     19.01275        -0.002635     -0.008243     -0.013535
      2.14765     13.26912      9.25338         0.004915      0.013471      0.013313
     -0.72781      8.46411      9.30186         0.012146      0.000517      0.001457
      2.62328      9.82877     11.70107         0.004562      0.025410     -0.241580
     -0.26380      5.02446     11.74416         0.035673     -0.065939     -0.110553
      0.90414      7.50089     15.52567        -0.110796     -0.044278      0.275233
      8.78007      2.79083     15.55688        -0.012911     -0.002717      0.334990
      1.41602      4.09728     17.97058        -0.008003     -0.002781      0.002821
      7.13991     13.51809     18.02874        -0.001822     -0.002451      0.001563
      6.10027     10.93380      9.12525        -0.004207      0.000459      0.004514
      3.17359      6.23306      9.16745         0.002363      0.004945     -0.000048
      7.09098      3.79874      9.16266        -0.005699     -0.008010     -0.000359
      0.29688      1.42072      9.19370         0.005434     -0.003292      0.002354
      6.55135      7.36496     11.75987        -0.070664     -0.023882     -0.199880
     -1.28501     12.14147     11.76247         0.020221      0.004629     -0.286660
      4.82390      5.16196     15.46098         0.045355     -0.074122      0.336071
      1.91409      0.45233     15.48477        -0.026039      0.065881      0.364751
      3.78516     12.31190     15.48645         0.040835      0.130519      0.333616
      7.69446      9.91472     15.50555         0.051798      0.016966      0.309045
      5.28021      1.60957     18.10821        -0.003908     -0.001610     -0.001194
      8.13979      6.40530     18.10626        -0.001420      0.005248      0.003356
      7.40422      0.30918     11.67900         0.015016     -0.018614     -0.227760
      3.52749      2.72397     11.71437         0.027154      0.033094     -0.204136
      4.11094      8.80399     17.94646         0.012696     -0.020877     -0.005327
      0.26646     11.22318     17.97797        -0.008644     -0.000992      0.004286
 -----------------------------------------------------------------------------------
    total drift:                               -0.047044     -0.012490     -0.117430
```

The whole job in r²SCAN+rVV10, with the crystal's run, took 62 minutes on a machine with 60 CPU cores. For each point the relaxation's driver returned the following. Its force is the largest on a free atom, after the crystal's are taken off.

| Point | Energy (eV) | Work added back (eV) | Largest force (eV/Å) | Surface energy (J/m²) | Expected further fall (J/m²) | Electronic cycles |
| --- | --- | --- | --- | --- | --- | --- |
| 1 | −1688.5058 | 0.0055 | 0.223 | 0.4184 | 0.0024 | 5 |
| 2 | −1688.5451 | 0.0024 | 0.062 | 0.4162 | 0.0002 | 17 |
| 3 | −1688.5473 | 0.0022 | 0.045 | 0.4161 | 0.0001 | 8 |

At the lowest point, γ = (E_slab + W − N e_crystal)/2A = (−1688.5473 + (0.0022) − 120 × (−14.13717))/(2 × 152.39) = 0.02597 eV/Å², or 0.416 J/m². PET-MAD gave 0.411. The largest force on a held atom is 0.39 eV/Å. The relaxation ends here, since a further step is expected to gain under 0.004 J/m².

To test the thickness, the same cut is relaxed in PET-MAD with more repeats and a deeper skin of free atoms, in the cut's own symmetry. It returned:

| Atoms | Thickness (Å) | Energy (eV) | Crystal's energy per atom (eV) | γ (J/m²) |
| --- | --- | --- | --- | --- |
| 120 | 11.48 | −781.4624 | −6.577338 | 0.4110 |
| 180 | 17.85 | −1176.1164 | −6.577338 | 0.4103 |

Once relaxed it has O and Se outermost. The atom that moved most is O 3, by 0.41 Å. The atoms are numbered in the order of VASP's output. In the table x and y lie in the face and z is the height above the slab's middle, all in Å. The move is from the atom's place in the crystal, and a positive outward move is away from the middle. Neighbours are counted out to the bonds' cutoffs.

| Atom | x | y | z | Move | Outward | Neighbours in the crystal, as cut and relaxed |
| --- | --- | --- | --- | --- | --- | --- |
| O 1 | 8.310 | 6.475 | −5.521 | 0.314 | −0.218 | 4, 3, 3 |
| O 2 | 5.374 | 1.710 | −5.482 | 0.279 | −0.248 | 4, 3, 3 |
| O 3 | 0.696 | 11.489 | −5.650 | 0.415 | −0.079 | 4, 3, 2 |
| O 4 | 4.261 | 8.768 | −5.369 | 0.264 | −0.242 | 4, 3, 3 |
| O 5 | 7.126 | 13.416 | −5.435 | 0.193 | −0.149 | 4, 3, 3 |
| O 6 | 1.436 | 4.041 | −5.418 | 0.194 | −0.157 | 4, 3, 3 |
| O 7 | 9.022 | 10.863 | −4.545 | 0.262 | +0.186 | 4, 4, 4 |
| O 8 | 7.315 | 8.543 | −4.305 | 0.082 | −0.041 | 4, 4, 4 |
| O 9 | 5.907 | 6.289 | −4.443 | 0.113 | +0.100 | 4, 4, 4 |
| O 10 | 4.715 | 13.415 | −4.383 | 0.046 | +0.046 | 4, 4, 4 |
| O 11 | −0.587 | 13.274 | −4.289 | 0.083 | −0.036 | 4, 4, 4 |
| O 12 | 3.026 | 1.440 | −4.320 | 0.032 | +0.030 | 4, 4, 4 |
| O 13 | 0.404 | 6.186 | −4.294 | 0.052 | +0.006 | 4, 4, 4 |
| O 14 | 8.221 | 1.363 | −4.358 | 0.086 | +0.079 | 4, 4, 4 |
| O 15 | 3.287 | 10.937 | −4.276 | 0.034 | +0.003 | 4, 4, 4 |
| O 16 | 1.836 | 8.731 | −4.344 | 0.102 | +0.074 | 4, 4, 4 |
| O 17 | 4.285 | 3.745 | −4.202 | 0.066 | −0.053 | 4, 4, 4 |
| O 18 | 9.775 | 3.917 | −4.262 | 0.024 | +0.024 | 4, 4, 4 |
| O 19 | 4.904 | 0.174 | −2.170 | held |  | 4, 4, 4 |
| O 20 | 1.522 | 12.164 | −2.130 | held |  | 4, 4, 4 |
| O 21 | 9.361 | 7.394 | −2.115 | held |  | 4, 4, 4 |
| O 22 | 5.302 | 9.782 | −2.109 | held |  | 4, 4, 4 |
| O 23 | 0.031 | 9.632 | −2.106 | held |  | 4, 4, 4 |
| O 24 | 6.683 | 12.047 | −2.097 | held |  | 4, 4, 4 |
| O 25 | 6.458 | 2.613 | −2.086 | held |  | 4, 4, 4 |
| O 26 | 2.434 | 5.041 | −2.071 | held |  | 4, 4, 4 |
| O 27 | 1.000 | 2.624 | −2.057 | held |  | 4, 4, 4 |
| O 28 | 7.855 | 4.872 | −2.037 | held |  | 4, 4, 4 |
| O 29 | 3.725 | 7.364 | −2.028 | held |  | 4, 4, 4 |
| O 30 | 10.241 | 0.410 | −2.025 | held |  | 4, 4, 4 |
| O 31 | 5.511 | 4.746 | −0.858 | held |  | 4, 4, 4 |
| O 32 | 2.606 | 0.019 | −0.856 | held |  | 4, 4, 4 |
| O 33 | 8.411 | 9.501 | −0.826 | held |  | 4, 4, 4 |
| O 34 | 4.363 | 11.842 | −0.814 | held |  | 4, 4, 4 |
| O 35 | 1.497 | 7.052 | −0.644 | held |  | 4, 4, 4 |
| O 36 | 9.483 | 2.563 | −0.635 | held |  | 3, 3, 3 |
| O 37 | 6.873 | 0.615 | 0.635 | held |  | 4, 4, 4 |
| O 38 | 1.969 | 10.172 | 0.642 | held |  | 4, 4, 4 |
| O 39 | 9.862 | 5.448 | 0.644 | held |  | 4, 4, 4 |
| O 40 | 2.957 | 3.083 | 0.762 | held |  | 4, 4, 4 |
| O 41 | 5.818 | 7.750 | 0.789 | held |  | 4, 4, 4 |
| O 42 | 8.758 | 12.590 | 0.798 | held |  | 4, 4, 4 |
| O 43 | 7.619 | 5.171 | 2.014 | held |  | 4, 4, 4 |
| O 44 | 6.121 | 2.721 | 2.027 | held |  | 4, 4, 4 |
| O 45 | 4.628 | 0.549 | 2.031 | held |  | 4, 4, 4 |
| O 46 | 3.482 | 7.659 | 2.036 | held |  | 4, 4, 4 |
| O 47 | 8.937 | 7.467 | 2.048 | held |  | 4, 4, 4 |
| O 48 | −0.243 | 9.917 | 2.083 | held |  | 4, 4, 4 |
| O 49 | 9.817 | 0.439 | 2.085 | held |  | 4, 4, 4 |
| O 50 | 4.909 | 9.850 | 2.094 | held |  | 4, 4, 4 |
| O 51 | 2.021 | 5.171 | 2.100 | held |  | 4, 4, 4 |
| O 52 | 0.669 | 2.942 | 2.103 | held |  | 4, 4, 4 |
| O 53 | 1.023 | 12.194 | 2.118 | held |  | 4, 4, 4 |
| O 54 | 6.495 | 12.408 | 2.135 | held |  | 4, 4, 4 |
| O 55 | 1.646 | 8.619 | 4.141 | 0.076 | −0.062 | 4, 4, 4 |
| O 56 | 0.269 | 6.372 | 4.247 | 0.036 | +0.004 | 4, 4, 4 |
| O 57 | 8.083 | 1.648 | 4.249 | 0.050 | −0.009 | 4, 4, 4 |
| O 58 | 4.092 | 3.988 | 4.232 | 0.050 | −0.032 | 4, 4, 4 |
| O 59 | 9.541 | 3.856 | 4.306 | 0.062 | +0.039 | 4, 4, 4 |
| O 60 | 5.362 | 6.327 | 4.319 | 0.106 | +0.042 | 4, 4, 4 |
| O 61 | 3.219 | 11.102 | 4.278 | 0.042 | −0.009 | 4, 4, 4 |
| O 62 | −0.756 | 13.464 | 4.220 | 0.135 | −0.082 | 4, 4, 4 |
| O 63 | 8.516 | 11.081 | 4.221 | 0.140 | −0.095 | 4, 4, 4 |
| O 64 | 4.571 | 13.406 | 4.378 | 0.065 | +0.042 | 4, 4, 4 |
| O 65 | 2.372 | 1.636 | 4.505 | 0.203 | +0.160 | 4, 4, 4 |
| O 66 | 6.931 | 8.942 | 4.384 | 0.067 | +0.036 | 4, 4, 4 |
| O 67 | 2.144 | 13.280 | 5.281 | 0.254 | −0.234 | 4, 3, 3 |
| O 68 | −0.746 | 8.531 | 5.278 | 0.251 | −0.239 | 4, 3, 3 |
| O 69 | 7.118 | 3.836 | 5.327 | 0.248 | −0.220 | 4, 3, 3 |
| O 70 | 2.966 | 5.972 | 5.445 | 0.227 | −0.114 | 4, 3, 2 |
| O 71 | 0.021 | 0.999 | 5.602 | 0.399 | −0.127 | 4, 3, 2 |
| O 72 | 6.281 | 11.290 | 5.490 | 0.355 | −0.248 | 3, 2, 2 |
| Se 73 | 6.855 | 7.329 | −5.429 | 0.134 | +0.010 | 3, 3, 3 |
| Se 74 | −0.877 | 12.065 | −5.480 | 0.196 | +0.074 | 3, 3, 3 |
| Se 75 | 7.756 | 0.098 | −5.420 | 0.126 | +0.044 | 3, 3, 3 |
| Se 76 | 3.897 | 2.505 | −5.340 | 0.094 | −0.023 | 3, 3, 3 |
| Se 77 | 2.833 | 9.690 | −5.362 | 0.099 | +0.009 | 3, 3, 3 |
| Se 78 | −0.021 | 4.897 | −5.344 | 0.119 | +0.003 | 3, 3, 3 |
| Se 79 | 2.014 | 13.412 | −1.080 | held |  | 3, 3, 3 |
| Se 80 | 5.825 | 11.015 | −1.054 | held |  | 3, 3, 3 |
| Se 81 | −0.834 | 8.619 | −1.044 | held |  | 3, 3, 3 |
| Se 82 | 6.955 | 3.849 | −1.013 | held |  | 3, 3, 3 |
| Se 83 | 2.957 | 6.265 | −0.983 | held |  | 3, 3, 3 |
| Se 84 | 0.140 | 1.599 | −0.971 | held |  | 3, 3, 3 |
| Se 85 | 5.489 | 1.558 | 0.954 | held |  | 3, 3, 3 |
| Se 86 | 8.410 | 6.258 | 0.967 | held |  | 3, 3, 3 |
| Se 87 | 4.387 | 8.658 | 0.998 | held |  | 3, 3, 3 |
| Se 88 | 0.528 | 10.990 | 1.010 | held |  | 3, 3, 3 |
| Se 89 | 1.506 | 3.957 | 1.020 | held |  | 3, 3, 3 |
| Se 90 | 7.290 | 13.435 | 1.032 | held |  | 3, 3, 3 |
| Se 91 | 0.714 | 7.686 | 5.261 | 0.083 | −0.032 | 3, 3, 3 |
| Se 92 | 4.485 | 5.253 | 5.337 | 0.108 | +0.018 | 3, 3, 3 |
| Se 93 | 8.539 | 2.905 | 5.324 | 0.102 | −0.005 | 3, 3, 3 |
| Se 94 | 3.588 | 12.399 | 5.360 | 0.110 | 0.000 | 3, 3, 3 |
| Se 95 | 1.591 | 0.422 | 5.435 | 0.162 | +0.045 | 3, 3, 3 |
| Se 96 | 7.555 | 10.202 | 5.375 | 0.122 | −0.028 | 3, 3, 3 |
| Sr 97 | 2.148 | 13.269 | −4.385 | 0.101 | −0.101 | 9, 8, 8 |
| Sr 98 | −0.728 | 8.464 | −4.336 | 0.155 | −0.118 | 9, 8, 7 |
| Sr 99 | 2.623 | 9.829 | −1.937 | held |  | 9, 9, 9 |
| Sr 100 | −0.264 | 5.024 | −1.894 | held |  | 9, 9, 9 |
| Sr 101 | 0.904 | 7.501 | 1.888 | held |  | 9, 9, 9 |
| Sr 102 | 8.780 | 2.791 | 1.919 | held |  | 9, 9, 9 |
| Sr 103 | 1.416 | 4.097 | 4.333 | 0.111 | −0.104 | 9, 8, 7 |
| Sr 104 | 7.140 | 13.518 | 4.391 | 0.090 | −0.088 | 9, 8, 8 |
| Ba 105 | 6.100 | 10.934 | −4.513 | 0.058 | −0.037 | 9, 8, 8 |
| Ba 106 | 3.174 | 6.233 | −4.471 | 0.064 | −0.056 | 9, 8, 8 |
| Ba 107 | 7.091 | 3.799 | −4.475 | 0.063 | −0.049 | 9, 8, 8 |
| Ba 108 | 0.297 | 1.421 | −4.444 | 0.065 | −0.061 | 9, 8, 8 |
| Ba 109 | 6.551 | 7.365 | −1.878 | held |  | 9, 9, 9 |
| Ba 110 | −1.285 | 12.141 | −1.876 | held |  | 9, 9, 9 |
| Ba 111 | 4.824 | 5.162 | 1.823 | held |  | 9, 9, 9 |
| Ba 112 | 1.914 | 0.452 | 1.847 | held |  | 9, 9, 9 |
| Ba 113 | 3.785 | 12.312 | 1.848 | held |  | 9, 9, 9 |
| Ba 114 | 7.694 | 9.915 | 1.867 | held |  | 9, 9, 9 |
| Ba 115 | 5.280 | 1.610 | 4.470 | 0.046 | −0.025 | 9, 8, 8 |
| Ba 116 | 8.140 | 6.405 | 4.468 | 0.055 | −0.029 | 9, 8, 8 |
| Pb 117 | 7.404 | 0.309 | −1.959 | held |  | 8, 8, 8 |
| Pb 118 | 3.527 | 2.724 | −1.924 | held |  | 9, 9, 9 |
| Pb 119 | 4.111 | 8.804 | 4.308 | 0.107 | −0.106 | 8, 7, 6 |
| Pb 120 | 0.266 | 11.223 | 4.340 | 0.112 | −0.109 | 9, 8, 8 |

These are the cut slab's bonds that have an atom within 2 Å of the outermost ones, with the same pairs of atoms after relaxing.

| Bond | Count | Mean and range as cut (Å) | Relaxed (Å) |
| --- | --- | --- | --- |
| Ba–O | 60 | 2.836 (2.72 to 3.07) | 2.822 (2.67 to 3.12) |
| Pb–O | 19 | 2.755 (2.49 to 3.11) | 2.730 (2.45 to 3.26) |
| Sr–O | 40 | 2.741 (2.58 to 3.26) | 2.708 (2.54 to 3.63) |
| Se–O | 36 | 1.705 (1.69 to 1.72) | 1.710 (1.68 to 1.74) |

#### F1-209

It stands for 22% of the weight, and its P1 cell has a = 8.688, b = 10.701 and c = 11.091 Å, α = 107.1°, β = 92.5° and γ = 98.1°. In PET-MAD its faces have (101) 0.411, (010) 0.435, (1 0 −1) 0.553, (100) 0.608, (0 1 −1) 0.665, (1 −1 1) 0.668, (−1 1 1) 0.689, (001) 0.705, (011) 0.708, (110) 0.714 and (1 −1 0) 0.797 J/m².

##### The (101) face of F1-209

The slab has 120 atoms in 2 repeats of the crystal, and as cut is 11.5 Å thick between its outermost atoms, with 15.8 Å of vacuum. Its surface cell is 10.701 by 14.384 Å at 98.2°, with an area of 152.36 Å², and its k-mesh is 2×1×1. The cut breaks 4 Sr–O bonds, 6 Ba–O bonds and 2 Pb–O bonds in each surface cell. For speed the projectors are applied in real space, here and in the crystal's run. Its two sides differ, so a dipole correction is applied, and the energy is the mean of the two. The 60 atoms nearest the middle are held.

The crystal itself is calculated first, in a cell with the same surface vectors and a 2×1×2 mesh, so that errors of the mesh cancel. VASP printed:

```
  FREE ENERGIE OF THE ION-ELECTRON SYSTEM (eV)
  ---------------------------------------------------
  free  energy   TOTEN  =      -848.17105495 eV

  energy  without entropy=     -848.17105495  energy(sigma->0) =     -848.17105495

 POSITION                                       TOTAL-FORCE (eV/Angst)
 -----------------------------------------------------------------------------------
      3.23798      1.20028      1.17261         0.004774     -0.021685      0.013423
      5.88070      6.23351      5.23966         0.003035      0.001132     -0.000218
      4.77027     -1.37104      2.57433        -0.001359     -0.000120     -0.004771
      2.33101     -3.15183      3.84277        -0.021836      0.027613      0.020273
      7.22243      8.48580      5.21587         0.001975      0.001687      0.000246
      4.98026     13.10908      1.16817         0.001144      0.000437     -0.000714
      5.26600     -3.27606      5.25809         0.000074      0.000025      0.004003
     -0.11794     13.14269      1.17971         0.002293      0.014410      0.009383
      3.61718     10.83941      1.16010         0.004269      0.006470      0.002483
      6.77843     10.51797      2.35676        -0.013663      0.011886      0.005228
      1.94302      8.69008      5.33686        -0.000565     -0.002711     -0.000305
      4.20046      8.85035      3.98323         0.001393     -0.000269      0.002741
     -1.59550     10.62151      1.11274         0.002226      0.000553     -0.000865
      2.94742      1.46514      5.21429        -0.009671      0.012502     -0.003097
     -0.15265      7.97239      2.39538        -0.009259      0.001049      0.006362
      8.13045      6.39825      3.85543        -0.003324      0.002533      0.001470
      4.32983      3.71888      5.24710         0.002316     -0.001848      0.000952
      2.10668      8.32853      1.06630         0.008730      0.012937      0.001247
      0.40437      6.07203      5.32119         0.004394     -0.002758      0.002680
      7.70317      8.36452      1.15289         0.001775     -0.001678     -0.001670
      0.88788      5.99692      1.00890         0.010729     -0.002535     -0.004301
      3.89863      5.81072      2.34839        -0.001139      0.000480     -0.000089
     -0.82567      3.77332      5.27282        -0.002010     -0.010484     -0.006971
      1.41127      4.06658      3.90304         0.004983     -0.003733     -0.009809
      6.19517      5.88667      1.05597        -0.002900      0.000173      0.009777
      0.13155     -3.18074      5.33231         0.006790      0.001714      0.005606
      7.84495      3.55367      2.40238        -0.008204     -0.001512     -0.001232
      5.23926      1.62786      3.92212        -0.002973     -0.008147      0.002326
      1.56279     -0.99426      5.22002        -0.018369     -0.004695     -0.009114
     -0.59174      3.60241      1.11875         0.018435     -0.010679      0.006846
      8.35080      1.33976      5.36765         0.008562      0.010042     -0.024305
      4.77121      3.68234      1.01593         0.005795      0.004216      0.003769
      8.64328      1.38176      1.11026         0.007339      0.006946      0.005866
      0.95009      0.96034      2.52530         0.017874      0.003570     -0.014634
      6.84110     -0.80157      5.28236         0.019802      0.017116      0.022198
      9.16259     -0.73306      3.99544         0.002571     -0.003770     -0.007700
      2.74389      9.70370      4.21968        -0.015851     -0.007801     -0.006533
      4.17388     12.05026      2.22780         0.034910     -0.001400     -0.032984
      6.69541      7.26215      4.15538        -0.022991     -0.015455     -0.009330
      2.42076      0.14072      2.24857        -0.014325      0.011304     -0.013340
     -0.06336      4.86083      4.21317        -0.000544      0.005876      0.002520
      1.34239      7.22760      2.11126        -0.017140     -0.026328      0.014684
      3.79721      2.51271      4.16457         0.010090     -0.000700      0.009006
      8.22131      9.62290      2.17399        -0.020930      0.021593      0.022602
      7.75701      0.20109      4.24985         0.002340     -0.008518      0.009075
      9.21514      2.57916      2.16982        -0.004745     -0.011759      0.015111
      0.95696     -2.21149      4.19156         0.027924     -0.026206     -0.015818
      5.30677      4.88378      2.10885        -0.005944     -0.007155     -0.052771
      0.97559     10.78035      1.27117         0.002001     -0.002738      0.002182
      4.24613     -0.89053      5.08885         0.003572     -0.005473      0.007423
      0.33394      1.36890      5.08239        -0.005178      0.001347      0.005489
      8.80032      6.00802      1.29941        -0.004151     -0.002762     -0.006044
      7.11257      3.76272      5.04539        -0.000405      0.000909      0.004095
      3.16592      6.17625      5.05602        -0.000220     -0.003211      0.002973
      9.80898     -1.10048      1.33651        -0.000931      0.000639     -0.001802
      4.88363      8.38770      1.31115        -0.002142      0.002668     -0.001348
      8.08447     -3.28859      5.03853         0.006729      0.006055      0.004652
     -0.74754      8.52906      5.07162         0.004866     -0.001571      0.004162
      5.77841      1.34723      1.25200        -0.005947      0.005202      0.000380
      1.94266      3.70802      1.23949        -0.016993      0.004616     -0.001468
 -----------------------------------------------------------------------------------
    total drift:                               -0.048097     -0.062951     -0.070841
```

Its 60 atoms have −848.1711 eV, or −14.13618 eV each, and its largest force is 0.054 eV/Å. Those leftover forces are taken off the slab's, and the work that they do is added back to its energy, so that only the face moves the atoms.

The slab's point 1:

```
       N       E                     dE             d eps       ncg     rms          rms(c)
DAV:   1    -0.168840382175E+04   -0.16884E+04   -0.14925E-04  2550   0.425E-02    0.331E-02
DAV:   2    -0.168840383611E+04   -0.14360E-04   -0.57599E-05  1980   0.282E-02    0.283E-02
DAV:   3    -0.168840384923E+04   -0.13123E-04   -0.72700E-05  1965   0.425E-02    0.990E-03
DAV:   4    -0.168840386371E+04   -0.14476E-04   -0.96536E-05  2205   0.257E-02    0.925E-03
DAV:   5    -0.168840388186E+04   -0.18148E-04   -0.24490E-05  1755   0.216E-02
   1 F= -.16884039E+04 E0= -.16884039E+04  d E =-.116040E-84

  FREE ENERGIE OF THE ION-ELECTRON SYSTEM (eV)
  ---------------------------------------------------
  free  energy   TOTEN  =     -1688.40388186 eV

  energy  without entropy=    -1688.40388186  energy(sigma->0) =    -1688.40388186

 dipolmoment           0.000000      0.000000      0.576431 electrons x Angstroem

 POSITION                                       TOTAL-FORCE (eV/Angst)
 -----------------------------------------------------------------------------------
      0.41320     11.15379      8.18089         0.070617      0.007773     -0.043676
      8.20461      6.31189      8.13083         0.060417     -0.033052     -0.029671
      1.47934      4.00196      8.16646         0.044746     -0.049939     -0.043118
      5.23385      1.43046      8.19955         0.015240     -0.011279     -0.053415
      4.27783      8.81317      8.18316         0.074221     -0.051250     -0.034067
      7.23486     13.50959      8.20835         0.030849      0.001404     -0.080465
      2.87439      1.45438      9.29016         0.041366      0.083984     -0.161156
      7.23974      8.49864      9.22779        -0.030295     -0.066112     -0.103934
     -0.54098     13.31315      9.33266        -0.033148     -0.035163     -0.148497
      5.85073      6.23254      9.27722         0.037318      0.044736     -0.104937
      4.35493      3.68139      9.24286        -0.046457     -0.053155     -0.141531
      3.25983     10.99318      9.25661        -0.021455     -0.031247     -0.081226
      9.83548      3.77674      9.31653         0.045754      0.031594     -0.132906
      4.82383     13.38893      9.29667         0.051470      0.100712     -0.078112
      0.40320      6.09108      9.35571        -0.031361     -0.086406     -0.136548
      8.77866     11.06528      9.39010         0.025232      0.035384     -0.133381
      1.95686      8.70335      9.40493         0.013634      0.013670     -0.110055
      8.31497      1.35738      9.43214        -0.025951     -0.047781     -0.161453
     10.36393      0.22524     11.44267        -0.035215      0.081695      0.084503
      1.50392     12.14858     11.44970         0.029623      0.030126     -0.022228
      4.97038      0.11500     11.48975         0.007177      0.006226     -0.065032
      0.88189      2.55685     11.50007        -0.014609      0.056758     -0.014408
      5.37599      9.84801     11.54404         0.036814      0.035785     -0.111897
      7.88054      4.84984     11.54651        -0.048262     -0.063869     -0.105415
      6.84181     12.06866     11.55252        -0.037051     -0.059555     -0.043219
      6.47839      2.59284     11.58666         0.020569      0.075451     -0.093681
      2.39239      5.06773     11.59387         0.019807     -0.006252     -0.111998
      3.75547      7.33740     11.60194        -0.031579     -0.080081     -0.054144
     -0.02930      9.66652     11.60638        -0.021176     -0.086689     -0.065910
      9.35811      7.37101     11.61348         0.021410      0.045903     -0.101433
      2.67384      0.03904     12.78216         0.058896     -0.006212     -0.068373
      5.55365      4.74629     12.79053         0.008160     -0.002559     -0.055357
      9.32340      2.20072     12.82915         0.050146     -0.011247     -0.060602
      4.57766     12.01992     12.83615         0.009486     -0.014586     -0.044852
      8.38364      9.42658     12.95907         0.064183     -0.053636     -0.076383
      1.50299      7.09520     13.00810         0.044724     -0.051781     -0.074079
      9.76456      5.31441     14.27654        -0.016934      0.011601     -0.025780
      6.90566      0.62657     14.28920        -0.001165     -0.001270     -0.068531
      8.84482     12.53282     14.33681        -0.028871      0.025283     -0.026941
      1.97197     10.09410     14.35589         0.027985     -0.040013     -0.069385
      2.97567      3.07867     14.41700        -0.065196      0.035247     -0.031439
      5.89530      7.73319     14.42921         0.039415     -0.039426     -0.089976
     -0.31986      9.93139     15.64806        -0.016453      0.068916     -0.016580
      5.99764      2.71412     15.64964        -0.080016     -0.054026     -0.040321
      8.99634      7.47198     15.65379        -0.126684     -0.207669     -0.066736
      4.65591      0.46184     15.67343         0.057029      0.093516     -0.018033
      1.06254     12.18513     15.68087        -0.042266     -0.138577     -0.109407
      1.99872      5.19018     15.69186        -0.087412     -0.180645      0.066342
      6.60788     12.23957     15.70659         0.063040      0.036087     -0.122904
      3.57382      7.66468     15.71613         0.038240      0.020995     -0.177602
      9.88041      0.30035     15.75496         0.050806      0.024103     -0.152599
      7.56510      5.28550     15.76608         0.072235      0.138606      0.092330
      0.71823      2.91840     15.77063         0.100354      0.174952      0.089819
      5.08352      9.80600     15.80142        -0.039272      0.016470     -0.204510
      7.17707      8.65224     17.71734         0.005864      0.101820      0.058827
      0.32363      6.36804     17.77076         0.006576      0.088296      0.047772
      1.71619      8.60672     17.86708        -0.010052     -0.011735     -0.010340
      8.23146     11.05561     18.02460        -0.032745     -0.009035      0.013767
      4.08515      4.14816     17.97590         0.035851      0.049110      0.036582
      4.68353     13.29139     17.98196        -0.026977     -0.046698      0.029825
      5.66485      6.30676     17.89284        -0.034675     -0.013585      0.017997
      3.16553     11.07847     18.01399         0.042529      0.048425      0.031072
     -0.77535     13.45168     17.92432         0.010393      0.016484      0.025645
      2.49444      1.58172     17.99904        -0.027915     -0.069705      0.037317
      9.49908      3.86129     17.92545        -0.041517     -0.047586      0.040959
      8.11327      1.56846     17.98148         0.014936     -0.014141      0.003439
     -0.65158      8.53791     18.93775        -0.048265      0.019980      0.007814
      2.27667     13.33216     19.02290        -0.020701     -0.022187     -0.013780
      5.88401     10.41838     19.12517        -0.061850      0.047372      0.046341
      3.38381      6.47687     19.06596        -0.054338      0.015154      0.059008
      7.07872      3.72893     18.96660        -0.018648      0.033961     -0.017316
      0.08676      1.18434     19.08671        -0.015471      0.008433      0.042164
      6.77207      7.20415      8.20032        -0.105007      0.040944      0.091171
      3.84022      2.39228      8.22186        -0.019291      0.017665      0.150839
     -1.01540     12.03851      8.28728        -0.027035     -0.007526      0.078423
      0.00521      4.81480      8.26651        -0.031985      0.065935      0.125927
      2.82431      9.66810      8.26531        -0.025728      0.027096      0.080409
      7.83807      0.15510      8.29972        -0.055680     -0.022058      0.178191
      2.03948     13.35003     12.54262        -0.059536      0.003064      0.298426
      0.11760      1.45592     12.54503        -0.092197     -0.060837      0.313998
      5.94786     11.04541     12.60359        -0.032614      0.032294      0.158697
      6.99652      3.85123     12.60776        -0.055881      0.018937      0.153763
      2.94909      6.27858     12.66157        -0.034552      0.101284      0.176394
     -0.84652      8.60696     12.68234        -0.071422      0.089859      0.180830
      5.47062      1.49047     14.58915         0.019514     -0.011678      0.052991
      0.52993     10.97895     14.59834         0.029603      0.085136      0.036548
      8.39051      6.25475     14.62533         0.143034      0.072948     -0.182660
      7.37019     13.32707     14.64694        -0.018587     -0.065698     -0.109744
      1.51910      3.93202     14.65346         0.118937     -0.023495     -0.277489
      4.48973      8.66733     14.68362        -0.038868     -0.009126      0.023368
      0.75969      7.61538     18.89223         0.046070     -0.094679     -0.041766
      7.45163      9.84286     18.95597         0.053145     -0.124105     -0.054085
      4.67225      5.40043     18.99669         0.061586     -0.024180     -0.037047
      3.67504     12.36997     19.02698         0.012737     -0.029594     -0.047556
      1.62357      0.50070     19.01518         0.019070      0.010257     -0.044343
      8.54153      2.88728     18.99711         0.013454      0.003444     -0.013377
      0.29810      1.38495      9.24978         0.019085     -0.030891      0.207487
      2.18998     13.34567      9.23124         0.033085     -0.087144      0.188335
     -0.24920      5.00868     11.70494        -0.038970      0.043056     -0.111960
      7.57553      0.23634     11.73318        -0.024824     -0.034250     -0.073766
      7.76749      9.83514     15.51616        -0.010276      0.053844      0.302015
      0.97884      7.57571     15.52262         0.020313      0.103528      0.290338
      7.24068     13.50842     17.99409        -0.014078      0.016723     -0.097530
      4.29176      8.71453     18.02979        -0.035272     -0.010284     -0.124491
      6.05770     10.93845      9.11576         0.009922     -0.010752      0.181370
      7.11894      3.74894      9.11924         0.017488      0.001852      0.234278
      3.17122      6.15109      9.15546         0.015049      0.045371      0.192637
     -0.72836      8.54532      9.16875         0.038543      0.015677      0.191717
      3.65884      2.61603     11.74492         0.020314     -0.011163     -0.134330
      6.54169      7.36577     11.77028        -0.006547      0.018690     -0.128423
      4.81718      5.17765     15.47230         0.013083      0.015227      0.389037
      3.84529     12.22897     15.47916        -0.012425      0.020509      0.466020
      1.94113      0.40458     15.48979         0.068454     -0.097235      0.289702
      8.72850      2.75739     15.50539        -0.101925     -0.075192      0.257439
      0.38189     11.05720     18.11385        -0.013221      0.022588     -0.068907
      5.28192      1.61990     18.13944        -0.024998      0.044213     -0.081584
     -1.32463     12.17426     11.67326        -0.031269     -0.012093     -0.093486
      2.51112      9.81347     11.68577         0.011439     -0.005782     -0.103124
      8.11309      6.40832     17.95826         0.020868     -0.049484     -0.052551
      1.26106      4.06783     17.96299         0.004260     -0.000756     -0.034319
 -----------------------------------------------------------------------------------
    total drift:                               -0.003295     -0.020639      0.198309
```

The slab's point 2:

```
       N       E                     dE             d eps       ncg     rms          rms(c)
DAV:   1    -0.168732420087E+04   -0.16873E+04   -0.27582E+02  2415   0.366E+01    0.302E+00
DAV:   2    -0.168839909814E+04   -0.10749E+01   -0.11273E+01  3420   0.105E+01    0.144E+00
DAV:   3    -0.168845096362E+04   -0.51865E-01   -0.60820E-01  3990   0.211E+00    0.131E+00
DAV:   4    -0.168844008135E+04    0.10882E-01   -0.45180E-02  3690   0.640E-01    0.905E-01
DAV:   5    -0.168843969345E+04    0.38789E-03   -0.78662E-02  3705   0.737E-01    0.395E-01
DAV:   6    -0.168843978697E+04   -0.93519E-04   -0.18946E-02  3690   0.376E-01    0.277E-01
DAV:   7    -0.168843942644E+04    0.36053E-03   -0.70073E-03  4080   0.190E-01    0.176E-01
DAV:   8    -0.168843942104E+04    0.54064E-05   -0.97904E-04  3570   0.120E-01    0.169E-01
DAV:   9    -0.168843943223E+04   -0.11191E-04   -0.17648E-03  3585   0.126E-01    0.129E-01
DAV:  10    -0.168843924352E+04    0.18870E-03   -0.76528E-04  3600   0.103E-01    0.735E-02
DAV:  11    -0.168843932183E+04   -0.78302E-04   -0.62031E-04  3510   0.538E-02    0.265E-02
DAV:  12    -0.168843946408E+04   -0.14226E-03   -0.43628E-05  2025   0.312E-02    0.245E-02
DAV:  13    -0.168843981917E+04   -0.35509E-03   -0.25576E-04  2805   0.598E-02    0.199E-02
DAV:  14    -0.168844010938E+04   -0.29021E-03   -0.37078E-04  3255   0.548E-02    0.140E-02
DAV:  15    -0.168844019274E+04   -0.83356E-04   -0.97507E-05  2265   0.253E-02    0.139E-02
DAV:  16    -0.168844023484E+04   -0.42101E-04   -0.14640E-05  1860   0.188E-02    0.141E-02
DAV:  17    -0.168844040855E+04   -0.17371E-03   -0.76887E-05  2145   0.223E-02    0.113E-02
DAV:  18    -0.168844047073E+04   -0.62180E-04   -0.19023E-05  1920   0.188E-02    0.653E-03
DAV:  19    -0.168844053616E+04   -0.65424E-04   -0.25377E-05  1905   0.149E-02    0.362E-03
DAV:  20    -0.168844057610E+04   -0.39941E-04   -0.17254E-05  1875   0.144E-02    0.391E-03
DAV:  21    -0.168844060117E+04   -0.25076E-04   -0.24886E-05  1875   0.136E-02
   1 F= -.16884406E+04 E0= -.16884406E+04  d E =-.115707E-67

  FREE ENERGIE OF THE ION-ELECTRON SYSTEM (eV)
  ---------------------------------------------------
  free  energy   TOTEN  =     -1688.44060117 eV

  energy  without entropy=    -1688.44060117  energy(sigma->0) =    -1688.44060117

 dipolmoment           0.000000      0.000000      0.443574 electrons x Angstroem
```

The slab's point 3, which is its lowest:

```
       N       E                     dE             d eps       ncg     rms          rms(c)
DAV:   1    -0.168764409761E+04   -0.16876E+04   -0.22588E+02  2610   0.319E+01    0.242E+00
DAV:   2    -0.168838378751E+04   -0.73969E+00   -0.82776E+00  3105   0.789E+00    0.119E+00
DAV:   3    -0.168844984921E+04   -0.66062E-01   -0.70696E-01  3960   0.222E+00    0.111E+00
DAV:   4    -0.168844164584E+04    0.82034E-02   -0.39238E-02  3705   0.559E-01    0.744E-01
DAV:   5    -0.168844421804E+04   -0.25722E-02   -0.64067E-02  3330   0.583E-01    0.373E-01
DAV:   6    -0.168844340310E+04    0.81494E-03   -0.12250E-02  3690   0.343E-01    0.249E-01
DAV:   7    -0.168844323826E+04    0.16484E-03   -0.48098E-03  3960   0.139E-01    0.157E-01
DAV:   8    -0.168844324043E+04   -0.21720E-05   -0.39156E-04  3435   0.694E-02    0.160E-01
DAV:   9    -0.168844336926E+04   -0.12882E-03   -0.12320E-03  3420   0.106E-01    0.138E-01
DAV:  10    -0.168844312444E+04    0.24481E-03   -0.46504E-04  3420   0.824E-02    0.830E-02
DAV:  11    -0.168844307764E+04    0.46804E-04   -0.47780E-04  3465   0.499E-02    0.287E-02
DAV:  12    -0.168844310344E+04   -0.25801E-04   -0.36855E-05  2010   0.210E-02
   1 F= -.16884431E+04 E0= -.16884431E+04  d E =-.727107E-61

  FREE ENERGIE OF THE ION-ELECTRON SYSTEM (eV)
  ---------------------------------------------------
  free  energy   TOTEN  =     -1688.44310344 eV

  energy  without entropy=    -1688.44310344  energy(sigma->0) =    -1688.44310344

 dipolmoment           0.000000      0.000000      0.460930 electrons x Angstroem

 POSITION                                       TOTAL-FORCE (eV/Angst)
 -----------------------------------------------------------------------------------
      0.50039     11.25495      8.18210        -0.023884      0.034672      0.017074
      8.23942      6.31414      8.14305        -0.002204      0.000351      0.006913
      1.48549      3.98130      8.16120         0.005257     -0.007121      0.000075
      5.27273      1.45269      8.18776        -0.000167     -0.014043      0.000951
      4.30057      8.79431      8.18119        -0.003393      0.002476      0.004589
      7.22297     13.46621      8.17756         0.001215     -0.004397     -0.009203
      2.89954      1.44904      9.25110        -0.010194      0.013846     -0.005913
      7.25498      8.49424      9.23208         0.001086      0.004001      0.007068
     -0.56432     13.33059      9.36093        -0.017026      0.003502     -0.013288
      5.87196      6.22991      9.26626         0.001817     -0.001024      0.004693
      4.35693      3.68778      9.22902        -0.001892     -0.008071     -0.003600
      3.29070     10.97691      9.25915         0.000180      0.005158      0.007356
      9.84322      3.77753      9.30782        -0.004912     -0.012451     -0.005714
      4.82580     13.38928      9.29936         0.020585      0.023283      0.019411
      0.41901      6.08157      9.34068         0.002853     -0.001886      0.002679
      8.82349     11.04682      9.32627         0.009280      0.001913      0.009560
      1.96462      8.70397      9.37880        -0.000990     -0.000692     -0.000091
      8.33899      1.33752      9.40064         0.007275      0.006523     -0.027736
     10.36393      0.22524     11.44267        -0.032230      0.089104      0.171157
      1.50392     12.14858     11.44970         0.022020     -0.003615      0.013362
      4.97038      0.11500     11.48975         0.002071     -0.003755     -0.005396
      0.88189      2.55685     11.50007         0.014680      0.079963      0.018416
      5.37599      9.84801     11.54404         0.043198      0.030550     -0.045395
      7.88054      4.84984     11.54651        -0.034003     -0.061477     -0.040340
      6.84181     12.06866     11.55252         0.004575     -0.044381     -0.042098
      6.47839      2.59284     11.58666         0.020234      0.040894     -0.062187
      2.39239      5.06773     11.59387         0.022994     -0.008062     -0.057815
      3.75547      7.33740     11.60194        -0.020130     -0.058049     -0.019893
     -0.02930      9.66652     11.60638        -0.006575     -0.076052     -0.034740
      9.35811      7.37101     11.61348         0.029045      0.025418     -0.067405
      2.67384      0.03904     12.78216         0.038872     -0.008212     -0.059836
      5.55365      4.74629     12.79053         0.013096     -0.014064     -0.059414
      9.32340      2.20072     12.82915         0.048518     -0.000298     -0.062824
      4.57766     12.01992     12.83615         0.017987     -0.015253     -0.048412
      8.38364      9.42658     12.95907         0.075908     -0.062411     -0.084405
      1.50299      7.09520     13.00810         0.044983     -0.049806     -0.078831
      9.76456      5.31441     14.27654        -0.023246      0.009748     -0.023231
      6.90566      0.62657     14.28920        -0.016451      0.005350     -0.063357
      8.84482     12.53282     14.33681        -0.017056      0.027950     -0.032260
      1.97197     10.09410     14.35589         0.020747     -0.038283     -0.074817
      2.97567      3.07867     14.41700        -0.061091      0.026899     -0.025812
      5.89530      7.73319     14.42921         0.033799     -0.044158     -0.091338
     -0.31986      9.93139     15.64806        -0.026940      0.064175     -0.038763
      5.99764      2.71412     15.64964        -0.098502     -0.062960     -0.059019
      8.99634      7.47198     15.65379        -0.133515     -0.223109     -0.091588
      4.65591      0.46184     15.67343         0.026845      0.085168     -0.013978
      1.06254     12.18513     15.68087        -0.056533     -0.124343     -0.129538
      1.99872      5.19018     15.69186        -0.088713     -0.171988      0.064472
      6.60788     12.23957     15.70659         0.053703      0.039920     -0.154284
      3.57382      7.66468     15.71613         0.013487     -0.002510     -0.203897
      9.88041      0.30035     15.75496         0.048361      0.034052     -0.180230
      7.56510      5.28550     15.76608         0.059766      0.116116      0.093389
      0.71823      2.91840     15.77063         0.108060      0.172069      0.078571
      5.08352      9.80600     15.80142        -0.048671      0.009898     -0.251414
      7.15464      8.64489     17.71282         0.007245      0.002552     -0.001783
      0.29870      6.36586     17.77504         0.004150      0.005501      0.003934
      1.70106      8.59095     17.85846        -0.004086     -0.000105      0.008176
      8.19922     11.04396     18.01829         0.005134      0.013999     -0.000091
      4.06464      4.13932     17.96419         0.007215      0.005234      0.004896
      4.66646     13.26808     17.98295         0.000142      0.000252     -0.000218
      5.63330      6.30251     17.88548         0.019688     -0.006004      0.004448
      3.16162     11.05184     17.98919         0.003111     -0.002035     -0.003185
     -0.80705     13.44751     17.93138         0.003286      0.008322      0.006031
      2.44480      1.57410     18.03139        -0.002265     -0.002086      0.001363
      9.48356      3.84660     17.93140         0.003631     -0.021359      0.014941
      8.08639      1.56058     17.97531         0.002529      0.011967      0.008156
     -0.66136      8.53539     18.94853        -0.001066      0.001010     -0.002353
      2.24567     13.29120     18.98534        -0.013172      0.007630      0.004731
      5.86007     10.39966     19.14026        -0.005766      0.002486      0.004211
      3.35934      6.45055     19.08869        -0.005380      0.000801     -0.003267
      7.04797      3.73609     18.92856         0.011676     -0.000118     -0.007008
      0.03848      1.15077     19.13656        -0.001725      0.002176     -0.003257
      6.80157      7.20105      8.20067        -0.004121     -0.037620     -0.038453
      3.86811      2.39766      8.20012        -0.017415     -0.031903      0.038016
     -0.97364     12.07104      8.27489         0.026613     -0.047092     -0.033970
      0.01717      4.80696      8.25630         0.001770      0.005019     -0.000105
      2.85376      9.66496      8.25495        -0.000965     -0.016125     -0.016782
      7.84032      0.13272      8.28307        -0.006996     -0.011432      0.032810
      2.03948     13.35003     12.54262        -0.031154      0.027832      0.298015
      0.11760      1.45592     12.54503        -0.115518     -0.100405      0.334882
      5.94786     11.04541     12.60359        -0.060043      0.005355      0.183930
      6.99652      3.85123     12.60776        -0.051717      0.045476      0.199174
      2.94909      6.27858     12.66157        -0.046789      0.084563      0.202236
     -0.84652      8.60696     12.68234        -0.084537      0.095151      0.227237
      5.47062      1.49047     14.58915         0.056502      0.010717      0.008647
      0.52993     10.97895     14.59834         0.043556      0.086317      0.019268
      8.39051      6.25475     14.62533         0.166250      0.111918     -0.208113
      7.37019     13.32707     14.64694        -0.018662     -0.055475     -0.123945
      1.51910      3.93202     14.65346         0.106002     -0.020005     -0.279233
      4.48973      8.66733     14.68362        -0.009576      0.019260      0.004232
      0.74747      7.60784     18.89513        -0.019758     -0.023900     -0.045448
      7.42922      9.82749     18.95381         0.062779     -0.038095     -0.000521
      4.65719      5.38568     18.99141        -0.021624      0.010989      0.018221
      3.65179     12.33830     19.01218        -0.022616      0.066371     -0.011475
      1.57925      0.48262     19.04236         0.057036     -0.017244     -0.068805
      8.50592      2.88352     18.99073         0.019031      0.003535     -0.014762
      0.32022      1.39510      9.26768        -0.006813     -0.000147      0.007025
      2.20359     13.31561      9.24213         0.002688     -0.001606      0.012348
     -0.24920      5.00868     11.70494        -0.024475      0.039788     -0.182116
      7.57553      0.23634     11.73318        -0.013778     -0.043544     -0.165550
      7.76749      9.83514     15.51616        -0.035584      0.040517      0.339777
      0.97884      7.57571     15.52262         0.000128      0.095753      0.304127
      7.21637     13.50144     17.98134         0.001625     -0.002362      0.003464
      4.27613      8.69910     18.01211        -0.005463     -0.004994     -0.003025
      6.08489     10.93508      9.13464         0.006105     -0.000546      0.008330
      7.13082      3.73393      9.14894         0.000141      0.008981      0.008918
      3.18939      6.15642      9.17679        -0.003405     -0.001413      0.005832
     -0.71087      8.53515      9.19458         0.004649      0.001697      0.007573
      3.65884      2.61603     11.74492         0.028217     -0.023259     -0.254541
      6.54169      7.36577     11.77028         0.000887      0.016993     -0.182307
      4.81718      5.17765     15.47230         0.006883      0.011008      0.366427
      3.84529     12.22897     15.47916        -0.024299     -0.005774      0.457851
      1.94113      0.40458     15.48979         0.031393     -0.114478      0.346547
      8.72850      2.75739     15.50539        -0.110230     -0.088693      0.264487
      0.36403     11.05741     18.10166        -0.005278      0.003561     -0.001058
      5.25000      1.61404     18.12138        -0.003429      0.006257      0.000588
     -1.32463     12.17426     11.67326        -0.007889      0.023260     -0.190376
      2.51112      9.81347     11.68577         0.042728     -0.005521     -0.173545
      8.10743      6.38962     17.94964        -0.019718      0.006803      0.000454
      1.26588      4.07019     17.96196        -0.011648      0.003758      0.002326
 -----------------------------------------------------------------------------------
    total drift:                               -0.030276     -0.039432      0.178181
```

The whole job in r²SCAN+rVV10, with the crystal's run, took 110 minutes on a machine with 60 CPU cores. For each point the relaxation's driver returned the following. Its force is the largest on a free atom, after the crystal's are taken off.

| Point | Energy (eV) | Work added back (eV) | Largest force (eV/Å) | Surface energy (J/m²) | Expected further fall (J/m²) | Electronic cycles |
| --- | --- | --- | --- | --- | --- | --- |
| 1 | −1688.4039 | 0.0210 | 0.231 | 0.4185 | 0.0021 | 5 |
| 2 | −1688.4406 | 0.0207 | 0.059 | 0.4165 | 0.0003 | 21 |
| 3 | −1688.4431 | 0.0196 | 0.079 | 0.4164 | 0.0002 | 12 |

At the lowest point, γ = (E_slab + W − N e_crystal)/2A = (−1688.4431 + (0.0196) − 120 × (−14.13618))/(2 × 152.36) = 0.02599 eV/Å², or 0.416 J/m². PET-MAD gave 0.411. The largest force on a held atom is 0.46 eV/Å. The relaxation ends here, since a further step is expected to gain under 0.004 J/m².

To test the thickness, the same cut is relaxed in PET-MAD with more repeats and a deeper skin of free atoms, in the cut's own symmetry. It returned:

| Atoms | Thickness (Å) | Energy (eV) | Crystal's energy per atom (eV) | γ (J/m²) |
| --- | --- | --- | --- | --- |
| 120 | 11.48 | −781.3524 | −6.576355 | 0.4107 |
| 180 | 17.86 | −1175.9899 | −6.576355 | 0.4077 |

Once relaxed it has O and Se outermost. The atom that moved most is O 71, by 0.43 Å. The atoms are numbered in the order of VASP's output. In the table x and y lie in the face and z is the height above the slab's middle, all in Å. The move is from the atom's place in the crystal, and a positive outward move is away from the middle. Neighbours are counted out to the bonds' cutoffs.

| Atom | x | y | z | Move | Outward | Neighbours in the crystal, as cut and relaxed |
| --- | --- | --- | --- | --- | --- | --- |
| O 1 | 0.500 | 11.255 | −5.460 | 0.391 | −0.282 | 4, 3, 3 |
| O 2 | 8.239 | 6.314 | −5.499 | 0.268 | −0.230 | 4, 3, 3 |
| O 3 | 1.485 | 3.981 | −5.481 | 0.231 | −0.201 | 4, 3, 3 |
| O 4 | 5.273 | 1.453 | −5.455 | 0.274 | −0.208 | 4, 3, 3 |
| O 5 | 4.301 | 8.794 | −5.461 | 0.182 | −0.141 | 4, 3, 3 |
| O 6 | 7.223 | 13.466 | −5.465 | 0.166 | −0.125 | 4, 3, 3 |
| O 7 | 2.900 | 1.449 | −4.391 | 0.054 | +0.020 | 4, 4, 4 |
| O 8 | 7.255 | 8.494 | −4.410 | 0.053 | +0.041 | 4, 4, 4 |
| O 9 | −0.564 | 13.331 | −4.281 | 0.147 | −0.084 | 4, 4, 4 |
| O 10 | 5.872 | 6.230 | −4.376 | 0.032 | +0.031 | 4, 4, 4 |
| O 11 | 4.357 | 3.688 | −4.413 | 0.086 | +0.075 | 4, 4, 4 |
| O 12 | 3.291 | 10.977 | −4.383 | 0.089 | +0.056 | 4, 4, 4 |
| O 13 | 9.843 | 3.778 | −4.335 | 0.039 | +0.022 | 4, 4, 4 |
| O 14 | 4.826 | 13.389 | −4.343 | 0.068 | +0.040 | 4, 4, 4 |
| O 15 | 0.419 | 6.082 | −4.302 | 0.042 | +0.038 | 4, 4, 4 |
| O 16 | 8.823 | 11.047 | −4.316 | 0.072 | +0.063 | 4, 4, 4 |
| O 17 | 1.965 | 8.704 | −4.264 | 0.030 | +0.015 | 4, 4, 4 |
| O 18 | 8.339 | 1.338 | −4.242 | 0.027 | +0.024 | 4, 4, 4 |
| O 19 | 10.364 | 0.225 | −2.200 | held |  | 4, 4, 4 |
| O 20 | 1.504 | 12.149 | −2.193 | held |  | 4, 4, 4 |
| O 21 | 4.970 | 0.115 | −2.153 | held |  | 4, 4, 4 |
| O 22 | 0.882 | 2.557 | −2.142 | held |  | 4, 4, 4 |
| O 23 | 5.376 | 9.848 | −2.098 | held |  | 4, 4, 4 |
| O 24 | 7.881 | 4.850 | −2.096 | held |  | 4, 4, 4 |
| O 25 | 6.842 | 12.069 | −2.090 | held |  | 4, 4, 4 |
| O 26 | 6.478 | 2.593 | −2.056 | held |  | 4, 4, 4 |
| O 27 | 2.392 | 5.068 | −2.048 | held |  | 4, 4, 4 |
| O 28 | 3.755 | 7.337 | −2.040 | held |  | 4, 4, 4 |
| O 29 | −0.029 | 9.667 | −2.036 | held |  | 4, 4, 4 |
| O 30 | 9.358 | 7.371 | −2.029 | held |  | 4, 4, 4 |
| O 31 | 2.674 | 0.039 | −0.860 | held |  | 4, 4, 4 |
| O 32 | 5.554 | 4.746 | −0.852 | held |  | 4, 4, 4 |
| O 33 | 9.323 | 2.201 | −0.813 | held |  | 4, 4, 4 |
| O 34 | 4.578 | 12.020 | −0.806 | held |  | 4, 4, 4 |
| O 35 | 8.384 | 9.427 | −0.683 | held |  | 4, 4, 4 |
| O 36 | 1.503 | 7.095 | −0.634 | held |  | 4, 4, 4 |
| O 37 | 9.765 | 5.314 | 0.634 | held |  | 4, 4, 4 |
| O 38 | 6.906 | 0.627 | 0.647 | held |  | 4, 4, 4 |
| O 39 | 8.845 | 12.533 | 0.694 | held |  | 4, 4, 4 |
| O 40 | 1.972 | 10.094 | 0.714 | held |  | 4, 4, 4 |
| O 41 | 2.976 | 3.079 | 0.775 | held |  | 4, 4, 4 |
| O 42 | 5.895 | 7.733 | 0.787 | held |  | 4, 4, 4 |
| O 43 | −0.320 | 9.931 | 2.006 | held |  | 4, 4, 4 |
| O 44 | 5.998 | 2.714 | 2.007 | held |  | 4, 4, 4 |
| O 45 | 8.996 | 7.472 | 2.011 | held |  | 4, 4, 4 |
| O 46 | 4.656 | 0.462 | 2.031 | held |  | 4, 4, 4 |
| O 47 | 1.063 | 12.185 | 2.039 | held |  | 4, 4, 4 |
| O 48 | 1.999 | 5.190 | 2.050 | held |  | 4, 4, 4 |
| O 49 | 6.608 | 12.240 | 2.064 | held |  | 4, 4, 4 |
| O 50 | 3.574 | 7.665 | 2.074 | held |  | 4, 4, 4 |
| O 51 | 9.880 | 0.300 | 2.113 | held |  | 4, 4, 4 |
| O 52 | 7.565 | 5.285 | 2.124 | held |  | 4, 4, 4 |
| O 53 | 0.718 | 2.918 | 2.128 | held |  | 4, 4, 4 |
| O 54 | 5.084 | 9.806 | 2.159 | held |  | 4, 4, 4 |
| O 55 | 7.155 | 8.645 | 4.070 | 0.130 | −0.106 | 4, 4, 4 |
| O 56 | 0.299 | 6.366 | 4.133 | 0.056 | −0.051 | 4, 4, 4 |
| O 57 | 1.701 | 8.591 | 4.216 | 0.013 | −0.008 | 4, 4, 4 |
| O 58 | 8.199 | 11.044 | 4.376 | 0.184 | +0.142 | 4, 4, 4 |
| O 59 | 4.065 | 4.139 | 4.322 | 0.116 | +0.044 | 4, 4, 4 |
| O 60 | 4.666 | 13.268 | 4.341 | 0.093 | +0.060 | 4, 4, 4 |
| O 61 | 5.633 | 6.303 | 4.243 | 0.047 | −0.044 | 4, 4, 4 |
| O 62 | 3.162 | 11.052 | 4.347 | 0.056 | +0.026 | 4, 4, 4 |
| O 63 | −0.807 | 13.448 | 4.289 | 0.117 | −0.039 | 4, 4, 4 |
| O 64 | 2.445 | 1.574 | 4.389 | 0.101 | +0.053 | 4, 4, 4 |
| O 65 | 9.484 | 3.847 | 4.289 | 0.080 | −0.052 | 4, 4, 4 |
| O 66 | 8.086 | 1.561 | 4.333 | 0.063 | −0.015 | 4, 4, 4 |
| O 67 | −0.661 | 8.535 | 5.306 | 0.223 | −0.210 | 4, 3, 3 |
| O 68 | 2.246 | 13.291 | 5.343 | 0.202 | −0.182 | 4, 3, 3 |
| O 69 | 5.860 | 10.400 | 5.498 | 0.338 | −0.065 | 4, 3, 2 |
| O 70 | 3.359 | 6.451 | 5.446 | 0.237 | −0.124 | 4, 3, 3 |
| O 71 | 7.048 | 3.736 | 5.286 | 0.430 | −0.407 | 4, 3, 3 |
| O 72 | 0.038 | 1.151 | 5.494 | 0.386 | −0.248 | 4, 3, 3 |
| Se 73 | 6.802 | 7.201 | −5.442 | 0.123 | +0.012 | 3, 3, 3 |
| Se 74 | 3.868 | 2.398 | −5.442 | 0.137 | +0.022 | 3, 3, 3 |
| Se 75 | −0.974 | 12.071 | −5.367 | 0.123 | −0.026 | 3, 3, 3 |
| Se 76 | 0.017 | 4.807 | −5.386 | 0.098 | +0.014 | 3, 3, 3 |
| Se 77 | 2.854 | 9.665 | −5.387 | 0.119 | +0.022 | 3, 3, 3 |
| Se 78 | 7.840 | 0.133 | −5.359 | 0.110 | +0.024 | 3, 3, 3 |
| Se 79 | 2.039 | 13.350 | −1.100 | held |  | 3, 3, 3 |
| Se 80 | 0.118 | 1.456 | −1.097 | held |  | 3, 3, 3 |
| Se 81 | 5.948 | 11.045 | −1.039 | held |  | 3, 3, 3 |
| Se 82 | 6.997 | 3.851 | −1.035 | held |  | 3, 3, 3 |
| Se 83 | 2.949 | 6.279 | −0.981 | held |  | 3, 3, 3 |
| Se 84 | −0.847 | 8.607 | −0.960 | held |  | 3, 3, 3 |
| Se 85 | 5.471 | 1.490 | 0.947 | held |  | 3, 3, 3 |
| Se 86 | 0.530 | 10.979 | 0.956 | held |  | 3, 3, 3 |
| Se 87 | 8.391 | 6.255 | 0.983 | held |  | 3, 3, 3 |
| Se 88 | 7.370 | 13.327 | 1.005 | held |  | 3, 3, 3 |
| Se 89 | 1.519 | 3.932 | 1.011 | held |  | 3, 3, 3 |
| Se 90 | 4.490 | 8.667 | 1.041 | held |  | 3, 3, 3 |
| Se 91 | 0.747 | 7.608 | 5.253 | 0.077 | −0.024 | 3, 3, 3 |
| Se 92 | 7.429 | 9.827 | 5.311 | 0.158 | +0.032 | 3, 3, 3 |
| Se 93 | 4.657 | 5.386 | 5.349 | 0.130 | +0.011 | 3, 3, 3 |
| Se 94 | 3.652 | 12.338 | 5.370 | 0.085 | +0.028 | 3, 3, 3 |
| Se 95 | 1.579 | 0.483 | 5.400 | 0.147 | +0.004 | 3, 3, 3 |
| Se 96 | 8.506 | 2.884 | 5.348 | 0.149 | −0.068 | 3, 3, 3 |
| Sr 97 | 0.320 | 1.395 | −4.375 | 0.131 | −0.128 | 9, 8, 8 |
| Sr 98 | 2.204 | 13.316 | −4.400 | 0.101 | −0.096 | 9, 8, 8 |
| Sr 99 | −0.249 | 5.009 | −1.937 | held |  | 9, 9, 9 |
| Sr 100 | 7.576 | 0.236 | −1.909 | held |  | 9, 9, 9 |
| Sr 101 | 7.767 | 9.835 | 1.874 | held |  | 9, 9, 9 |
| Sr 102 | 0.979 | 7.576 | 1.880 | held |  | 9, 9, 9 |
| Sr 103 | 7.216 | 13.501 | 4.339 | 0.108 | −0.100 | 9, 8, 7 |
| Sr 104 | 4.276 | 8.699 | 4.370 | 0.103 | −0.098 | 9, 8, 8 |
| Ba 105 | 6.085 | 10.935 | −4.508 | 0.060 | −0.039 | 9, 8, 8 |
| Ba 106 | 7.131 | 3.734 | −4.493 | 0.058 | −0.046 | 9, 8, 8 |
| Ba 107 | 3.189 | 6.156 | −4.466 | 0.071 | −0.064 | 9, 8, 8 |
| Ba 108 | −0.711 | 8.535 | −4.448 | 0.076 | −0.066 | 9, 8, 8 |
| Ba 109 | 3.659 | 2.616 | −1.897 | held |  | 9, 9, 9 |
| Ba 110 | 6.542 | 7.366 | −1.872 | held |  | 9, 9, 9 |
| Ba 111 | 4.817 | 5.178 | 1.830 | held |  | 9, 9, 9 |
| Ba 112 | 3.845 | 12.229 | 1.837 | held |  | 9, 9, 9 |
| Ba 113 | 1.941 | 0.405 | 1.847 | held |  | 9, 9, 9 |
| Ba 114 | 8.729 | 2.757 | 1.863 | held |  | 9, 9, 9 |
| Ba 115 | 0.364 | 11.057 | 4.459 | 0.042 | −0.020 | 9, 8, 8 |
| Ba 116 | 5.250 | 1.614 | 4.479 | 0.074 | −0.025 | 9, 8, 8 |
| Pb 117 | −1.325 | 12.174 | −1.969 | held |  | 9, 9, 9 |
| Pb 118 | 2.511 | 9.813 | −1.957 | held |  | 9, 9, 9 |
| Pb 119 | 8.107 | 6.390 | 4.307 | 0.110 | −0.100 | 9, 8, 8 |
| Pb 120 | 1.266 | 4.070 | 4.320 | 0.106 | −0.100 | 9, 8, 8 |

These are the cut slab's bonds that have an atom within 2 Å of the outermost ones, with the same pairs of atoms after relaxing.

| Bond | Count | Mean and range as cut (Å) | Relaxed (Å) |
| --- | --- | --- | --- |
| Ba–O | 60 | 2.834 (2.71 to 3.07) | 2.822 (2.67 to 3.14) |
| Pb–O | 20 | 2.779 (2.53 to 3.23) | 2.762 (2.46 to 3.38) |
| Sr–O | 40 | 2.744 (2.58 to 3.23) | 2.700 (2.53 to 3.58) |
| Se–O | 36 | 1.705 (1.69 to 1.72) | 1.710 (1.68 to 1.74) |

Over the orderings F1-1, F1-24 and F1-209, which stand for 93% of the weight at 300 K, the lowest face in DFT averages 0.42 J/m², with a spread of 0.00. The weighted mean is (0.421 × 0.418 + 0.288 × 0.416 + 0.222 × 0.416)/0.931 = 0.417 J/m².

### Result

Of the 2 faces calculated in r²SCAN+rVV10, the lowest is (101) at 0.42 ± 0.01 J/m², with O and Se outermost. Its cut breaks 4 Sr–O bonds, 2 Pb–O bonds and 6 Ba–O bonds in each surface cell. Making two such faces takes 2γ = 0.84 J/m², or 52 meV/Å². Next comes (010) at 0.42 ± 0.01 J/m². Within the error bars (101) ties with (010). PET-MAD gives 0.41 and 0.43 for these. The error bars cover further relaxation, the thickness and the mesh. They don't cover the functional's own error. In PET-MAD the 11 faces run from 0.41 to 0.78 J/m².

By PET-MAD's energies the equilibrium crystal has the most area on (010) (32% of its area), (101) (32%) and (1 0 −1) (23%), with a mean of 0.48 J/m².

### Limits

The faces are clean, in vacuum and at 0 K, and have the crystal's own composition. A rearrangement that one shake missed, a reconstruction in a larger cell, another termination or adsorbed molecules could lower them. The two sides of (101) differ, so its energy is their mean. The two sides of (010) differ, so its energy is their mean. The shape lacks (1 4 −3) and (1 0 −5), which gave no usable slab and might take a share of it. In PET-MAD an atom moves over 2 Å on (1 −1 0) and (001), which may be a reaction. DFT didn't check that, and the ranking depends on it. Spin–orbit coupling is left out, though it is strong in Pb.

Further known sources of error: the slab's atoms that were held still.

## Band edges against the vacuum of Ba₃Sr₂PbSe₆O₁₈, polymorph F1

### Set-up

The slabs are cut from F1-1, the ordering of polymorph F1 that stands for the most weight at 300 K, 42%. The slabs are those of the surface energies, with the same indices.

A crystal's levels have no zero of their own, so a slab ties them to the vacuum. A thin slab's own levels are moved by its faces and by confinement, so the crystal's edges are carried into it instead, by the potential at the cores of the atoms in its middle. The ionisation energy runs from the valence top to the vacuum, and the electron affinity from the conduction bottom. Both depend on the face, through its dipole.

### The crystal

In r²SCAN+rVV10 on a 3×3×2 mesh, VASP printed the potential at each atom's core, and the levels at the k-points of the two edges:

```
 average (electrostatic) potential at core
       1-120.0483       2-119.9513       3-119.8663       4-119.8710       5-119.9778
       6-119.9561       7-119.9763       8-120.0330       9-119.9625      10-119.9010
      11-120.1041      12-119.9164      13-119.9562      14-119.9448      15-119.9262
      16-119.9254      17-119.9676      18-119.9429      19-120.0773      20-120.0872
      21-119.9815      22-119.9098      23-119.9608      24-119.9001      25-120.0940
      26-119.9727      27-119.8739      28-119.8670      29-119.9321      30-119.9812
      31-120.0524      32-119.9720      33-119.9335      34-119.9031      35-120.0321
      36-119.9008      37 -61.1074      38 -61.0739      39 -61.0776      40 -61.0879
      41 -61.0725      42 -61.0740      43 -61.0720      44 -61.0752      45 -61.0853
      46 -61.0646      47 -61.0588      48 -61.0963      49 -60.3505      50 -60.3717
      51 -60.3785      52 -60.3550      53 -87.2328      54 -87.2183      55 -87.2147
      56 -87.2167      57 -87.2255      58 -87.2371      59 -56.8682      60 -56.8721

 k-point     7 :       0.3333    0.0000    0.5000
  band No.  band energies     occupation 
    208       2.4613      2.00000
    209       2.5414      2.00000
    210       2.7379      2.00000
    211       6.9289      0.00000
    212       7.1139      0.00000
    213       7.1961      0.00000

 k-point     6 :       0.0000    0.0000    0.5000
  band No.  band energies     occupation 
    208       2.5036      2.00000
    209       2.5334      2.00000
    210       2.7158      2.00000
    211       6.9017      0.00000
    212       6.9686      0.00000
    213       7.2274      0.00000
```

The highest filled level is 2.738 eV and the lowest empty one 6.902, on the crystal's own zero. The band structure of this state, which has more k-points and is given with its DFT results, found its top 0.000 eV above the mesh's, so at 2.738 eV, and a gap of 4.163.

### The (101) face

The slab has 120 atoms in 2 repeats of the crystal, and as cut is 11.5 Å thick. No thicker one was run in DFT.

This is VASP's electrostatic energy of an electron, averaged over planes, on the slab's own zero. Each pair is a height above the slab's middle in Å and the energy in eV.

```
−13.17 3.996; −12.67 3.996; −12.17 3.997; −11.67 3.997; −11.17 3.997; −10.67 3.997; −10.17 3.998; −9.67 3.998; −9.17 3.999; −8.67 3.998; −8.17 3.995; −7.67 3.978; −7.17 3.896; −6.67 3.490; −6.17 1.447; −5.67 −5.044; −5.17 −7.395; −4.67 −8.284; −4.17 −8.825; −3.67 −0.179; −3.17 2.087; −2.67 −0.266; −2.17 −9.535; −1.67 −8.496; −1.17 −6.941; −0.67 −6.072; −0.17 0.448; 0.33 −1.287; 0.83 −6.870; 1.33 −7.124; 1.83 −9.775; 2.33 −6.936; 2.83 1.011; 3.33 1.916; 3.83 −2.229; 4.33 −10.079; 4.83 −7.364; 5.33 −7.312; 5.83 −3.038; 6.33 2.487; 6.83 3.689; 7.33 3.940; 7.83 3.992; 8.33 4.003; 8.83 4.005; 9.33 4.005; 9.83 4.005; 10.33 4.004; 10.83 4.004; 11.33 4.003; 11.83 4.003; 12.33 4.003; 12.83 4.003; 13.33 4.003
```

The vacuum level, read 1.5 Å from the cell's edge, is 3.997 eV below the slab and 4.003 above it. It changes by 0.000 eV over the next 0.7 Å inward.

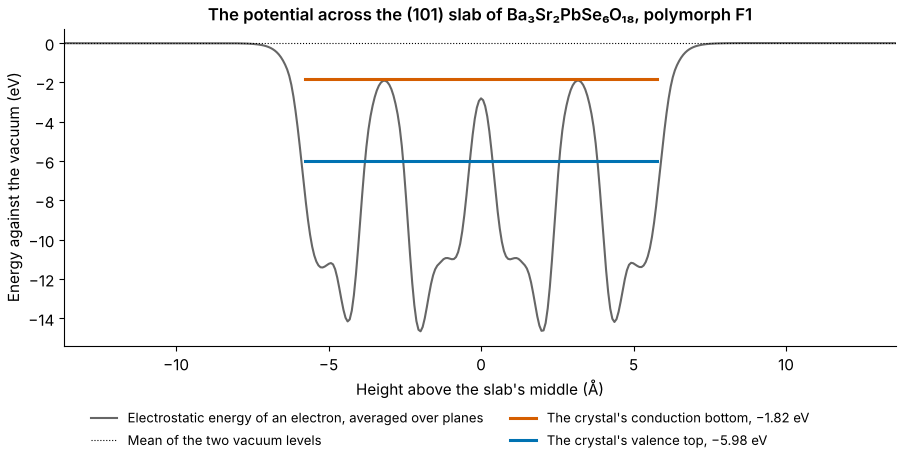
The potential across the (101) slab in r²SCAN+rVV10, with the crystal's band edges placed on it.

VASP printed the potential at each atom's core, and the levels at the k-points of the slab's highest filled one and its lowest empty one:

```
 average (electrostatic) potential at core
       1-123.7793       2-123.9379       3-123.9103       4-123.9757       5-123.9718
       6-123.9082       7-124.0875       8-124.1490       9-124.2182      10-124.2613
      11-123.9997      12-124.2219      13-124.1628      14-124.2375      15-124.2993
      16-124.2153      17-124.3763      18-124.3536      19-124.7730      20-124.8093
      21-125.0664      22-124.7202      23-124.6856      24-124.9687      25-124.6756
      26-124.5752      27-124.6541      28-124.7113      29-124.7002      30-124.6470
      31-124.7136      32-124.5716      33-124.6095      34-124.5831      35-124.5938
      36-124.5832      37-124.5758      38-124.5924      39-124.5878      40-124.5690
      41-124.6194      42-124.7092      43-124.6430      44-124.6695      45-124.6279
      46-124.7210      47-124.6332      48-124.9872      49-124.6611      50-124.6516
      51-125.0407      52-124.7516      53-124.8223      54-124.7674      55-124.3303
      56-124.3672      57-124.2775      58-124.2097      59-124.2052      60-124.2198
      61-124.1588      62-124.1095      63-124.2466      64-124.0355      65-124.2500
      66-124.0973      67-123.9208      68-123.9492      69-123.9594      70-123.8896
      71-123.7904      72-123.9268      73 -65.0817      74 -65.2376      75 -65.2254
      76 -65.2317      77 -65.3018      78 -65.2927      79 -65.7835      80 -65.9708
      81 -65.8056      82 -65.7258      83 -65.7861      84 -65.7954      85 -65.7657
      86 -65.7922      87 -65.7457      88 -65.9639      89 -65.7575      90 -65.8391
      91 -65.2680      92 -65.2239      93 -65.2897      94 -65.2008      95 -65.2420
      96 -65.1013      97 -64.8688      98 -64.9101      99 -65.0227     100 -65.0219
     101 -65.0175     102 -64.9979     103 -64.9446     104 -64.8720     105 -91.8545
     106 -92.0523     107 -92.1232     108 -91.8453     109 -91.8876     110 -91.8701
     111 -91.8786     112 -91.8639     113 -91.8615     114 -91.8255     115 -92.1540
     116 -92.0131     117 -61.6119     118 -61.5176     119 -61.5134     120 -61.6081

 k-point     2 :       0.5000    0.0000    0.0000
  band No.  band energies     occupation 
    418      -1.7866      2.00000
    419      -1.7279      2.00000
    420      -1.7093      2.00000
    421       2.2969      0.00000
    422       2.3027      0.00000
    423       2.4789      0.00000

 k-point     1 :       0.0000    0.0000    0.0000
  band No.  band energies     occupation 
    418      -1.7538      2.00000
    419      -1.7309      2.00000
    420      -1.7116      2.00000
    421       2.2476      0.00000
    422       2.4086      0.00000
    423       2.4594      0.00000
```

The potential at each atom's core, in eV, is compared with that at the same site of the crystal. The atoms marked as inner give the shift between the two zeros, and the others show how far the face's influence reaches.

| Atom | Height (Å) | In the slab | In the crystal | Shift | Inner |
| --- | --- | --- | --- | --- | --- |
| O 1 | −5.64 | −123.779 | −119.867 | −3.912 |  |
| O 3 | −5.52 | −123.910 | −119.925 | −3.985 |  |
| Se 73 | −5.45 | −65.082 | −61.072 | −4.010 |  |
| O 2 | −5.43 | −123.938 | −119.871 | −4.067 |  |
| O 4 | −5.38 | −123.976 | −119.900 | −4.076 |  |
| Se 74 | −5.37 | −65.238 | −61.059 | −4.179 |  |
| Se 75 | −5.37 | −65.225 | −61.078 | −4.148 |  |
| Se 76 | −5.36 | −65.232 | −61.085 | −4.146 |  |
| O 5 | −5.36 | −123.972 | −119.916 | −4.055 |  |
| O 6 | −5.35 | −123.908 | −119.901 | −4.007 |  |
| Se 78 | −5.32 | −65.293 | −61.107 | −4.185 |  |
| Se 77 | −5.32 | −65.302 | −61.072 | −4.229 |  |
| O 7 | −4.54 | −124.088 | −119.968 | −4.120 |  |
| Ba 105 | −4.47 | −91.855 | −87.215 | −4.640 |  |
| Ba 106 | −4.47 | −92.052 | −87.233 | −4.820 |  |
| Ba 107 | −4.46 | −92.123 | −87.225 | −4.898 |  |
| Sr 97 | −4.38 | −64.869 | −60.355 | −4.514 |  |
| O 9 | −4.37 | −124.218 | −119.978 | −4.240 |  |
| Sr 98 | −4.34 | −64.910 | −60.372 | −4.538 |  |
| O 15 | −4.33 | −124.299 | −120.052 | −4.247 |  |
| O 10 | −4.33 | −124.261 | −119.973 | −4.289 |  |
| O 8 | −4.32 | −124.149 | −119.932 | −4.217 |  |
| Pb 117 | −4.31 | −61.612 | −56.868 | −4.744 |  |
| O 12 | −4.30 | −124.222 | −120.032 | −4.190 |  |
| O 14 | −4.28 | −124.237 | −119.961 | −4.277 |  |
| O 16 | −4.27 | −124.215 | −119.976 | −4.239 |  |
| O 11 | −4.24 | −124.000 | −119.945 | −4.055 |  |
| O 17 | −4.23 | −124.376 | −120.104 | −4.272 |  |
| O 13 | −4.22 | −124.163 | −119.951 | −4.212 |  |
| O 18 | −4.20 | −124.354 | −120.077 | −4.276 |  |
| O 19 | −2.15 | −124.773 | −120.094 | −4.679 | yes |
| O 20 | −2.11 | −124.809 | −120.087 | −4.722 | yes |
| O 21 | −2.11 | −125.066 | −120.048 | −5.018 | yes |
| O 22 | −2.10 | −124.720 | −119.956 | −4.764 | yes |
| O 23 | −2.08 | −124.686 | −119.972 | −4.714 | yes |
| O 24 | −2.08 | −124.969 | −120.033 | −4.936 | yes |
| O 25 | −2.06 | −124.676 | −119.933 | −4.742 | yes |
| O 26 | −2.06 | −124.575 | −119.943 | −4.632 | yes |
| O 27 | −2.06 | −124.654 | −119.981 | −4.673 | yes |
| O 28 | −2.05 | −124.711 | −119.963 | −4.749 | yes |
| O 29 | −2.02 | −124.700 | −119.981 | −4.719 | yes |
| O 30 | −2.02 | −124.647 | −119.956 | −4.691 | yes |
| Pb 118 | −1.95 | −61.518 | −56.872 | −4.645 | yes |
| Sr 99 | −1.90 | −65.023 | −60.350 | −4.672 | yes |
| Sr 100 | −1.90 | −65.022 | −60.379 | −4.643 | yes |
| Ba 108 | −1.87 | −91.845 | −87.217 | −4.629 | yes |
| Ba 109 | −1.86 | −91.888 | −87.237 | −4.651 | yes |
| Ba 110 | −1.85 | −91.870 | −87.218 | −4.652 | yes |
| Se 79 | −1.04 | −65.784 | −61.096 | −4.687 | yes |
| Se 80 | −1.02 | −65.971 | −61.088 | −4.883 | yes |
| Se 81 | −1.02 | −65.806 | −61.075 | −4.730 | yes |
| Se 82 | −0.99 | −65.726 | −61.074 | −4.652 | yes |
| Se 83 | −0.97 | −65.786 | −61.065 | −4.722 | yes |
| Se 84 | −0.97 | −65.795 | −61.074 | −4.721 | yes |
| O 31 | −0.83 | −124.714 | −119.903 | −4.811 | yes |
| O 32 | −0.82 | −124.572 | −119.910 | −4.662 | yes |
| O 33 | −0.82 | −124.609 | −119.901 | −4.709 | yes |
| O 34 | −0.69 | −124.583 | −119.926 | −4.657 | yes |
| O 35 | −0.61 | −124.594 | −119.866 | −4.728 | yes |
| O 36 | −0.61 | −124.583 | −119.874 | −4.709 | yes |
| O 37 | 0.61 | −124.576 | −119.867 | −4.709 | yes |
| O 38 | 0.64 | −124.592 | −119.871 | −4.721 | yes |
| O 39 | 0.70 | −124.588 | −119.925 | −4.662 | yes |
| O 40 | 0.83 | −124.569 | −119.900 | −4.669 | yes |
| O 41 | 0.83 | −124.619 | −119.916 | −4.703 | yes |
| O 42 | 0.84 | −124.709 | −119.901 | −4.808 | yes |
| Se 85 | 0.97 | −65.766 | −61.072 | −4.694 | yes |
| Se 86 | 0.99 | −65.792 | −61.059 | −4.733 | yes |
| Se 87 | 1.01 | −65.746 | −61.078 | −4.668 | yes |
| Se 88 | 1.03 | −65.964 | −61.085 | −4.879 | yes |
| Se 89 | 1.04 | −65.757 | −61.072 | −4.685 | yes |
| Se 90 | 1.05 | −65.839 | −61.107 | −4.732 | yes |
| Ba 111 | 1.87 | −91.879 | −87.215 | −4.664 | yes |
| Ba 112 | 1.87 | −91.864 | −87.233 | −4.631 | yes |
| Ba 113 | 1.88 | −91.862 | −87.225 | −4.636 | yes |
| Sr 101 | 1.91 | −65.017 | −60.355 | −4.663 | yes |
| Sr 102 | 1.92 | −64.998 | −60.372 | −4.626 | yes |
| Pb 119 | 1.96 | −61.513 | −56.868 | −4.645 | yes |
| O 43 | 2.01 | −124.643 | −119.968 | −4.675 | yes |
| O 44 | 2.05 | −124.669 | −119.932 | −4.737 | yes |
| O 45 | 2.05 | −124.628 | −119.978 | −4.650 | yes |
| O 46 | 2.06 | −124.721 | −119.973 | −4.748 | yes |
| O 47 | 2.06 | −124.633 | −119.945 | −4.688 | yes |
| O 48 | 2.08 | −124.987 | −120.032 | −4.955 | yes |
| O 49 | 2.09 | −124.661 | −119.951 | −4.710 | yes |
| O 50 | 2.10 | −124.652 | −119.961 | −4.691 | yes |
| O 51 | 2.12 | −125.041 | −120.052 | −4.988 | yes |
| O 52 | 2.12 | −124.752 | −119.976 | −4.775 | yes |
| O 53 | 2.13 | −124.822 | −120.104 | −4.718 | yes |
| O 54 | 2.15 | −124.767 | −120.077 | −4.690 | yes |
| O 55 | 4.21 | −124.330 | −120.094 | −4.236 |  |
| O 56 | 4.23 | −124.367 | −120.087 | −4.280 |  |
| O 61 | 4.26 | −124.159 | −119.933 | −4.225 |  |
| O 64 | 4.26 | −124.035 | −119.963 | −4.073 |  |
| O 58 | 4.28 | −124.210 | −119.956 | −4.254 |  |
| O 62 | 4.30 | −124.109 | −119.943 | −4.167 |  |
| O 59 | 4.31 | −124.205 | −119.972 | −4.233 |  |
| Pb 120 | 4.31 | −61.608 | −56.872 | −4.736 |  |
| O 60 | 4.32 | −124.220 | −120.033 | −4.187 |  |
| O 57 | 4.33 | −124.278 | −120.048 | −4.229 |  |
| O 63 | 4.35 | −124.247 | −119.981 | −4.265 |  |
| Sr 103 | 4.36 | −64.945 | −60.350 | −4.594 |  |
| O 65 | 4.39 | −124.250 | −119.981 | −4.269 |  |
| Sr 104 | 4.39 | −64.872 | −60.379 | −4.493 |  |
| Ba 114 | 4.46 | −91.826 | −87.217 | −4.609 |  |
| Ba 115 | 4.48 | −92.154 | −87.237 | −4.917 |  |
| Ba 116 | 4.49 | −92.013 | −87.218 | −4.795 |  |
| O 66 | 4.54 | −124.097 | −119.956 | −4.141 |  |
| Se 91 | 5.32 | −65.268 | −61.096 | −4.172 |  |
| Se 93 | 5.32 | −65.290 | −61.075 | −4.214 |  |
| O 67 | 5.35 | −123.921 | −119.903 | −4.018 |  |
| O 69 | 5.37 | −123.959 | −119.901 | −4.058 |  |
| Se 92 | 5.37 | −65.224 | −61.088 | −4.136 |  |
| O 68 | 5.37 | −123.949 | −119.910 | −4.039 |  |
| Se 94 | 5.39 | −65.201 | −61.074 | −4.127 |  |
| Se 95 | 5.39 | −65.242 | −61.065 | −4.177 |  |
| Se 96 | 5.46 | −65.101 | −61.074 | −4.027 |  |
| O 70 | 5.49 | −123.890 | −119.926 | −3.963 |  |
| O 72 | 5.53 | −123.927 | −119.874 | −4.053 |  |
| O 71 | 5.64 | −123.790 | −119.866 | −3.924 |  |

The 60 inner atoms' mean shift is −4.719 eV, with a scatter of 0.087 about a slope that, if it went on, would drop 0.00 eV from the middle to a side.

So the crystal's valence top lies at 2.738 + (−4.719) = −1.981 eV on the slab's zero. The ionisation energy is 4.000 − (−1.981) = 5.981 eV, as the mean of 5.98 below and 5.98 above. The electron affinity is that less the gap, 5.981 − 4.163 = 1.818 eV.

At each point of the relaxation the driver returned the mean vacuum level and the held cores' mean potential, in eV.

| Point | Vacuum | Cores | Difference |
| --- | --- | --- | --- |
| 1 | 3.947 | −103.458 | 107.405 |
| 2 | 4.000 | −103.557 | 107.557 |
| 3 | 4.000 | −103.555 | 107.555 |

For both energies the error in eV is 0.087 for the inner cores' scatter, 0.003 for the field inside, 0.002 for the last step of the relaxation and 0.012 for the mesh, which combine as √(0.087² + 0.003² + 0.002² + 0.012²) = 0.088, with the mesh's taken from (010). The slab's highest filled level lies 0.27 eV above the crystal's valence top. Within the atoms' spheres it is 77% O p, 13% Se p and 5% Se s, with 94% on the 50% of the atoms that lie within 2.5 Å of the outermost. The slab's lowest empty level lies 0.07 eV above the crystal's conduction bottom. Within the atoms' spheres it is 47% O p, 25% Se p and 15% Se d, with 7% on the 50% of the atoms that lie within 2.5 Å of the outermost.

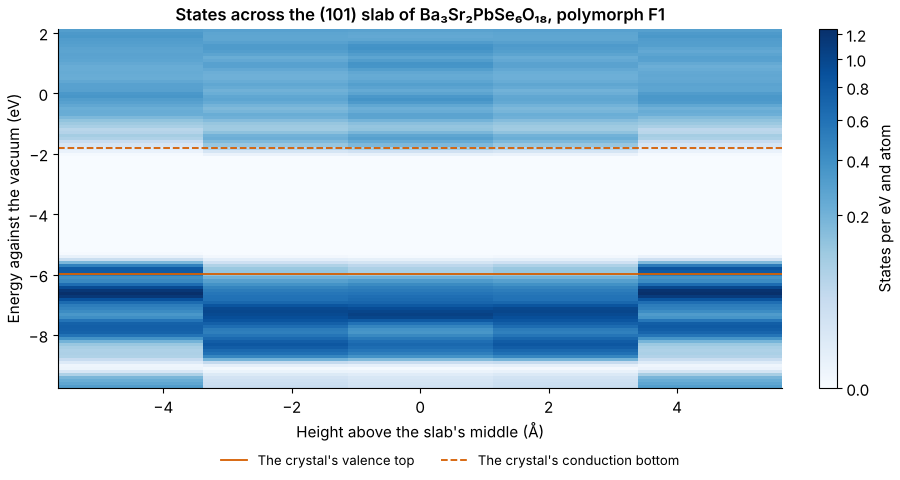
The density of states in slices across the (101) slab in r²SCAN+rVV10, counting only what lies within the atoms' spheres, with each atom shared between its two nearest slices. It comes from a 2×1×1 mesh with each level broadened by a Gaussian of 0.1 eV, so edges are blurred and a wide band can show false dips. The colour scale is stretched at its low end, so that faint states show.

These are the states per eV and atom near the edges, by slices of height in Å. Energies are in eV from the crystal's valence top.

| Energy | −5.6 to −3.4 | −3.4 to −1.1 | −1.1 to 1.1 | 1.1 to 3.4 | 3.4 to 5.6 |
| --- | --- | --- | --- | --- | --- |
| −2.33 | 0.119 | 0.835 | 0.677 | 0.826 | 0.112 |
| −2.13 | 0.376 | 0.670 | 0.545 | 0.684 | 0.363 |
| −1.93 | 0.718 | 0.503 | 0.357 | 0.497 | 0.706 |
| −1.73 | 0.753 | 0.636 | 0.468 | 0.642 | 0.805 |
| −1.53 | 0.584 | 0.852 | 0.798 | 0.841 | 0.568 |
| −1.33 | 0.351 | 0.962 | 1.062 | 0.961 | 0.327 |
| −1.13 | 0.472 | 0.966 | 0.941 | 0.986 | 0.484 |
| −0.93 | 0.649 | 0.684 | 0.701 | 0.683 | 0.629 |
| −0.73 | 1.148 | 0.593 | 0.625 | 0.585 | 1.114 |
| −0.53 | 1.163 | 0.526 | 0.540 | 0.519 | 1.211 |
| −0.33 | 0.633 | 0.379 | 0.426 | 0.385 | 0.646 |
| −0.13 | 0.397 | 0.210 | 0.216 | 0.204 | 0.367 |
| 0.07 | 0.796 | 0.123 | 0.085 | 0.119 | 0.796 |
| 0.27 | 0.487 | 0.072 | 0.052 | 0.076 | 0.525 |
| 0.47 | 0.031 | 0.004 | 0.003 | 0.004 | 0.025 |
| 0.67 | 0.000 | 0.000 | 0.000 | 0.000 | 0.000 |
| 0.87 | 0.000 | 0.000 | 0.000 | 0.000 | 0.000 |
| 2.67 | 0.000 | 0.000 | 0.000 | 0.000 | 0.000 |
| 2.87 | 0.000 | 0.000 | 0.000 | 0.000 | 0.000 |
| 3.07 | 0.000 | 0.000 | 0.000 | 0.000 | 0.000 |
| 3.27 | 0.000 | 0.000 | 0.000 | 0.000 | 0.000 |
| 3.47 | 0.000 | 0.000 | 0.000 | 0.000 | 0.000 |
| 3.67 | 0.000 | 0.000 | 0.000 | 0.000 | 0.000 |
| 3.87 | 0.000 | 0.000 | 0.000 | 0.000 | 0.000 |
| 4.07 | 0.002 | 0.016 | 0.023 | 0.016 | 0.002 |
| 4.27 | 0.015 | 0.120 | 0.173 | 0.121 | 0.015 |
| 4.47 | 0.076 | 0.220 | 0.300 | 0.222 | 0.080 |
| 4.67 | 0.064 | 0.139 | 0.182 | 0.137 | 0.058 |
| 4.87 | 0.086 | 0.106 | 0.125 | 0.105 | 0.083 |
| 5.07 | 0.130 | 0.156 | 0.199 | 0.156 | 0.132 |
| 5.27 | 0.226 | 0.225 | 0.280 | 0.225 | 0.216 |
| 5.47 | 0.221 | 0.172 | 0.213 | 0.173 | 0.210 |
| 5.67 | 0.289 | 0.240 | 0.331 | 0.243 | 0.327 |
| 5.87 | 0.359 | 0.259 | 0.343 | 0.252 | 0.347 |
| 6.07 | 0.294 | 0.206 | 0.239 | 0.203 | 0.267 |
| 6.27 | 0.289 | 0.257 | 0.305 | 0.262 | 0.278 |
| 6.47 | 0.229 | 0.211 | 0.241 | 0.215 | 0.252 |

### The (010) face

The slab has 60 atoms in 1 repeat of the crystal, and as cut is 9.1 Å thick. No thicker one was run in DFT.

This is VASP's electrostatic energy of an electron, averaged over planes, on the slab's own zero. Each pair is a height above the slab's middle in Å and the energy in eV.

```
−11.96 3.628; −11.46 3.629; −10.96 3.629; −10.46 3.630; −9.96 3.631; −9.46 3.632; −8.96 3.633; −8.46 3.634; −7.96 3.635; −7.46 3.636; −6.96 3.635; −6.46 3.627; −5.96 3.588; −5.46 3.377; −4.96 2.239; −4.46 −2.750; −3.96 −8.124; −3.46 −9.165; −2.96 −9.624; −2.46 −5.312; −1.96 −0.653; −1.46 −0.049; −0.96 −5.403; −0.46 −9.300; 0.04 −9.063; 0.54 −9.027; 1.04 −4.214; 1.54 0.515; 2.04 −1.470; 2.54 −6.366; 3.04 −9.776; 3.54 −9.392; 4.04 −7.409; 4.54 −1.614; 5.04 2.583; 5.54 3.393; 6.04 3.545; 6.54 3.574; 7.04 3.579; 7.54 3.579; 8.04 3.578; 8.54 3.577; 9.04 3.576; 9.54 3.575; 10.04 3.574; 10.54 3.573; 11.04 3.573; 11.54 3.572; 12.04 3.572
```

The vacuum level, read 1.5 Å from the cell's edge, is 3.629 eV below the slab and 3.573 above it. It changes by 0.001 eV over the next 0.7 Å inward.

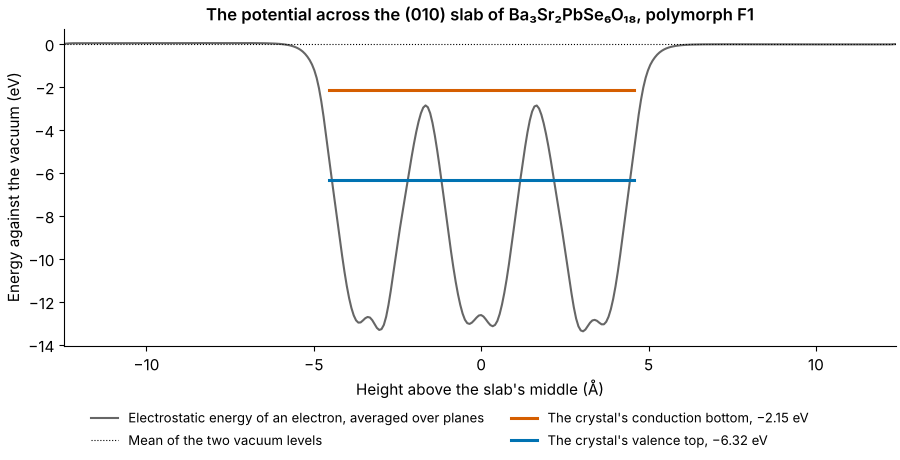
The potential across the (010) slab in r²SCAN+rVV10, with the crystal's band edges placed on it.

VASP printed the potential at each atom's core, and the levels at the k-points of the slab's highest filled one and its lowest empty one:

```
 average (electrostatic) potential at core
       1-124.9693       2-124.9790       3-124.8453       4-124.7466       5-124.8263
       6-124.9347       7-125.2121       8-125.0443       9-125.1347      10-125.0067
      11-124.9271      12-125.1502      13-125.7268      14-125.4257      15-125.2572
      16-125.3353      17-125.4184      18-125.4615      19-125.4622      20-125.4269
      21-125.2514      22-125.3396      23-125.4574      24-125.7617      25-125.1911
      26-124.9854      27-125.0732      28-125.1793      29-125.1109      30-125.2629
      31-125.0102      32-124.8783      33-124.8030      34-124.8909      35-125.0601
      36-125.0227      37 -66.2491      38 -66.1397      39 -65.9870      40 -66.0631
      41 -66.5848      42 -66.5046      43 -66.5216      44 -66.5875      45 -66.1094
      46 -66.0461      47 -66.2163      48 -66.2999      49 -65.7845      50 -65.7456
      51 -65.7400      52 -65.8319      53 -92.7887      54 -92.7556      55 -92.5750
      56 -92.5480      57 -92.8035      58 -92.8328      59 -62.1658      60 -62.2084

 k-point     3 :       0.0000    0.5000    0.0000
  band No.  band energies     occupation 
    208      -2.6541      2.00000
    209      -2.4703      2.00000
    210      -2.4039      2.00000
    211       1.7383      0.00000
    212       1.8484      0.00000
    213       1.9138      0.00000

 k-point     4 :       0.5000    0.5000    0.0000
  band No.  band energies     occupation 
    208      -2.6115      2.00000
    209      -2.4907      2.00000
    210      -2.4192      2.00000
    211       1.6805      0.00000
    212       1.7632      0.00000
    213       2.0163      0.00000
```

The potential at each atom's core, in eV, is compared with that at the same site of the crystal. The atoms marked as inner give the shift between the two zeros, and the others show how far the face's influence reaches.

| Atom | Height (Å) | In the slab | In the crystal | Shift | Inner |
| --- | --- | --- | --- | --- | --- |
| O 1 | −4.46 | −124.969 | −119.961 | −5.008 |  |
| O 2 | −4.29 | −124.979 | −119.973 | −5.006 |  |
| Se 37 | −4.02 | −66.249 | −61.072 | −5.177 |  |
| Se 38 | −3.93 | −66.140 | −61.059 | −5.081 |  |
| O 5 | −3.90 | −124.826 | −119.981 | −4.845 |  |
| O 4 | −3.82 | −124.747 | −119.926 | −4.820 |  |
| O 3 | −3.79 | −124.845 | −119.903 | −4.942 |  |
| O 6 | −3.77 | −124.935 | −120.033 | −4.902 |  |
| Ba 53 | −3.66 | −92.789 | −87.215 | −5.574 |  |
| Pb 59 | −3.51 | −62.166 | −56.868 | −5.298 |  |
| O 8 | −2.97 | −125.044 | −119.932 | −5.112 |  |
| Ba 54 | −2.97 | −92.756 | −87.237 | −5.519 |  |
| O 7 | −2.95 | −125.212 | −120.077 | −5.135 |  |
| Sr 49 | −2.94 | −65.784 | −60.379 | −5.406 |  |
| O 9 | −2.90 | −125.135 | −119.900 | −5.235 |  |
| Se 39 | −2.89 | −65.987 | −61.074 | −4.913 |  |
| Se 40 | −2.79 | −66.063 | −61.088 | −4.975 |  |
| O 10 | −2.71 | −125.007 | −119.871 | −5.136 |  |
| O 11 | −2.18 | −124.927 | −119.943 | −4.984 |  |
| O 12 | −2.12 | −125.150 | −120.048 | −5.102 |  |
| O 13 | −1.19 | −125.727 | −120.104 | −5.623 | yes |
| O 14 | −1.09 | −125.426 | −119.945 | −5.481 | yes |
| O 15 | −0.65 | −125.257 | −119.866 | −5.391 | yes |
| O 16 | −0.59 | −125.335 | −119.910 | −5.425 | yes |
| Se 41 | −0.58 | −66.585 | −61.107 | −5.477 | yes |
| O 17 | −0.53 | −125.418 | −119.963 | −5.456 | yes |
| Se 42 | −0.52 | −66.505 | −61.072 | −5.433 | yes |
| Ba 55 | −0.40 | −92.575 | −87.233 | −5.342 | yes |
| O 18 | −0.39 | −125.462 | −119.972 | −5.490 | yes |
| Sr 50 | −0.38 | −65.746 | −60.355 | −5.391 | yes |
| Sr 51 | 0.37 | −65.740 | −60.350 | −5.389 | yes |
| O 19 | 0.38 | −125.462 | −119.976 | −5.486 | yes |
| Ba 56 | 0.39 | −92.548 | −87.217 | −5.331 | yes |
| Se 43 | 0.48 | −66.522 | −61.074 | −5.448 | yes |
| O 20 | 0.54 | −125.427 | −119.968 | −5.459 | yes |
| O 21 | 0.54 | −125.251 | −119.867 | −5.384 | yes |
| Se 44 | 0.58 | −66.588 | −61.096 | −5.491 | yes |
| O 22 | 0.60 | −125.340 | −119.916 | −5.423 | yes |
| O 23 | 1.06 | −125.457 | −119.956 | −5.501 | yes |
| O 24 | 1.17 | −125.762 | −120.094 | −5.668 | yes |
| O 25 | 2.10 | −125.191 | −120.032 | −5.159 |  |
| O 26 | 2.17 | −124.985 | −119.951 | −5.034 |  |
| O 27 | 2.66 | −125.073 | −119.874 | −5.199 |  |
| Se 45 | 2.79 | −66.109 | −61.085 | −5.024 |  |
| Se 46 | 2.89 | −66.046 | −61.078 | −4.968 |  |
| O 28 | 2.91 | −125.179 | −119.901 | −5.278 |  |
| O 30 | 2.95 | −125.263 | −120.087 | −5.176 |  |
| Sr 52 | 2.95 | −65.832 | −60.372 | −5.460 |  |
| Ba 57 | 2.96 | −92.803 | −87.225 | −5.578 |  |
| O 29 | 2.96 | −125.111 | −119.933 | −5.177 |  |
| Pb 60 | 3.50 | −62.208 | −56.872 | −5.336 |  |
| Ba 58 | 3.64 | −92.833 | −87.218 | −5.615 |  |
| O 31 | 3.75 | −125.010 | −120.052 | −4.958 |  |
| O 34 | 3.81 | −124.891 | −119.901 | −4.990 |  |
| O 33 | 3.82 | −124.803 | −119.925 | −4.878 |  |
| Se 47 | 3.90 | −66.216 | −61.065 | −5.152 |  |
| O 32 | 3.90 | −124.878 | −119.978 | −4.900 |  |
| Se 48 | 4.02 | −66.300 | −61.075 | −5.225 |  |
| O 35 | 4.25 | −125.060 | −119.981 | −5.079 |  |
| O 36 | 4.46 | −125.023 | −119.956 | −5.067 |  |

The 20 inner atoms' mean shift is −5.454 eV, with a scatter of 0.080 about a slope that, if it went on, would drop 0.04 eV from the middle to a side.

So the crystal's valence top lies at 2.738 + (−5.454) = −2.716 eV on the slab's zero. The ionisation energy is 3.601 − (−2.716) = 6.317 eV, as the mean of 6.34 below and 6.29 above. The electron affinity is that less the gap, 6.317 − 4.163 = 2.154 eV.

To test the mesh, the slab's starting geometry is run on 2×2×1 and on 3×3×1. The cores' potentials and the planar averages, on each in turn:

```
 average (electrostatic) potential at core
       1-124.9860       2-124.9725       3-124.8451       4-124.7578       5-124.8377
       6-124.9321       7-125.2235       8-125.0444       9-125.1496      10-125.0052
      11-124.9288      12-125.1445      13-125.7107      14-125.4035      15-125.2317
      16-125.3136      17-125.4058      18-125.4320      19-125.4393      20-125.4074
      21-125.2212      22-125.3219      23-125.4362      24-125.7401      25-125.1908
      26-124.9909      27-125.0649      28-125.1958      29-125.1078      30-125.2782
      31-125.0176      32-124.8877      33-124.8116      34-124.8933      35-125.0498
      36-125.0307      37 -66.2609      38 -66.1282      39 -65.9943      40 -66.0513
      41 -66.5647      42 -66.4795      43 -66.5017      44 -66.5626      45 -66.1091
      46 -66.0529      47 -66.1941      48 -66.3087      49 -65.7935      50 -65.7304
      51 -65.7199      52 -65.8416      53 -92.7973      54 -92.7610      55 -92.5647
      56 -92.5486      57 -92.8103      58 -92.8229      59 -62.1731      60 -62.2129

−10.96 3.622; −9.46 3.627; −7.96 3.632; −6.46 3.626; −4.96 2.215; −3.46 −9.204; −1.96 −0.575; −0.46 −9.281; 1.04 −4.193; 2.54 −6.297; 4.04 −7.417; 5.54 3.390; 7.04 3.581; 8.54 3.577; 10.04 3.572; 11.54 3.568

 average (electrostatic) potential at core
       1-124.9900       2-124.9761       3-124.8482       4-124.7610       5-124.8408
       6-124.9353       7-125.2278       8-125.0487       9-125.1539      10-125.0094
      11-124.9332      12-125.1485      13-125.7147      14-125.4074      15-125.2355
      16-125.3174      17-125.4096      18-125.4360      19-125.4433      20-125.4113
      21-125.2251      22-125.3257      23-125.4401      24-125.7441      25-125.1948
      26-124.9952      27-125.0692      28-125.2001      29-125.1122      30-125.2826
      31-125.0209      32-124.8909      33-124.8149      34-124.8965      35-125.0535
      36-125.0347      37 -66.2656      38 -66.1328      39 -65.9991      40 -66.0561
      41 -66.5689      42 -66.4835      43 -66.5057      44 -66.5668      45 -66.1139
      46 -66.0578      47 -66.1987      48 -66.3134      49 -65.7980      50 -65.7347
      51 -65.7243      52 -65.8460      53 -92.8025      54 -92.7659      55 -92.5689
      56 -92.5528      57 -92.8152      58 -92.8282      59 -62.1775      60 -62.2174

−10.96 3.630; −9.46 3.631; −7.96 3.632; −6.46 3.622; −4.96 2.211; −3.46 −9.208; −1.96 −0.579; −0.46 −9.285; 1.04 −4.197; 2.54 −6.301; 4.04 −7.420; 5.54 3.386; 7.04 3.578; 8.54 3.579; 10.04 3.578; 11.54 3.577
```

The vacuum level less the inner cores' mean is 3.595 − (−104.387) = 107.982 eV on the first, and 3.603 − (−104.391) = 107.994 on the second.

At each point of the relaxation the driver returned the mean vacuum level and the held cores' mean potential, in eV.

| Point | Vacuum | Cores | Difference |
| --- | --- | --- | --- |
| 1 | 3.596 | −104.387 | 107.983 |
| 2 | 3.601 | −104.407 | 108.008 |

For both energies the error in eV is 0.080 for the inner cores' scatter, 0.042 for the field inside, 0.025 for the last step of the relaxation and 0.012 for the mesh, which combine as √(0.080² + 0.042² + 0.025² + 0.012²) = 0.095. The slab's highest filled level lies 0.31 eV above the crystal's valence top. Within the atoms' spheres it is 73% O p, 9% Pb s and 8% Se p, with 91% on the 67% of the atoms that lie within 2.5 Å of the outermost. The slab's lowest empty level lies 0.23 eV above the crystal's conduction bottom. Within the atoms' spheres it is 39% O p, 23% Se p and 16% Pb p, with 49% on the 67% of the atoms that lie within 2.5 Å of the outermost.

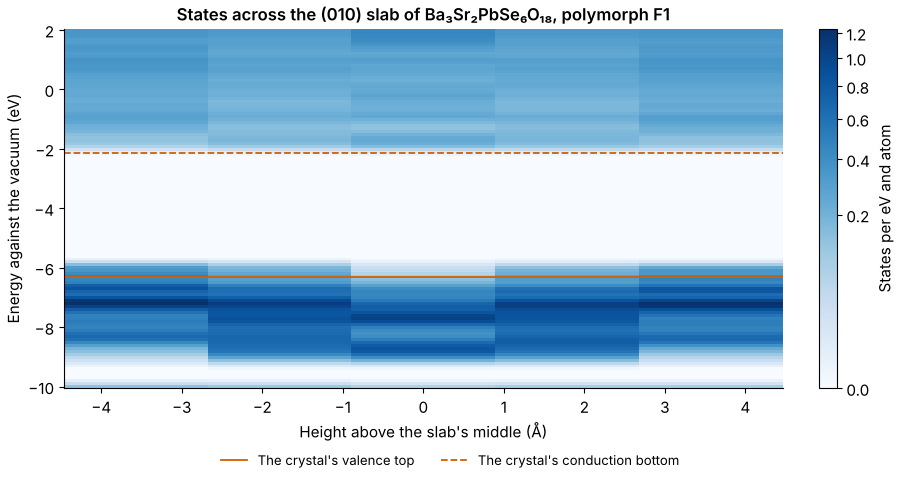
The density of states in slices across the (010) slab in r²SCAN+rVV10, counting only what lies within the atoms' spheres, with each atom shared between its two nearest slices. It comes from a 2×2×1 mesh with each level broadened by a Gaussian of 0.1 eV, so edges are blurred and a wide band can show false dips. The colour scale is stretched at its low end, so that faint states show.

These are the states per eV and atom near the edges, by slices of height in Å. Energies are in eV from the crystal's valence top.

| Energy | −4.5 to −2.7 | −2.7 to −0.9 | −0.9 to 0.9 | 0.9 to 2.7 | 2.7 to 4.5 |
| --- | --- | --- | --- | --- | --- |
| −2.49 | 0.143 | 0.575 | 0.801 | 0.587 | 0.175 |
| −2.29 | 0.290 | 0.647 | 0.785 | 0.716 | 0.382 |
| −2.09 | 0.604 | 0.692 | 0.512 | 0.745 | 0.668 |
| −1.89 | 0.610 | 0.661 | 0.377 | 0.638 | 0.550 |
| −1.69 | 0.477 | 0.625 | 0.501 | 0.633 | 0.483 |
| −1.49 | 0.527 | 0.841 | 0.926 | 0.812 | 0.508 |
| −1.29 | 0.492 | 0.842 | 0.994 | 0.861 | 0.576 |
| −1.09 | 0.773 | 0.868 | 0.741 | 0.922 | 0.903 |
| −0.89 | 1.238 | 1.073 | 0.698 | 1.056 | 1.219 |
| −0.69 | 0.860 | 0.745 | 0.459 | 0.646 | 0.696 |
| −0.49 | 0.706 | 0.612 | 0.462 | 0.657 | 0.824 |
| −0.29 | 0.758 | 0.497 | 0.286 | 0.412 | 0.586 |
| −0.09 | 0.455 | 0.288 | 0.140 | 0.314 | 0.482 |
| 0.11 | 0.417 | 0.257 | 0.064 | 0.217 | 0.347 |
| 0.31 | 0.321 | 0.171 | 0.031 | 0.140 | 0.258 |
| 0.51 | 0.028 | 0.015 | 0.002 | 0.007 | 0.012 |
| 0.71 | 0.000 | 0.000 | 0.000 | 0.000 | 0.000 |
| 0.91 | 0.000 | 0.000 | 0.000 | 0.000 | 0.000 |
| 2.71 | 0.000 | 0.000 | 0.000 | 0.000 | 0.000 |
| 2.91 | 0.000 | 0.000 | 0.000 | 0.000 | 0.000 |
| 3.11 | 0.000 | 0.000 | 0.000 | 0.000 | 0.000 |
| 3.31 | 0.000 | 0.000 | 0.000 | 0.000 | 0.000 |
| 3.51 | 0.000 | 0.000 | 0.000 | 0.000 | 0.000 |
| 3.71 | 0.000 | 0.000 | 0.000 | 0.000 | 0.000 |
| 3.91 | 0.000 | 0.000 | 0.000 | 0.000 | 0.000 |
| 4.11 | 0.000 | 0.000 | 0.001 | 0.001 | 0.000 |
| 4.31 | 0.023 | 0.038 | 0.060 | 0.046 | 0.037 |
| 4.51 | 0.114 | 0.156 | 0.222 | 0.165 | 0.132 |
| 4.71 | 0.132 | 0.174 | 0.239 | 0.179 | 0.138 |
| 4.91 | 0.188 | 0.161 | 0.155 | 0.168 | 0.208 |
| 5.11 | 0.212 | 0.152 | 0.138 | 0.159 | 0.233 |
| 5.31 | 0.283 | 0.203 | 0.209 | 0.210 | 0.301 |
| 5.51 | 0.278 | 0.213 | 0.237 | 0.201 | 0.254 |
| 5.71 | 0.238 | 0.183 | 0.210 | 0.178 | 0.239 |
| 5.91 | 0.225 | 0.173 | 0.222 | 0.174 | 0.219 |
| 6.11 | 0.248 | 0.213 | 0.273 | 0.213 | 0.246 |
| 6.31 | 0.248 | 0.215 | 0.236 | 0.217 | 0.244 |
| 6.51 | 0.266 | 0.234 | 0.235 | 0.243 | 0.280 |

### The hybrid's correction

A semilocal functional usually puts a crystal's filled levels too high and its gap too narrow. The effect of the hybrid HSE06 is found on a thin slab of 60 atoms cut on (101) and relaxed in PET-MAD, and on the crystal. Each is run in both functionals at one geometry, cutoff (500 eV) and mesh, so that those errors cancel. The slab gives the move of the valence top against the vacuum, and the crystal the change of the gap.

The thin slab in r²SCAN+rVV10, with its cycles, its levels at the two edges and its planar average:

```
       N       E                     dE             d eps       ncg     rms          rms(c)
DAV:   1    -0.840965603481E+03   -0.84097E+03   -0.11190E+01  1530   0.148E+01    0.139E+01
DAV:   2    -0.841046124296E+03   -0.80521E-01   -0.12074E+00  1815   0.327E+00    0.109E+01
DAV:   3    -0.840982740141E+03    0.63384E-01   -0.55080E-01  1980   0.290E+00    0.120E+00
DAV:   4    -0.840977211909E+03    0.55282E-02   -0.94755E-02  1605   0.104E+00    0.977E-01
DAV:   5    -0.840966516360E+03    0.10696E-01   -0.41088E-02  2070   0.725E-01    0.408E-01
DAV:   6    -0.840965776315E+03    0.74005E-03   -0.71552E-03  1755   0.239E-01    0.248E-01
DAV:   7    -0.840965883831E+03   -0.10752E-03   -0.17023E-03  1890   0.216E-01    0.135E-01
DAV:   8    -0.840966021582E+03   -0.13775E-03   -0.42484E-04  1620   0.707E-02    0.853E-02
DAV:   9    -0.840966454433E+03   -0.43285E-03   -0.99358E-04  1845   0.139E-01    0.748E-02
DAV:  10    -0.840966846652E+03   -0.39222E-03   -0.30568E-04  1575   0.511E-02    0.583E-02
DAV:  11    -0.840967288981E+03   -0.44233E-03   -0.36832E-04  1545   0.654E-02    0.263E-02
DAV:  12    -0.840967734487E+03   -0.44551E-03   -0.28776E-04  1710   0.465E-02    0.415E-02
DAV:  13    -0.840967842732E+03   -0.10824E-03   -0.43292E-04  1380   0.510E-02    0.266E-02
DAV:  14    -0.840967905372E+03   -0.62641E-04   -0.73952E-05  1155   0.316E-02    0.161E-02
DAV:  15    -0.840967984174E+03   -0.78801E-04   -0.54640E-05  1065   0.265E-02    0.140E-02
DAV:  16    -0.840968079350E+03   -0.95177E-04   -0.36897E-05  1035   0.236E-02    0.954E-03
DAV:  17    -0.840968178271E+03   -0.98921E-04   -0.23602E-05   930   0.222E-02    0.127E-02
DAV:  18    -0.840968284832E+03   -0.10656E-03   -0.18070E-05   885   0.202E-02    0.118E-02
DAV:  19    -0.840968377948E+03   -0.93116E-04   -0.12865E-05   825   0.202E-02    0.623E-03
DAV:  20    -0.840968503247E+03   -0.12530E-03   -0.10180E-05   855   0.164E-02    0.460E-03
DAV:  21    -0.840968624386E+03   -0.12114E-03   -0.10812E-05   900   0.156E-02    0.422E-03
DAV:  22    -0.840968682936E+03   -0.58551E-04   -0.77133E-06   900   0.145E-02    0.136E-03
DAV:  23    -0.840968707293E+03   -0.24357E-04   -0.63706E-06   900   0.108E-02    0.291E-03
DAV:  24    -0.840968700506E+03    0.67875E-05   -0.43889E-06   885   0.105E-02
   1 F= -.84096870E+03 E0= -.84096870E+03  d E =-.237367-116

 k-point     2 :       0.5000    0.0000    0.0000
  band No.  band energies     occupation 
    208      -3.3076      2.00000
    209      -3.2684      2.00000
    210      -3.2310      2.00000
    211       1.3237      0.00000
    212       1.3345      0.00000
    213       1.4382      0.00000

−9.98 2.599; −9.48 2.599; −8.98 2.599; −8.48 2.599; −7.98 2.599; −7.48 2.599; −6.98 2.599; −6.48 2.599; −5.98 2.598; −5.48 2.597; −4.98 2.593; −4.48 2.574; −3.98 2.481; −3.48 2.020; −2.98 −0.357; −2.48 −6.687; −1.98 −8.191; −1.48 −9.612; −0.98 −9.984; −0.48 −2.092; 0.02 −0.045; 0.52 −2.315; 1.02 −10.282; 1.52 −9.387; 2.02 −8.243; 2.52 −6.513; 3.02 −0.117; 3.52 2.057; 4.02 2.481; 4.52 2.567; 5.02 2.584; 5.52 2.588; 6.02 2.589; 6.52 2.589; 7.02 2.589; 7.52 2.589; 8.02 2.589; 8.52 2.589; 9.02 2.589; 9.52 2.589; 10.02 2.589
```

The crystal in r²SCAN+rVV10:

```
       N       E                     dE             d eps       ncg     rms          rms(c)
DAV:   1    -0.848313692185E+03   -0.84831E+03   -0.10383E+01  1380   0.151E+01    0.127E+01
DAV:   2    -0.848306561730E+03    0.71305E-02   -0.10118E+00  1875   0.495E+00    0.684E+00
DAV:   3    -0.848303507001E+03    0.30547E-02   -0.32466E-01  1920   0.210E+00    0.144E+00
DAV:   4    -0.848289932766E+03    0.13574E-01   -0.66237E-02  1800   0.130E+00    0.548E-01
DAV:   5    -0.848290709737E+03   -0.77697E-03   -0.19349E-02  1800   0.403E-01    0.194E-01
DAV:   6    -0.848290578585E+03    0.13115E-03   -0.16249E-03  1980   0.242E-01    0.129E-01
DAV:   7    -0.848290645787E+03   -0.67202E-04   -0.42991E-04  1560   0.660E-02    0.582E-02
DAV:   8    -0.848290604164E+03    0.41623E-04   -0.12181E-04  1380   0.725E-02    0.145E-02
DAV:   9    -0.848290605626E+03   -0.14621E-05   -0.74350E-05  1320   0.286E-02
   1 F= -.84829061E+03 E0= -.84829061E+03  d E =-.237606E-78

 k-point     2 :       0.5000    0.0000    0.0000
  band No.  band energies     occupation 
    208       2.4999      2.00000
    209       2.5740      2.00000
    210       2.7384      2.00000
    211       6.9784      0.00000
    212       7.0127      0.00000
    213       7.2190      0.00000
```

The thin slab in HSE06, with its cycles, its levels at the two edges and its planar average:

```
       N       E                     dE             d eps       ncg     rms          rms(c)
DAV:   1    -0.468709098936E+03   -0.46871E+03   -0.22321E+01  1785   0.239E+01    0.683E+00
DAV:   2    -0.469002422539E+03   -0.29332E+00   -0.25679E+00  1845   0.558E+00    0.477E+00
DAV:   3    -0.468825442601E+03    0.17698E+00   -0.42388E-01  1890   0.352E+00    0.227E+00
DAV:   4    -0.468805255794E+03    0.20187E-01   -0.12952E-01  1875   0.130E+00    0.149E+00
DAV:   5    -0.468805856356E+03   -0.60056E-03   -0.10809E-01  1935   0.157E+00    0.641E-01
DAV:   6    -0.468797239849E+03    0.86165E-02   -0.14308E-02  1725   0.671E-01    0.410E-01
DAV:   7    -0.468800633705E+03   -0.33939E-02   -0.96105E-02  1935   0.121E+00    0.572E-01
DAV:   8    -0.468796930846E+03    0.37029E-02   -0.11062E-02  1635   0.523E-01    0.297E-01
DAV:   9    -0.468796096008E+03    0.83484E-03   -0.38931E-03  1935   0.227E-01    0.162E-01
DAV:  10    -0.468796086981E+03    0.90274E-05   -0.21298E-03  1875   0.133E-01    0.653E-02
DAV:  11    -0.468796288854E+03   -0.20187E-03   -0.18281E-03  1920   0.146E-01    0.724E-02
DAV:  12    -0.468796248615E+03    0.40239E-04   -0.21916E-04  1575   0.923E-02    0.313E-02
DAV:  13    -0.468796267376E+03   -0.18761E-04   -0.26046E-04  1935   0.456E-02    0.143E-02
DAV:  14    -0.468796285110E+03   -0.17734E-04   -0.17078E-05  1065   0.186E-02    0.150E-02
DAV:  15    -0.468796295678E+03   -0.10568E-04   -0.18114E-05  1125   0.272E-02    0.868E-03
DAV:  16    -0.468796303136E+03   -0.74585E-05   -0.72795E-06   900   0.113E-02    0.540E-03
DAV:  17    -0.468796316710E+03   -0.13574E-04   -0.29268E-06   810   0.152E-02    0.404E-03
DAV:  18    -0.468796331502E+03   -0.14792E-04   -0.47833E-06   900   0.117E-02    0.690E-03
DAV:  19    -0.468796333846E+03   -0.23438E-05   -0.33833E-06   900   0.163E-02
   1 F= -.46879633E+03 E0= -.46879633E+03  d E =-.305528E-44

 k-point     1 :       0.0000    0.0000    0.0000
  band No.  band energies     occupation 
    208      -3.8982      2.00000
    209      -3.8709      2.00000
    210      -3.8001      2.00000
    211       1.5638      0.00000
    212       1.5960      0.00000
    213       1.6714      0.00000

−9.98 2.581; −9.48 2.581; −8.98 2.581; −8.48 2.581; −7.98 2.581; −7.48 2.581; −6.98 2.581; −6.48 2.580; −5.98 2.580; −5.48 2.580; −4.98 2.576; −4.48 2.557; −3.98 2.464; −3.48 2.006; −2.98 −0.365; −2.48 −6.686; −1.98 −8.146; −1.48 −9.531; −0.98 −9.906; −0.48 −2.043; 0.02 −0.018; 0.52 −2.266; 1.02 −10.203; 1.52 −9.305; 2.02 −8.201; 2.52 −6.514; 3.02 −0.126; 3.52 2.041; 4.02 2.463; 4.52 2.549; 5.02 2.566; 5.52 2.570; 6.02 2.570; 6.52 2.571; 7.02 2.571; 7.52 2.571; 8.02 2.571; 8.52 2.571; 9.02 2.571; 9.52 2.571; 10.02 2.571
```

The crystal in HSE06:

```
       N       E                     dE             d eps       ncg     rms          rms(c)
DAV:   1    -0.471992633882E+03   -0.47199E+03   -0.20710E+01  1680   0.229E+01    0.662E+00
DAV:   2    -0.472232564278E+03   -0.23993E+00   -0.22272E+00  1680   0.505E+00    0.477E+00
DAV:   3    -0.472021874969E+03    0.21069E+00   -0.57396E-01  1740   0.383E+00    0.208E+00
DAV:   4    -0.472024629309E+03   -0.27543E-02   -0.14227E-01  1680   0.122E+00    0.148E+00
DAV:   5    -0.472038076716E+03   -0.13447E-01   -0.22040E-01  1830   0.202E+00    0.100E+00
DAV:   6    -0.472008843407E+03    0.29233E-01   -0.70425E-02  1680   0.132E+00    0.476E-01
DAV:   7    -0.472018599181E+03   -0.97558E-02   -0.65828E-02  1770   0.685E-01    0.742E-01
DAV:   8    -0.472012898937E+03    0.57002E-02   -0.74732E-03  1740   0.423E-01    0.300E-01
DAV:   9    -0.472012271232E+03    0.62771E-03   -0.88247E-03  1920   0.312E-01    0.660E-02
DAV:  10    -0.472013015291E+03   -0.74406E-03   -0.28615E-03  1740   0.151E-01    0.146E-01
DAV:  11    -0.472012790512E+03    0.22478E-03   -0.16186E-04  1830   0.618E-02    0.108E-01
DAV:  12    -0.472012659220E+03    0.13129E-03   -0.28463E-04  1740   0.579E-02    0.582E-02
DAV:  13    -0.472012687676E+03   -0.28456E-04   -0.17625E-05  1110   0.211E-02    0.565E-02
DAV:  14    -0.472012701099E+03   -0.13423E-04   -0.94068E-06   840   0.231E-02    0.568E-02
DAV:  15    -0.472012659374E+03    0.41725E-04   -0.59826E-05  1560   0.291E-02    0.359E-02
DAV:  16    -0.472012648785E+03    0.10589E-04   -0.51521E-05  1620   0.242E-02    0.169E-02
DAV:  17    -0.472012648869E+03   -0.83553E-07   -0.98614E-06   780   0.136E-02
   1 F= -.47201265E+03 E0= -.47201265E+03  d E =-.483936-109

 k-point     2 :       0.5000    0.0000    0.0000
  band No.  band energies     occupation 
    208       1.9266      2.00000
    209       1.9912      2.00000
    210       2.1887      2.00000
    211       7.3367      0.00000
    212       7.3797      0.00000
    213       7.5867      0.00000
```

| eV | r²SCAN+rVV10 | HSE06 |
| --- | --- | --- |
| Slab (2×1×1): vacuum level | 2.594 | 2.576 |
| Slab: highest filled level | −3.231 | −3.800 |
| Slab: their difference | 5.825 | 6.376 |
| Crystal (2×1×1): highest filled level | 2.738 | 2.189 |
| Crystal: lowest empty level | 6.978 | 7.337 |
| Crystal: gap on that mesh | 4.240 | 5.148 |

HSE06 changes the ionisation energy by 6.376 − 5.825 = +0.551 eV, and the gap by +0.908 eV, to 5.07. The electron affinity therefore changes by −0.357 eV. These changes are applied to every face, which assumes that the thin slab's levels respond as the crystal's do. As a test, the thin slab's own gap goes from 4.555 to 5.364 eV, a change that differs from the crystal's by 0.099 eV. That is taken as the error of the shift, though it tests the gap and not the valence top alone.

### The alignment

| Face | Ionisation energy, r²SCAN+rVV10 (eV) | Electron affinity (eV) | Ionisation energy, shifted by HSE06 (eV) | Electron affinity (eV) |
| --- | --- | --- | --- | --- |
| (101) | 5.98 | 1.82 | 6.53 | 1.46 |
| (010) | 6.32 | 2.15 | 6.87 | 1.80 |

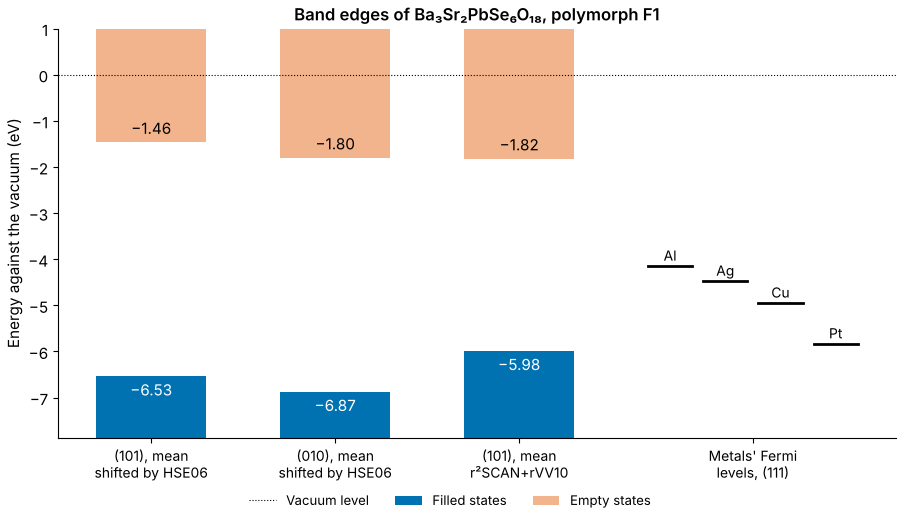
The band edges against the vacuum, face by face, beside the Fermi levels of metals as calculated in r²SCAN+rVV10. A mean is that of a slab's two unlike sides.

In r²SCAN+rVV10 the (101) slab has a filled level 0.27 eV above the valence top, with 94% of it on the outer 50% of the atoms.

By the Schottky–Mott rule a metal of work function Φ has a barrier of Φ less the affinity for electrons, and of the ionisation energy less Φ for holes. A negative barrier means that carriers spill in. Real interfaces have states of their own, which draw the barriers toward a common value. The metals' work functions come from (111) slabs, calculated in r²SCAN+rVV10 by the same method. For each, the Fermi level and the planar average were:

```
Al, 9 layers, 20×20×1 mesh

 E-fermi :   4.0038     XC(G=0):  -7.6679     alpha+bet : -9.9940

−14.64 8.146; −13.14 8.146; −11.64 8.032; −10.14 3.371; −8.64 −3.695; −7.14 −11.490; −5.64 3.044; −4.14 −6.661; −2.64 −9.401; −1.14 3.188; 0.36 −9.142; 1.86 −6.858; 3.36 3.047; 4.86 −11.383; 6.36 −4.547; 7.86 2.814; 9.36 −13.411; 10.86 7.278; 12.36 8.130; 13.86 8.147; 15.36 8.145
```

So Al has 8.146 − (4.004) = 4.14 eV.

```
Ag, 9 layers, 20×20×1 mesh

 E-fermi :   3.0705     XC(G=0):  -8.9833     alpha+bet : -6.3007

−15.12 7.538; −13.62 7.537; −12.12 7.489; −10.62 5.384; −9.12 −10.134; −7.62 −4.396; −6.12 2.654; −4.62 −13.264; −3.12 0.235; −1.62 −0.237; −0.12 −13.071; 1.38 2.918; 2.88 −5.026; 4.38 −9.917; 5.88 3.656; 7.38 −9.875; 8.88 −4.741; 10.38 3.585; 11.88 7.450; 13.38 7.536; 14.88 7.538
```

So Ag has 7.538 − (3.070) = 4.47 eV.

```
Cu, 10 layers, 22×22×1 mesh

 E-fermi :   1.7365     XC(G=0):  -9.4817     alpha+bet : -7.3724

−14.81 6.679; −13.31 6.674; −11.81 6.627; −10.31 4.255; −8.81 −5.879; −7.31 −8.695; −5.81 −1.137; −4.31 0.255; −2.81 −7.567; −1.31 −7.301; 0.19 0.661; 1.69 −1.623; 3.19 −9.003; 4.69 −5.147; 6.19 1.355; 7.69 −3.765; 9.19 −9.046; 10.69 5.743; 12.19 6.656; 13.69 6.675; 15.19 6.680
```

So Cu has 6.679 − (1.736) = 4.94 eV.

```
Pt, 9 layers, 20×20×1 mesh

 E-fermi :   4.3449     XC(G=0): -10.1580     alpha+bet : -9.2344

−14.69 10.172; −13.19 10.170; −11.69 10.127; −10.19 6.765; −8.69 −10.223; −7.19 −10.721; −5.69 3.965; −4.19 −12.144; −2.69 −10.215; −1.19 3.995; 0.31 −12.902; 1.81 −9.117; 3.31 3.831; 4.81 −13.684; 6.31 −8.427; 7.81 4.113; 9.31 −14.334; 10.81 9.616; 12.31 10.164; 13.81 10.171; 15.31 10.172
```

So Pt has 10.172 − (4.345) = 5.83 eV.

The barriers are those on (101), as the mean of its two sides, in the HSE06-shifted levels, whose ionisation energy is 6.53 eV and affinity 1.46 eV. Another face's differ as its edges do.

| Metal | Φ on (111) (eV) | Barrier for electrons (eV) | Barrier for holes (eV) |
| --- | --- | --- | --- |
| Al | 4.14 | 2.68 | 2.39 |
| Ag | 4.47 | 3.01 | 2.06 |
| Cu | 4.94 | 3.48 | 1.59 |
| Pt | 5.83 | 4.37 | 0.70 |

### Other orderings of this polymorph

#### F1-24

It stands for 29% of the weight at 300 K. For its crystal VASP printed:

```
 average (electrostatic) potential at core
       1-119.9473       2-119.9959       3-119.9228       4-119.8835       5-119.9620
       6-120.0019       7-119.9228       8-119.9367       9-120.1391      10-119.9061
      11-119.9330      12-119.8996      13-119.9370      14-120.0896      15-119.8914
      16-119.9531      17-120.1366      18-120.0988      19-119.9286      20-120.0830
      21-119.9747      22-119.9364      23-119.9269      24-119.8651      25-120.1196
      26-119.9710      27-119.9163      28-119.9695      29-119.9676      30-119.9819
      31-120.0691      32-119.9725      33-119.9549      34-119.8808      35-120.0559
      36-119.9439      37 -61.0288      38 -61.1357      39 -61.0868      40 -61.0573
      41 -61.0236      42 -61.0919      43 -61.1718      44 -61.0730      45 -61.1258
      46 -61.1046      47 -61.0851      48 -61.1155      49 -60.4555      50 -60.3952
      51 -60.3935      52 -60.4271      53 -87.0504      54 -87.1584      55 -87.2082
      56 -87.2297      57 -87.1747      58 -87.1986      59 -57.0825      60 -56.8814

 k-point     7 :       0.3333    0.0000    0.5000
  band No.  band energies     occupation 
    208       2.4420      2.00000
    209       2.4902      2.00000
    210       2.7043      2.00000
    211       6.8950      0.00000
    212       7.0874      0.00000
    213       7.1615      0.00000
```

With the k-points of its band structure as well, its valence top is 2.704 eV, and its gap is 4.191 eV.

##### The (101) face of F1-24

The slab has 120 atoms in 2 repeats of the crystal, and as cut is 11.5 Å thick. No thicker one was run in DFT.

This is VASP's electrostatic energy of an electron, averaged over planes, on the slab's own zero. Each pair is a height above the slab's middle in Å and the energy in eV.

```
−13.14 3.783; −12.64 3.783; −12.14 3.783; −11.64 3.783; −11.14 3.784; −10.64 3.784; −10.14 3.785; −9.64 3.785; −9.14 3.786; −8.64 3.786; −8.14 3.782; −7.64 3.761; −7.14 3.659; −6.64 3.159; −6.14 0.615; −5.64 −6.010; −5.14 −7.667; −4.64 −9.428; −4.14 −8.366; −3.64 0.177; −3.14 2.032; −2.64 −0.797; −2.14 −9.618; −1.64 −7.730; −1.14 −6.881; −0.64 −5.395; −0.14 0.903; 0.36 −2.157; 0.86 −7.116; 1.36 −7.537; 1.86 −10.539; 2.36 −6.114; 2.86 1.417; 3.36 1.904; 3.86 −2.855; 4.36 −9.416; 4.86 −6.818; 5.36 −6.801; 5.86 −1.779; 6.36 2.986; 6.86 3.956; 7.36 4.159; 7.86 4.199; 8.36 4.207; 8.86 4.208; 9.36 4.208; 9.86 4.208; 10.36 4.208; 10.86 4.207; 11.36 4.207; 11.86 4.207; 12.36 4.207; 12.86 4.207; 13.36 4.207
```

The vacuum level, read 1.5 Å from the cell's edge, is 3.783 eV below the slab and 4.207 above it. It changes by 0.000 eV over the next 0.7 Å inward.

VASP printed the potential at each atom's core, and the levels at the k-points of the slab's highest filled one and its lowest empty one:

```
 average (electrostatic) potential at core
       1-124.0978       2-124.0722       3-123.9305       4-123.9876       5-124.0772
       6-124.0660       7-124.2232       8-124.3732       9-124.3974      10-124.3777
      11-124.1696      12-124.4173      13-124.3366      14-124.4045      15-124.2150
      16-124.2698      17-124.4379      18-124.3437      19-124.8694      20-124.7371
      21-124.8054      22-124.6849      23-124.7403      24-124.7737      25-124.8431
      26-124.8657      27-124.8202      28-124.7072      29-124.8102      30-124.7100
      31-124.6157      32-124.6418      33-124.6459      34-124.6430      35-124.6613
      36-124.5881      37-124.5987      38-124.6890      39-124.5428      40-124.5414
      41-124.7050      42-124.4974      43-124.6347      44-124.5626      45-124.6478
      46-124.9391      47-124.6184      48-124.8269      49-124.5426      50-124.9766
      51-124.6099      52-124.5856      53-124.9376      54-124.5434      55-124.1883
      56-124.0034      57-123.9711      58-124.0479      59-124.0224      60-124.1015
      61-124.1870      62-124.1207      63-124.0923      64-123.9820      65-124.0219
      66-124.0067      67-123.8020      68-123.7701      69-123.7506      70-123.8017
      71-123.7202      72-123.6949      73 -65.4376      74 -65.2337      75 -65.3904
      76 -65.3941      77 -65.2797      78 -65.3784      79 -65.8536      80 -65.8446
      81 -65.8586      82 -65.8086      83 -65.8878      84 -65.8010      85 -65.7139
      86 -65.7465      87 -65.9471      88 -65.9060      89 -65.6955      90 -65.6556
      91 -65.0862      92 -65.1169      93 -65.0379      94 -65.1044      95 -65.0511
      96 -65.0277      97 -65.0380      98 -65.1480      99 -65.1935     100 -65.1053
     101 -64.9404     102 -64.9787     103 -64.8568     104 -64.6164     105 -92.0971
     106 -92.0477     107 -92.0010     108 -92.0091     109 -91.9655     110 -91.9317
     111 -91.7671     112 -91.7432     113 -91.6653     114 -91.7622     115 -91.9146
     116 -91.9871     117 -61.6154     118 -61.6862     119 -61.5214     120 -61.3784

 k-point     1 :       0.0000    0.0000    0.0000
  band No.  band energies     occupation 
    418      -1.6988      2.00000
    419      -1.6736      2.00000
    420      -1.6053      2.00000
    421       2.2474      0.00000
    422       2.4048      0.00000
    423       2.4916      0.00000
```

The potential at each atom's core, in eV, is compared with that at the same site of the crystal. The atoms marked as inner give the shift between the two zeros, and the others show how far the face's influence reaches.

| Atom | Height (Å) | In the slab | In the crystal | Shift | Inner |
| --- | --- | --- | --- | --- | --- |
| O 3 | −5.65 | −123.930 | −119.883 | −4.047 |  |
| O 1 | −5.52 | −124.098 | −119.953 | −4.145 |  |
| O 2 | −5.48 | −124.072 | −119.969 | −4.103 |  |
| Se 74 | −5.48 | −65.234 | −61.085 | −4.149 |  |
| O 5 | −5.44 | −124.077 | −119.944 | −4.133 |  |
| Se 73 | −5.43 | −65.438 | −61.087 | −4.351 |  |
| Se 75 | −5.42 | −65.390 | −61.126 | −4.265 |  |
| O 6 | −5.42 | −124.066 | −119.865 | −4.201 |  |
| O 4 | −5.37 | −123.988 | −119.900 | −4.088 |  |
| Se 77 | −5.36 | −65.280 | −61.029 | −4.251 |  |
| Se 78 | −5.34 | −65.378 | −61.024 | −4.355 |  |
| Se 76 | −5.34 | −65.394 | −61.172 | −4.222 |  |
| O 7 | −4.54 | −124.223 | −119.971 | −4.252 |  |
| Ba 105 | −4.51 | −92.097 | −87.175 | −4.922 |  |
| Ba 107 | −4.48 | −92.001 | −87.050 | −4.951 |  |
| Ba 106 | −4.47 | −92.048 | −87.158 | −4.889 |  |
| Ba 108 | −4.44 | −92.009 | −87.230 | −4.779 |  |
| O 9 | −4.44 | −124.397 | −119.996 | −4.401 |  |
| Sr 97 | −4.38 | −65.038 | −60.394 | −4.644 |  |
| O 10 | −4.38 | −124.378 | −120.056 | −4.322 |  |
| O 14 | −4.36 | −124.404 | −120.069 | −4.335 |  |
| O 16 | −4.34 | −124.270 | −119.933 | −4.337 |  |
| Sr 98 | −4.34 | −65.148 | −60.427 | −4.721 |  |
| O 12 | −4.32 | −124.417 | −120.090 | −4.328 |  |
| O 8 | −4.31 | −124.373 | −119.962 | −4.411 |  |
| O 13 | −4.29 | −124.337 | −119.929 | −4.408 |  |
| O 11 | −4.29 | −124.170 | −119.968 | −4.202 |  |
| O 15 | −4.28 | −124.215 | −119.923 | −4.292 |  |
| O 18 | −4.26 | −124.344 | −119.927 | −4.417 |  |
| O 17 | −4.20 | −124.438 | −120.137 | −4.301 |  |
| O 19 | −2.17 | −124.869 | −120.120 | −4.750 | yes |
| O 20 | −2.13 | −124.737 | −119.972 | −4.765 | yes |
| O 21 | −2.12 | −124.805 | −119.937 | −4.869 | yes |
| O 22 | −2.11 | −124.685 | −119.955 | −4.730 | yes |
| O 23 | −2.11 | −124.740 | −119.947 | −4.793 | yes |
| O 24 | −2.10 | −124.774 | −119.982 | −4.792 | yes |
| O 25 | −2.09 | −124.843 | −120.083 | −4.760 | yes |
| O 26 | −2.07 | −124.866 | −120.139 | −4.727 | yes |
| O 27 | −2.06 | −124.820 | −120.099 | −4.721 | yes |
| O 28 | −2.04 | −124.707 | −119.937 | −4.770 | yes |
| O 29 | −2.03 | −124.810 | −120.002 | −4.808 | yes |
| O 30 | −2.03 | −124.710 | −119.975 | −4.735 | yes |
| Pb 117 | −1.96 | −61.615 | −56.881 | −4.734 | yes |
| Sr 99 | −1.94 | −65.194 | −60.456 | −4.738 | yes |
| Pb 118 | −1.92 | −61.686 | −57.083 | −4.604 | yes |
| Sr 100 | −1.89 | −65.105 | −60.395 | −4.710 | yes |
| Ba 109 | −1.88 | −91.966 | −87.208 | −4.757 | yes |
| Ba 110 | −1.88 | −91.932 | −87.199 | −4.733 | yes |
| Se 79 | −1.08 | −65.854 | −61.115 | −4.738 | yes |
| Se 80 | −1.05 | −65.845 | −61.105 | −4.740 | yes |
| Se 81 | −1.04 | −65.859 | −61.057 | −4.801 | yes |
| Se 82 | −1.01 | −65.809 | −61.073 | −4.736 | yes |
| Se 83 | −0.98 | −65.888 | −61.136 | −4.752 | yes |
| Se 84 | −0.97 | −65.801 | −61.092 | −4.709 | yes |
| O 31 | −0.86 | −124.616 | −119.906 | −4.710 | yes |
| O 32 | −0.86 | −124.642 | −119.936 | −4.705 | yes |
| O 33 | −0.83 | −124.646 | −119.881 | −4.765 | yes |
| O 34 | −0.81 | −124.643 | −119.916 | −4.727 | yes |
| O 35 | −0.64 | −124.661 | −119.923 | −4.739 | yes |
| O 36 | −0.63 | −124.588 | −119.891 | −4.697 | yes |
| O 37 | 0.63 | −124.599 | −119.953 | −4.646 | yes |
| O 38 | 0.64 | −124.689 | −119.969 | −4.719 | yes |
| O 39 | 0.64 | −124.543 | −119.883 | −4.659 | yes |
| O 40 | 0.76 | −124.541 | −119.900 | −4.642 | yes |
| O 41 | 0.79 | −124.705 | −119.944 | −4.761 | yes |
| O 42 | 0.80 | −124.497 | −119.865 | −4.632 | yes |
| Se 85 | 0.95 | −65.714 | −61.087 | −4.627 | yes |
| Se 86 | 0.97 | −65.746 | −61.085 | −4.661 | yes |
| Se 87 | 1.00 | −65.947 | −61.126 | −4.821 | yes |
| Se 88 | 1.01 | −65.906 | −61.172 | −4.734 | yes |
| Se 89 | 1.02 | −65.695 | −61.029 | −4.667 | yes |
| Se 90 | 1.03 | −65.656 | −61.024 | −4.632 | yes |
| Ba 111 | 1.82 | −91.767 | −87.175 | −4.592 | yes |
| Ba 112 | 1.85 | −91.743 | −87.158 | −4.585 | yes |
| Ba 113 | 1.85 | −91.665 | −87.050 | −4.615 | yes |
| Ba 114 | 1.87 | −91.762 | −87.230 | −4.533 | yes |
| Sr 101 | 1.89 | −64.940 | −60.394 | −4.547 | yes |
| Sr 102 | 1.92 | −64.979 | −60.427 | −4.552 | yes |
| O 43 | 2.01 | −124.635 | −119.971 | −4.664 | yes |
| O 44 | 2.03 | −124.563 | −119.962 | −4.601 | yes |
| O 45 | 2.03 | −124.648 | −119.996 | −4.652 | yes |
| O 46 | 2.04 | −124.939 | −120.056 | −4.883 | yes |
| O 47 | 2.05 | −124.618 | −119.968 | −4.651 | yes |
| O 48 | 2.08 | −124.827 | −120.090 | −4.737 | yes |
| O 49 | 2.09 | −124.543 | −119.929 | −4.614 | yes |
| O 50 | 2.09 | −124.977 | −120.069 | −4.907 | yes |
| O 51 | 2.10 | −124.610 | −119.923 | −4.687 | yes |
| O 52 | 2.10 | −124.586 | −119.933 | −4.653 | yes |
| O 53 | 2.12 | −124.938 | −120.137 | −4.801 | yes |
| O 54 | 2.13 | −124.543 | −119.927 | −4.617 | yes |
| O 55 | 4.14 | −124.188 | −120.120 | −4.069 |  |
| O 62 | 4.22 | −124.121 | −120.139 | −3.982 |  |
| O 63 | 4.22 | −124.092 | −120.099 | −3.993 |  |
| O 58 | 4.23 | −124.048 | −119.955 | −4.093 |  |
| O 56 | 4.25 | −124.003 | −119.972 | −4.031 |  |
| O 57 | 4.25 | −123.971 | −119.937 | −4.034 |  |
| O 61 | 4.28 | −124.187 | −120.083 | −4.104 |  |
| O 59 | 4.31 | −124.022 | −119.947 | −4.075 |  |
| Pb 119 | 4.31 | −61.521 | −56.881 | −4.640 |  |
| O 60 | 4.32 | −124.102 | −119.982 | −4.120 |  |
| Sr 103 | 4.33 | −64.857 | −60.456 | −4.401 |  |
| Pb 120 | 4.34 | −61.378 | −57.083 | −4.296 |  |
| O 64 | 4.38 | −123.982 | −119.937 | −4.045 |  |
| O 66 | 4.38 | −124.007 | −119.975 | −4.032 |  |
| Sr 104 | 4.39 | −64.616 | −60.395 | −4.221 |  |
| Ba 116 | 4.47 | −91.987 | −87.199 | −4.788 |  |
| Ba 115 | 4.47 | −91.915 | −87.208 | −4.706 |  |
| O 65 | 4.51 | −124.022 | −120.002 | −4.020 |  |
| Se 91 | 5.26 | −65.086 | −61.115 | −3.971 |  |
| O 68 | 5.28 | −123.770 | −119.936 | −3.834 |  |
| O 67 | 5.28 | −123.802 | −119.906 | −3.896 |  |
| Se 93 | 5.32 | −65.038 | −61.057 | −3.981 |  |
| O 69 | 5.33 | −123.751 | −119.881 | −3.870 |  |
| Se 92 | 5.34 | −65.117 | −61.105 | −4.012 |  |
| Se 94 | 5.36 | −65.104 | −61.073 | −4.031 |  |
| Se 96 | 5.37 | −65.028 | −61.092 | −3.936 |  |
| Se 95 | 5.44 | −65.051 | −61.136 | −3.915 |  |
| O 70 | 5.44 | −123.802 | −119.916 | −3.885 |  |
| O 72 | 5.49 | −123.695 | −119.891 | −3.803 |  |
| O 71 | 5.60 | −123.720 | −119.923 | −3.797 |  |

The 60 inner atoms' mean shift is −4.707 eV, with a scatter of 0.071 about a slope that, if it went on, would drop 0.13 eV from the middle to a side.

So the crystal's valence top lies at 2.704 + (−4.707) = −2.003 eV on the slab's zero. The ionisation energy is 3.995 − (−2.003) = 5.998 eV, as the mean of 5.79 below and 6.21 above. The electron affinity is that less the gap, 5.998 − 4.191 = 1.807 eV.

At each point of the relaxation the driver returned the mean vacuum level and the held cores' mean potential, in eV.

| Point | Vacuum | Cores | Difference |
| --- | --- | --- | --- |
| 1 | 3.947 | −103.445 | 107.392 |
| 2 | 3.995 | −103.555 | 107.550 |
| 3 | 3.995 | −103.554 | 107.549 |

For both energies the error in eV is 0.071 for the inner cores' scatter, 0.129 for the field inside and 0.001 for the last step of the relaxation, which combine as √(0.071² + 0.129² + 0.001²) = 0.147. The slab's highest filled level lies 0.40 eV above the crystal's valence top. Within the atoms' spheres it is 78% O p, 12% Se p and 5% Se s, with 98% on the 50% of the atoms that lie within 2.5 Å of the outermost. The slab's lowest empty level lies 0.06 eV above the crystal's conduction bottom. Within the atoms' spheres it is 48% O p, 25% Se p and 16% Se d, with 7% on the 50% of the atoms that lie within 2.5 Å of the outermost.

These are the states per eV and atom near the edges, by slices of height in Å. Energies are in eV from the crystal's valence top.

| Energy | −5.7 to −3.4 | −3.4 to −1.1 | −1.1 to 1.1 | 1.1 to 3.4 | 3.4 to 5.7 |
| --- | --- | --- | --- | --- | --- |
| −2.40 | 0.171 | 0.830 | 0.623 | 0.676 | 0.079 |
| −2.20 | 0.346 | 0.727 | 0.658 | 0.875 | 0.090 |
| −2.00 | 0.683 | 0.504 | 0.423 | 0.579 | 0.260 |
| −1.80 | 0.940 | 0.564 | 0.395 | 0.534 | 0.676 |
| −1.60 | 0.455 | 0.797 | 0.613 | 0.728 | 0.766 |
| −1.40 | 0.340 | 0.905 | 0.960 | 0.937 | 0.648 |
| −1.20 | 0.540 | 0.973 | 0.991 | 0.961 | 0.363 |
| −1.00 | 0.697 | 0.869 | 0.854 | 0.917 | 0.428 |
| −0.80 | 1.142 | 0.567 | 0.645 | 0.658 | 0.522 |
| −0.60 | 1.317 | 0.638 | 0.602 | 0.522 | 0.986 |
| −0.40 | 0.557 | 0.463 | 0.501 | 0.459 | 1.160 |
| −0.20 | 0.267 | 0.230 | 0.294 | 0.318 | 0.850 |
| 0.00 | 0.771 | 0.153 | 0.129 | 0.151 | 0.481 |
| 0.20 | 0.389 | 0.065 | 0.057 | 0.103 | 0.783 |
| 0.40 | 0.014 | 0.005 | 0.018 | 0.068 | 0.682 |
| 0.60 | 0.000 | 0.000 | 0.001 | 0.003 | 0.032 |
| 0.80 | 0.000 | 0.000 | 0.000 | 0.000 | 0.000 |
| 1.00 | 0.000 | 0.000 | 0.000 | 0.000 | 0.000 |
| 2.80 | 0.000 | 0.000 | 0.000 | 0.000 | 0.000 |
| 3.00 | 0.000 | 0.000 | 0.000 | 0.000 | 0.000 |
| 3.20 | 0.000 | 0.000 | 0.000 | 0.000 | 0.000 |
| 3.40 | 0.000 | 0.000 | 0.000 | 0.000 | 0.000 |
| 3.60 | 0.000 | 0.000 | 0.000 | 0.000 | 0.000 |
| 3.80 | 0.000 | 0.000 | 0.000 | 0.000 | 0.000 |
| 4.00 | 0.000 | 0.002 | 0.003 | 0.002 | 0.000 |
| 4.20 | 0.004 | 0.063 | 0.087 | 0.061 | 0.008 |
| 4.40 | 0.019 | 0.171 | 0.229 | 0.150 | 0.026 |
| 4.60 | 0.057 | 0.229 | 0.279 | 0.189 | 0.091 |
| 4.80 | 0.072 | 0.156 | 0.168 | 0.117 | 0.100 |
| 5.00 | 0.162 | 0.166 | 0.139 | 0.083 | 0.060 |
| 5.20 | 0.202 | 0.249 | 0.268 | 0.174 | 0.184 |
| 5.40 | 0.206 | 0.265 | 0.275 | 0.177 | 0.183 |
| 5.60 | 0.294 | 0.215 | 0.226 | 0.138 | 0.184 |
| 5.80 | 0.272 | 0.261 | 0.352 | 0.223 | 0.342 |
| 6.00 | 0.287 | 0.225 | 0.261 | 0.193 | 0.383 |
| 6.20 | 0.248 | 0.263 | 0.263 | 0.186 | 0.332 |
| 6.40 | 0.240 | 0.264 | 0.271 | 0.193 | 0.256 |
| 6.60 | 0.191 | 0.266 | 0.276 | 0.199 | 0.276 |

#### F1-209

It stands for 22% of the weight at 300 K. For its crystal VASP printed:

```
 average (electrostatic) potential at core
       1-120.0846       2-120.0111       3-119.8798       4-119.9152       5-120.0105
       6-119.9647       7-120.0736       8-119.9313       9-119.9313      10-119.9090
      11-120.1535      12-119.9601      13-119.9765      14-119.9456      15-119.9618
      16-119.9277      17-119.9429      18-120.0389      19-119.9675      20-119.9526
      21-120.1613      22-119.9287      23-119.9348      24-119.9255      25-119.9541
      26-120.0919      27-119.8967      28-119.9077      29-120.0575      30-120.0751
      31-119.9059      32-120.1108      33-119.9703      34-119.8762      35-119.9202
      36-119.8715      37 -61.1684      38 -61.0508      39 -61.1402      40 -61.0461
      41 -61.0630      42 -61.1832      43 -61.0371      44 -61.1018      45 -61.0216
      46 -61.0917      47 -61.1199      48 -61.1104      49 -60.4975      50 -60.3861
      51 -60.5669      52 -60.4450      53 -87.1235      54 -87.1610      55 -87.1944
      56 -87.1920      57 -87.1144      58 -87.0847      59 -56.9995      60 -56.9529

 k-point     7 :       0.3333    0.0000    0.5000
  band No.  band energies     occupation 
    208       2.4271      2.00000
    209       2.4854      2.00000
    210       2.7135      2.00000
    211       6.8925      0.00000
    212       7.0639      0.00000
    213       7.1562      0.00000

 k-point     6 :       0.0000    0.0000    0.5000
  band No.  band energies     occupation 
    208       2.4171      2.00000
    209       2.4955      2.00000
    210       2.6922      2.00000
    211       6.8614      0.00000
    212       6.9969      0.00000
    213       7.1539      0.00000
```

With the k-points of its band structure as well, its valence top is 2.713 eV, and its gap is 4.148 eV.

##### The (101) face of F1-209

The slab has 120 atoms in 2 repeats of the crystal, and as cut is 11.5 Å thick. No thicker one was run in DFT.

This is VASP's electrostatic energy of an electron, averaged over planes, on the slab's own zero. Each pair is a height above the slab's middle in Å and the energy in eV.

```
−13.14 3.711; −12.64 3.711; −12.14 3.711; −11.64 3.711; −11.14 3.711; −10.64 3.712; −10.14 3.712; −9.64 3.712; −9.14 3.712; −8.64 3.711; −8.14 3.706; −7.64 3.685; −7.14 3.584; −6.64 3.097; −6.14 0.650; −5.64 −6.129; −5.14 −7.815; −4.64 −9.532; −4.14 −8.461; −3.64 0.199; −3.14 1.999; −2.64 −0.956; −2.14 −9.641; −1.64 −7.707; −1.14 −6.810; −0.64 −5.354; −0.14 0.954; 0.36 −2.138; 0.86 −7.135; 1.36 −7.517; 1.86 −10.499; 2.36 −6.012; 2.86 1.482; 3.36 1.947; 3.86 −2.839; 4.36 −9.354; 4.86 −6.685; 5.36 −6.852; 5.86 −1.617; 6.36 3.072; 6.86 4.012; 7.36 4.210; 7.86 4.251; 8.36 4.259; 8.86 4.260; 9.36 4.261; 9.86 4.261; 10.36 4.260; 10.86 4.260; 11.36 4.260; 11.86 4.260; 12.36 4.260; 12.86 4.260; 13.36 4.260
```

The vacuum level, read 1.5 Å from the cell's edge, is 3.711 eV below the slab and 4.260 above it. It changes by 0.000 eV over the next 0.7 Å inward.

VASP printed the potential at each atom's core, and the levels at the k-points of the slab's highest filled one and its lowest empty one:

```
 average (electrostatic) potential at core
       1-124.0572       2-124.1248       3-124.0657       4-124.0392       5-124.1091
       6-124.0403       7-124.2892       8-124.3991       9-124.3914      10-124.3930
      11-124.3105      12-124.4134      13-124.3547      14-124.2729      15-124.3621
      16-124.4440      17-124.5244      18-124.3115      19-124.9258      20-124.8713
      21-124.7247      22-124.8641      23-124.6911      24-124.7479      25-124.7958
      26-124.7364      27-124.7337      28-124.7409      29-124.8526      30-124.7094
      31-124.6411      32-124.6380      33-124.7021      34-124.5761      35-124.5768
      36-124.6113      37-124.6091      38-124.5592      39-124.5463      40-124.5002
      41-124.6875      42-124.4755      43-124.5418      44-124.6337      45-124.7578
      46-124.6557      47-124.4892      48-124.8932      49-124.5476      50-124.5082
      51-124.6183      52-124.8987      53-124.9836      54-124.4726      55-124.0684
      56-124.1291      57-123.9335      58-123.9795      59-124.0114      60-123.9416
      61-124.0933      62-123.9101      63-123.9385      64-124.0092      65-124.1331
      66-123.9305      67-123.7314      68-123.6790      69-123.6922      70-123.6989
      71-123.7303      72-123.7067      73 -65.4453      74 -65.3474      75 -65.3857
      76 -65.3856      77 -65.4445      78 -65.3405      79 -65.8478      80 -65.9552
      81 -65.7878      82 -65.8503      83 -65.8096      84 -65.7834      85 -65.7755
      86 -65.6168      87 -65.8334      88 -65.6980      89 -65.9383      90 -65.6193
      91 -65.0397      92 -65.0085      93 -65.0266      94 -64.9792      95 -65.0151
      96 -65.0370      97 -65.2861      98 -65.2079      99 -65.2513     100 -65.1525
     101 -65.0460     102 -64.8739     103 -64.8116     104 -64.5707     105 -91.9673
     106 -92.0992     107 -92.0843     108 -92.0830     109 -91.9580     110 -91.9146
     111 -91.6788     112 -91.6721     113 -91.7185     114 -91.6173     115 -91.7756
     116 -91.9756     117 -61.5951     118 -61.6909     119 -61.3357     120 -61.4912

 k-point     1 :       0.0000    0.0000    0.0000
  band No.  band energies     occupation 
    418      -1.6288      2.00000
    419      -1.5936      2.00000
    420      -1.5843      2.00000
    421       2.2549      0.00000
    422       2.4148      0.00000
    423       2.4699      0.00000
```

The potential at each atom's core, in eV, is compared with that at the same site of the crystal. The atoms marked as inner give the shift between the two zeros, and the others show how far the face's influence reaches.

| Atom | Height (Å) | In the slab | In the crystal | Shift | Inner |
| --- | --- | --- | --- | --- | --- |
| O 2 | −5.50 | −124.125 | −119.928 | −4.197 |  |
| O 3 | −5.48 | −124.066 | −119.925 | −4.140 |  |
| O 6 | −5.46 | −124.040 | −119.871 | −4.169 |  |
| O 5 | −5.46 | −124.109 | −119.960 | −4.149 |  |
| O 1 | −5.46 | −124.057 | −119.915 | −4.142 |  |
| O 4 | −5.45 | −124.039 | −119.908 | −4.131 |  |
| Se 74 | −5.44 | −65.347 | −61.037 | −4.310 |  |
| Se 73 | −5.44 | −65.445 | −61.140 | −4.305 |  |
| Se 77 | −5.39 | −65.445 | −61.168 | −4.276 |  |
| Se 76 | −5.39 | −65.386 | −61.063 | −4.323 |  |
| Se 75 | −5.37 | −65.386 | −61.120 | −4.266 |  |
| Se 78 | −5.36 | −65.341 | −61.022 | −4.319 |  |
| Ba 105 | −4.51 | −91.967 | −87.114 | −4.853 |  |
| Ba 106 | −4.49 | −92.099 | −87.124 | −4.976 |  |
| Ba 107 | −4.47 | −92.084 | −87.161 | −4.923 |  |
| Ba 108 | −4.45 | −92.083 | −87.085 | −4.998 |  |
| O 11 | −4.41 | −124.311 | −119.943 | −4.368 |  |
| O 8 | −4.41 | −124.399 | −120.010 | −4.389 |  |
| Sr 98 | −4.40 | −65.208 | −60.386 | −4.822 |  |
| O 7 | −4.39 | −124.289 | −119.946 | −4.344 |  |
| O 12 | −4.38 | −124.413 | −120.074 | −4.340 |  |
| O 10 | −4.38 | −124.393 | −120.011 | −4.382 |  |
| Sr 97 | −4.37 | −65.286 | −60.567 | −4.719 |  |
| O 14 | −4.34 | −124.273 | −119.920 | −4.353 |  |
| O 13 | −4.33 | −124.355 | −119.935 | −4.420 |  |
| O 16 | −4.32 | −124.444 | −120.092 | −4.352 |  |
| O 15 | −4.30 | −124.362 | −119.968 | −4.395 |  |
| O 9 | −4.28 | −124.391 | −120.058 | −4.334 |  |
| O 17 | −4.26 | −124.524 | −120.153 | −4.371 |  |
| O 18 | −4.24 | −124.311 | −119.906 | −4.406 |  |
| O 19 | −2.20 | −124.926 | −120.161 | −4.764 | yes |
| O 20 | −2.19 | −124.871 | −120.111 | −4.761 | yes |
| O 21 | −2.15 | −124.725 | −119.954 | −4.771 | yes |
| O 22 | −2.14 | −124.864 | −120.039 | −4.825 | yes |
| O 23 | −2.10 | −124.691 | −119.970 | −4.721 | yes |
| O 24 | −2.10 | −124.748 | −119.977 | −4.771 | yes |
| O 25 | −2.09 | −124.796 | −120.075 | −4.721 | yes |
| O 26 | −2.06 | −124.736 | −119.953 | −4.784 | yes |
| O 27 | −2.05 | −124.734 | −119.931 | −4.802 | yes |
| O 28 | −2.04 | −124.741 | −119.965 | −4.776 | yes |
| O 29 | −2.04 | −124.853 | −120.085 | −4.768 | yes |
| O 30 | −2.03 | −124.709 | −119.931 | −4.778 | yes |
| Pb 117 | −1.97 | −61.595 | −56.953 | −4.642 | yes |
| Pb 118 | −1.96 | −61.691 | −56.999 | −4.691 | yes |
| Sr 99 | −1.94 | −65.251 | −60.498 | −4.754 | yes |
| Sr 100 | −1.91 | −65.153 | −60.445 | −4.708 | yes |
| Ba 109 | −1.90 | −91.958 | −87.192 | −4.766 | yes |
| Ba 110 | −1.87 | −91.915 | −87.194 | −4.720 | yes |
| Se 79 | −1.10 | −65.848 | −61.110 | −4.737 | yes |
| Se 80 | −1.10 | −65.955 | −61.183 | −4.772 | yes |
| Se 81 | −1.04 | −65.788 | −61.092 | −4.696 | yes |
| Se 82 | −1.03 | −65.850 | −61.102 | −4.749 | yes |
| Se 83 | −0.98 | −65.810 | −61.051 | −4.759 | yes |
| Se 84 | −0.96 | −65.783 | −61.046 | −4.737 | yes |
| O 31 | −0.86 | −124.641 | −119.929 | −4.712 | yes |
| O 32 | −0.85 | −124.638 | −119.909 | −4.729 | yes |
| O 33 | −0.81 | −124.702 | −119.962 | −4.740 | yes |
| O 34 | −0.81 | −124.576 | −119.897 | −4.679 | yes |
| O 35 | −0.68 | −124.577 | −119.876 | −4.701 | yes |
| O 36 | −0.63 | −124.611 | −119.880 | −4.731 | yes |
| O 37 | 0.63 | −124.609 | −119.915 | −4.694 | yes |
| O 38 | 0.65 | −124.559 | −119.928 | −4.632 | yes |
| O 39 | 0.69 | −124.546 | −119.925 | −4.621 | yes |
| O 40 | 0.71 | −124.500 | −119.908 | −4.593 | yes |
| O 41 | 0.77 | −124.688 | −119.960 | −4.727 | yes |
| O 42 | 0.79 | −124.475 | −119.871 | −4.604 | yes |
| Se 85 | 0.95 | −65.775 | −61.140 | −4.635 | yes |
| Se 86 | 0.96 | −65.617 | −61.037 | −4.580 | yes |
| Se 87 | 0.98 | −65.833 | −61.120 | −4.713 | yes |
| Se 88 | 1.00 | −65.698 | −61.063 | −4.635 | yes |
| Se 89 | 1.01 | −65.938 | −61.168 | −4.770 | yes |
| Se 90 | 1.04 | −65.619 | −61.022 | −4.598 | yes |
| Ba 111 | 1.83 | −91.679 | −87.114 | −4.564 | yes |
| Ba 112 | 1.84 | −91.672 | −87.124 | −4.549 | yes |
| Ba 113 | 1.85 | −91.719 | −87.161 | −4.558 | yes |
| Ba 114 | 1.86 | −91.617 | −87.085 | −4.533 | yes |
| Sr 101 | 1.87 | −65.046 | −60.567 | −4.479 | yes |
| Sr 102 | 1.88 | −64.874 | −60.386 | −4.488 | yes |
| O 43 | 2.01 | −124.542 | −119.946 | −4.596 | yes |
| O 44 | 2.01 | −124.634 | −120.010 | −4.623 | yes |
| O 45 | 2.01 | −124.758 | −120.058 | −4.700 | yes |
| O 46 | 2.03 | −124.656 | −120.011 | −4.645 | yes |
| O 47 | 2.04 | −124.489 | −119.943 | −4.546 | yes |
| O 48 | 2.05 | −124.893 | −120.074 | −4.820 | yes |
| O 49 | 2.06 | −124.548 | −119.935 | −4.613 | yes |
| O 50 | 2.07 | −124.508 | −119.920 | −4.588 | yes |
| O 51 | 2.11 | −124.618 | −119.968 | −4.651 | yes |
| O 52 | 2.12 | −124.899 | −120.092 | −4.807 | yes |
| O 53 | 2.13 | −124.984 | −120.153 | −4.830 | yes |
| O 54 | 2.16 | −124.473 | −119.906 | −4.567 | yes |
| O 55 | 4.07 | −124.068 | −120.161 | −3.907 |  |
| O 56 | 4.13 | −124.129 | −120.111 | −4.018 |  |
| O 57 | 4.22 | −123.933 | −119.954 | −3.979 |  |
| O 61 | 4.24 | −124.093 | −120.075 | −4.018 |  |
| O 63 | 4.29 | −123.939 | −119.931 | −4.007 |  |
| O 65 | 4.29 | −124.133 | −120.085 | −4.049 |  |
| Pb 119 | 4.31 | −61.336 | −56.953 | −4.383 |  |
| Pb 120 | 4.32 | −61.491 | −56.999 | −4.492 |  |
| O 59 | 4.32 | −124.011 | −119.970 | −4.041 |  |
| O 66 | 4.33 | −123.930 | −119.931 | −3.999 |  |
| Sr 103 | 4.34 | −64.812 | −60.498 | −4.314 |  |
| O 60 | 4.34 | −123.942 | −119.977 | −3.965 |  |
| O 62 | 4.35 | −123.910 | −119.953 | −3.957 |  |
| Sr 104 | 4.37 | −64.571 | −60.445 | −4.126 |  |
| O 58 | 4.38 | −123.980 | −120.039 | −3.941 |  |
| O 64 | 4.39 | −124.009 | −119.965 | −4.045 |  |
| Ba 115 | 4.46 | −91.776 | −87.192 | −4.584 |  |
| Ba 116 | 4.48 | −91.976 | −87.194 | −4.781 |  |
| Se 91 | 5.25 | −65.040 | −61.110 | −3.929 |  |
| O 71 | 5.29 | −123.730 | −119.876 | −3.854 |  |
| O 67 | 5.31 | −123.731 | −119.929 | −3.803 |  |
| Se 92 | 5.31 | −65.008 | −61.183 | −3.825 |  |
| O 68 | 5.34 | −123.679 | −119.909 | −3.770 |  |
| Se 96 | 5.35 | −65.037 | −61.046 | −3.991 |  |
| Se 93 | 5.35 | −65.027 | −61.092 | −3.935 |  |
| Se 94 | 5.37 | −64.979 | −61.102 | −3.877 |  |
| Se 95 | 5.40 | −65.015 | −61.051 | −3.964 |  |
| O 70 | 5.45 | −123.699 | −119.897 | −3.802 |  |
| O 72 | 5.49 | −123.707 | −119.880 | −3.827 |  |
| O 69 | 5.50 | −123.692 | −119.962 | −3.730 |  |

The 60 inner atoms' mean shift is −4.687 eV, with a scatter of 0.069 about a slope that, if it went on, would drop 0.19 eV from the middle to a side.

So the crystal's valence top lies at 2.713 + (−4.687) = −1.974 eV on the slab's zero. The ionisation energy is 3.986 − (−1.974) = 5.960 eV, as the mean of 5.69 below and 6.23 above. The electron affinity is that less the gap, 5.960 − 4.148 = 1.812 eV.

At each point of the relaxation the driver returned the mean vacuum level and the held cores' mean potential, in eV.

| Point | Vacuum | Cores | Difference |
| --- | --- | --- | --- |
| 1 | 3.943 | −103.439 | 107.382 |
| 2 | 3.987 | −103.541 | 107.528 |
| 3 | 3.985 | −103.537 | 107.522 |

For both energies the error in eV is 0.069 for the inner cores' scatter, 0.191 for the field inside and 0.006 for the last step of the relaxation, which combine as √(0.069² + 0.191² + 0.006²) = 0.203. The slab's highest filled level lies 0.39 eV above the crystal's valence top. Within the atoms' spheres it is 77% O p, 12% Se p and 4% Se s, with 95% on the 50% of the atoms that lie within 2.5 Å of the outermost. The slab's lowest empty level lies 0.08 eV above the crystal's conduction bottom. Within the atoms' spheres it is 47% O p, 25% Se p and 15% Se d, with 7% on the 50% of the atoms that lie within 2.5 Å of the outermost.

These are the states per eV and atom near the edges, by slices of height in Å. Energies are in eV from the crystal's valence top.

| Energy | −5.5 to −3.3 | −3.3 to −1.1 | −1.1 to 1.1 | 1.1 to 3.3 | 3.3 to 5.5 |
| --- | --- | --- | --- | --- | --- |
| −2.41 | 0.228 | 0.860 | 0.615 | 0.697 | 0.078 |
| −2.21 | 0.442 | 0.698 | 0.641 | 0.940 | 0.089 |
| −2.01 | 0.901 | 0.487 | 0.407 | 0.558 | 0.219 |
| −1.81 | 0.775 | 0.540 | 0.401 | 0.545 | 0.640 |
| −1.61 | 0.337 | 0.827 | 0.612 | 0.684 | 0.709 |
| −1.41 | 0.422 | 0.948 | 0.976 | 0.933 | 0.724 |
| −1.21 | 0.538 | 0.967 | 0.977 | 0.968 | 0.408 |
| −1.01 | 0.806 | 0.826 | 0.856 | 0.936 | 0.410 |
| −0.81 | 1.263 | 0.509 | 0.648 | 0.697 | 0.481 |
| −0.61 | 1.160 | 0.623 | 0.608 | 0.493 | 0.885 |
| −0.41 | 0.378 | 0.404 | 0.491 | 0.458 | 1.202 |
| −0.21 | 0.370 | 0.223 | 0.294 | 0.305 | 0.944 |
| −0.01 | 0.856 | 0.155 | 0.145 | 0.149 | 0.508 |
| 0.19 | 0.163 | 0.042 | 0.048 | 0.073 | 0.638 |
| 0.39 | 0.002 | 0.004 | 0.021 | 0.067 | 0.853 |
| 0.59 | 0.000 | 0.000 | 0.001 | 0.004 | 0.054 |
| 0.79 | 0.000 | 0.000 | 0.000 | 0.000 | 0.000 |
| 0.99 | 0.000 | 0.000 | 0.000 | 0.000 | 0.000 |
| 2.79 | 0.000 | 0.000 | 0.000 | 0.000 | 0.000 |
| 2.99 | 0.000 | 0.000 | 0.000 | 0.000 | 0.000 |
| 3.19 | 0.000 | 0.000 | 0.000 | 0.000 | 0.000 |
| 3.39 | 0.000 | 0.000 | 0.000 | 0.000 | 0.000 |
| 3.59 | 0.000 | 0.000 | 0.000 | 0.000 | 0.000 |
| 3.79 | 0.000 | 0.000 | 0.000 | 0.000 | 0.000 |
| 3.99 | 0.000 | 0.003 | 0.003 | 0.002 | 0.000 |
| 4.19 | 0.005 | 0.072 | 0.096 | 0.068 | 0.009 |
| 4.39 | 0.036 | 0.209 | 0.255 | 0.163 | 0.023 |
| 4.59 | 0.057 | 0.222 | 0.261 | 0.172 | 0.075 |
| 4.79 | 0.090 | 0.158 | 0.162 | 0.110 | 0.102 |
| 4.99 | 0.204 | 0.156 | 0.137 | 0.089 | 0.066 |
| 5.19 | 0.191 | 0.248 | 0.263 | 0.160 | 0.157 |
| 5.39 | 0.202 | 0.286 | 0.280 | 0.179 | 0.195 |
| 5.59 | 0.297 | 0.226 | 0.251 | 0.150 | 0.173 |
| 5.79 | 0.293 | 0.266 | 0.345 | 0.219 | 0.330 |
| 5.99 | 0.283 | 0.234 | 0.272 | 0.196 | 0.360 |
| 6.19 | 0.222 | 0.257 | 0.255 | 0.177 | 0.369 |
| 6.39 | 0.220 | 0.249 | 0.257 | 0.178 | 0.245 |
| 6.59 | 0.206 | 0.285 | 0.299 | 0.215 | 0.262 |

Over the lowest such faces of the orderings F1-1, F1-24 and F1-209, which stand for 93% of the weight at 300 K, the ionisation energy averages 6.53 eV with a spread of 0.01, and the affinity 1.46 eV with a spread of 0.00, with the same correction from HSE06 for each. The weighted means are (0.421 × 6.532 + 0.288 × 6.549 + 0.222 × 6.510)/0.931 = 6.532 and (0.421 × 1.461 + 0.288 × 1.450 + 0.222 × 1.455)/0.931 = 1.456 eV.

### Wall times

VASP, r²SCAN+rVV10: the crystal of 60 atoms on a 3×3×2 mesh took 10 minutes on a machine with 60 CPU cores. VASP, HSE06 and r²SCAN+rVV10 together: the crystal of 60 atoms on a 2×1×1 mesh took 15 minutes on a machine with 60 CPU cores. VASP, HSE06 and r²SCAN+rVV10 together: the thin slab of 60 atoms on a 2×1×1 mesh took 71 minutes on half of a machine with 60 CPU cores.

### Result

On (101), the lowest of the faces that give band edges in DFT, the ionisation energy is 6.53 ± 0.13 eV and the electron affinity 1.46 ± 0.13 eV in the HSE06-shifted levels, with a gap of 5.07 eV. These are the means of its two unlike sides. The error in eV is 0.087 for the inner cores' scatter, 0.003 for the field inside, 0.002 for the last step of the relaxation, 0.012 for the mesh and 0.099 for the hybrid's shift, which combine as √(0.087² + 0.003² + 0.002² + 0.012² + 0.099²) = 0.132, and leaves out the functional's own. In r²SCAN+rVV10 they are 5.98 and 1.82 eV, which shows how much the functional matters. In the HSE06-shifted levels they are 6.87 and 1.80 eV on (010).

By the Schottky–Mott rule, which ignores the interface's own states, the barrier for electrons from Al is 2.68 eV, and that for holes from Pt is 0.70 eV. Water's redox levels weren't simulated, so nothing is claimed about splitting it.

### Limits

The faces are clean and in vacuum. Water, adsorbates or another termination add dipoles, which would move these levels. Spin–orbit coupling is left out, and would move an edge that lies on a heavy element.
